# Simulated properties of Na5SbO, polymorph S1

The nominal charges in Na5SbO are Na +1, Sb -3 and O -2. A structure search gave the polymorphs and their orderings their names. “The learned potential” is the interatomic potential of that search. PET-MAD and PET-OMat are open learned potentials, and are named wherever they're used. Our DFT code, like VASP, is a plane-wave DFT code. These logs supplement a report on the compound, whose other calculations supply the inputs that aren't derived here.

S1, an ordered state, as relaxed in r²SCAN+rVV10 with no U, in fractional coordinates:
Pnma; a 5.921, b 6.313, c 15.894, α 90.0, β 90.0, γ 90.0
Na 8d 0.017 0.473 0.756
Na 8d 0.189 0.993 0.077
Na 4c 0.407 0.250 0.906
Sb 4c 0.215 0.250 0.401
O 4c 0.245 0.250 0.680
Na has 4 Sb/O at 2.28–3.56 Å.
By those neighbours, the Na polyhedra share corners, edges and faces with one another and form a three-dimensional network. All the bonds between cations and anions together form a three-dimensional network.

A calculation below may use another cell or other axes, or relax the structure again.

## Elastic constants of Na5SbO, polymorph S1

The elastic tensor says how hard the crystal is to deform in each way, and so whether it is mechanically stable, how stiff a polycrystal or a film of it would be, and how fast sound travels in it. It is found here by straining the cell a little, relaxing the atoms and reading the stress.

### The set-up

The calculations are in VASP, with the projector augmented-wave method, plane waves up to 600 eV and r²SCAN+rVV10. The cell has 28 atoms, and its k-mesh is 3×3×2, centred on Γ. There is no spin polarisation or spin–orbit coupling. Every distorted cell keeps that mesh and the same Fourier grids, of which the finer is 150×160×400, so that the errors of the grids cancel between cells. VASP calculates one fixed geometry at a time, which is called a point, and a quasi-Newton optimiser outside it moves the atoms between points, with a first guess at the curvatures that it corrects as it goes. The first point of a run starts from rough orbitals in PBE.

The cell had already been relaxed, and the atoms were now relaxed again within it. A soft crystal's stress depends strongly on where its atoms sit, so the limit on forces is 3 meV/Å, or 6 after eight points. VASP's input for the last of these points was:

```
ENCUT = 600
PREC = Normal
LASPH = True
GGA_COMPAT = False
LMAXMIX = 6
LREAL = False
ISIF = 2
ALGO = Normal
EDIFF = 1.4e-06
NELM = 100
NELMIN = 5
NBANDS = 138
ISMEAR = 0
SIGMA = 0.03
NGXF = 150
NGYF = 160
NGZF = 400
NGX = 40
NGY = 40
NGZ = 100
AMIX = 0.4
AMIX_MAG = 0.6
BMIX_MAG = 0.3
AMIN = 0.1
METAGGA = R2SCAN
LUSE_VDW = True
IVDW_NL = 2
BPARAM = 11.95
CPARAM = 0.0093
```

At the first point the electrons settled in these cycles, whose columns are the step, the energy in eV, its change, the change of the band energy, the number of evaluations, and the residuals of the orbitals and of the density:

```
DAV:   1    -0.215990570021E+03   -0.21599E+03   -0.58722E+00  3360   0.155E+01    0.257E+00
DAV:   2    -0.215734073041E+03    0.25650E+00   -0.71512E-01  4096   0.980E+00    0.877E-01
DAV:   3    -0.215733930882E+03    0.14216E-03   -0.30098E-01  4240   0.246E+00    0.808E-01
DAV:   4    -0.215736385765E+03   -0.24549E-02   -0.10111E-01  3936   0.179E+00    0.547E-01
DAV:   5    -0.215723270648E+03    0.13115E-01   -0.22148E-02  3600   0.887E-01    0.300E-01
DAV:   6    -0.215722210151E+03    0.10605E-02   -0.22391E-02  3968   0.535E-01    0.159E-01
DAV:   7    -0.215721325538E+03    0.88461E-03   -0.31500E-03  4048   0.374E-01    0.382E-02
DAV:   8    -0.215721278422E+03    0.47116E-04   -0.39174E-04  3680   0.125E-01    0.100E-02
DAV:   9    -0.215721177040E+03    0.10138E-03   -0.57659E-05  2776   0.580E-02    0.104E-02
DAV:  10    -0.215721129513E+03    0.47527E-04   -0.92153E-06  2248   0.348E-02    0.822E-04
DAV:  11    -0.215721126250E+03    0.32631E-05   -0.20890E-06  1744   0.141E-02    0.866E-04
DAV:  12    -0.215721120398E+03    0.58517E-05   -0.49221E-07  1408   0.194E-02    0.359E-04
DAV:  13    -0.215721123133E+03   -0.27346E-05   -0.27353E-07  1408   0.104E-02    0.138E-04
DAV:  14    -0.215721122904E+03    0.22895E-06   -0.21446E-07  1408   0.113E-02 
```

For each point the next listing has VASP's last cycle, its energy in eV and its stress, and then the largest force. The stress is in kbar, in the order xx, yy, zz, xy, yz, zx, and is positive in compression. Below, stresses are multiplied by −0.1, to be in GPa and positive in tension, and are put in the order xx, yy, zz, yz, xz, xy.

```
point 1
DAV:  14    -0.215721122904E+03    0.22895E-06   -0.21446E-07  1408   0.113E-02 
   1 F= -.21572112E+03 E0= -.21572112E+03  d E =-.381640E-21
  in kB       -2.4157378     -0.1631675      1.1242454      0.0000000      0.0000000      0.0000000
  largest force 20.9 meV/Å
point 2
DAV:   8    -0.215722041779E+03   -0.87230E-06   -0.13828E-06  1424   0.238E-02 
   1 F= -.21572204E+03 E0= -.21572204E+03  d E =-.880601E-20
  in kB       -2.1744015      0.0126134      1.3666807     -0.0000000      0.0000000      0.0000000
  largest force 10.7 meV/Å
point 3
DAV:   8    -0.215722945647E+03    0.62260E-07   -0.13550E-06  1520   0.228E-02 
   1 F= -.21572295E+03 E0= -.21572295E+03  d E =-.119375E-18
  in kB       -2.1621379      0.0572415      1.4913485      0.0000000      0.0000000      0.0000000
  largest force 10.3 meV/Å
point 4
DAV:  12    -0.215716693920E+03    0.12368E-05   -0.90281E-07  1360   0.181E-02 
   1 F= -.21571669E+03 E0= -.21571669E+03  d E =-.648516E-19
  in kB       -1.9070849      0.0874239      2.2161003      0.0000000      0.0000000      0.0000000
  largest force 24.4 meV/Å
point 5
DAV:  11    -0.215722495542E+03    0.12624E-05   -0.19516E-06  1560   0.179E-02 
   1 F= -.21572250E+03 E0= -.21572250E+03  d E =-.122002E-17
  in kB       -2.2924702     -0.0624956      1.4624467      0.0000000      0.0000000      0.0000000
  largest force 16.3 meV/Å
point 6
DAV:  11    -0.215722937981E+03   -0.84021E-06   -0.75644E-07  1312   0.195E-02 
   1 F= -.21572294E+03 E0= -.21572294E+03  d E =-.128320E-17
  in kB       -2.1734515      0.0383903      1.4016697      0.0000000      0.0000000      0.0000000
  largest force 9.4 meV/Å
point 7
DAV:   7    -0.215723022118E+03    0.86558E-07   -0.10414E-06  1432   0.220E-02 
   1 F= -.21572302E+03 E0= -.21572302E+03  d E =-.118016E-17
  in kB       -2.2067283     -0.0279142      1.3806720      0.0000000      0.0000000      0.0000000
  largest force 6.3 meV/Å
point 8
DAV:   7    -0.215723018468E+03    0.11687E-06   -0.11737E-06  1336   0.257E-02 
   1 F= -.21572302E+03 E0= -.21572302E+03  d E =-.163881E-17
  in kB       -2.2267415      0.0259188      1.4072102      0.0000000      0.0000000      0.0000000
  largest force 8.1 meV/Å
point 9
DAV:   6    -0.215723004138E+03    0.94915E-06   -0.70752E-06  1968   0.263E-02 
   1 F= -.21572300E+03 E0= -.21572300E+03  d E =-.166993E-17
  in kB       -2.2847911      0.0362924      1.3789919     -0.0000000      0.0000000      0.0000000
  largest force 5.0 meV/Å
```

The last point's cell, and its atoms' positions in Å and forces in eV/Å, follow. The atoms are in the order 4 O, 20 Na and 4 Sb.

```
  volume of cell :      594.19
      direct lattice vectors                 reciprocal lattice vectors
     5.921487000  0.000000000  0.000000000     0.168876500  0.000000000  0.000000000
     0.000000000  6.313460000  0.000000000     0.000000000  0.158391753  0.000000000
     0.000000000  0.000000000 15.893678000     0.000000000  0.000000000  0.062918099

 POSITION                                       TOTAL-FORCE (eV/Angst)
 -----------------------------------------------------------------------------------
      1.43922      1.57837     10.80959         0.002457      0.000000      0.002685
      1.52152      4.73510      2.86275        -0.002457      0.000000      0.002685
      4.48227      4.73510      5.08409        -0.002457      0.000000     -0.002685
      4.39996      1.57837     13.03093         0.002457      0.000000     -0.002685
      0.08307      2.98724     12.00480        -0.001575      0.001006      0.002315
      3.04381      2.98724     11.83572        -0.001575      0.001006     -0.002315
      5.83842      3.32622      3.88888         0.001575     -0.001006     -0.002315
      2.87767      3.32622      4.05796         0.001575     -0.001006      0.002315
      1.11296      6.26924      1.23278        -0.001688     -0.000517     -0.002054
      4.07370      3.20095      6.71406        -0.001688      0.000517      0.002054
      4.80853      0.04422     14.66090         0.001688      0.000517      0.002054
      1.84778      3.11251      9.17962         0.001688     -0.000517     -0.002054
      1.84778      0.04422      9.17962         0.001688      0.000517     -0.002054
      2.41340      1.57837     14.41779        -0.001267      0.000000     -0.000724
      0.54735      4.73510      6.47095         0.001267     -0.000000     -0.000724
      1.11296      3.20095      1.23278        -0.001688      0.000517     -0.002054
      4.07370      6.26924      6.71406        -0.001688     -0.000517      0.002054
      3.50809      4.73510      1.47588         0.001267      0.000000      0.000724
      5.37414      1.57837      9.42272        -0.001267      0.000000      0.000724
      4.80853      3.11251     14.66090         0.001688     -0.000517      0.002054
      0.08307      0.16949     12.00480        -0.001575     -0.001006      0.002315
      3.04381      0.16949     11.83572        -0.001575     -0.001006     -0.002315
      5.83842      6.14397      3.88888         0.001575      0.001006     -0.002315
      2.87767      6.14397      4.05796         0.001575      0.001006      0.002315
      1.27536      1.57837      6.36588         0.001684     -0.000000      0.004711
      4.23610      1.57837      1.58096         0.001684      0.000000     -0.004711
      4.64613      4.73510      9.52780        -0.001684      0.000000     -0.004711
      1.68538      4.73510     14.31272        -0.001684      0.000000      0.004711
 -----------------------------------------------------------------------------------
    total drift:                                0.000000     -0.000000     -0.000000
```

This is the unstrained structure of polymorph S1. Reduced by its symmetry, with the conventional cell in Å and degrees and one atom of each site, it is:

```
Pnma; a 5.921, b 6.313, c 15.894, α 90.0, β 90.0, γ 90.0
Na 8d 0.014 0.473 0.755
Na 8d 0.188 0.993 0.078
Na 4c 0.408 0.250 0.907
Sb 4c 0.215 0.250 0.401
O 4c 0.243 0.250 0.680
Na has 4 Sb/O at 2.28–3.56 Å.
```

Tensors and directions refer to the frame that has x along a, y along b and z along c. In it the conventional cell's vectors, in Å, are:

```
a = 5.9215 0.0000 0.0000
b = 0.0000 6.3135 0.0000
c = 0.0000 0.0000 15.8937
```

### The strained cells

Hooke's law in Voigt's notation is σ = C ε, where the indices 1 to 6 stand for xx, yy, zz, yz, xz and xy, and a shear is the engineering strain, twice the tensor's entry. The symmetry of this cell leaves 9 independent constants. Each strain gives six stresses, and 3 strains fix them all. Each is taken with both signs, and half the difference of the two stresses is used, which cancels the stress at rest and the term of second order. In each run the first point has the atoms carried along by the strain, and the later ones relax them at a fixed cell. The last geometry is calculated again, from its own orbitals, since the stress settles later than the energy. The forces' change between such repeats is their noise, and can take them a little over the limit.

Strain 1 is ε₁ = 1%, ε₄ = 1.5%.

```
point 1
DAV:  11    -0.215693502215E+03    0.58873E-06   -0.43979E-06  1936   0.230E-02
   1 F= -.21569350E+03 E0= -.21569350E+03  d E =-.851731E-29
  in kB      -7.91023    -1.75286    -0.03152     0.00000    -3.92289     0.00000
  largest force 42.5 meV/Å
point 2
DAV:  13    -0.215697683916E+03   -0.17055E-06   -0.58760E-07  1384   0.171E-02
   1 F= -.21569768E+03 E0= -.21569768E+03  d E =-.235989E-18
  in kB      -6.46271    -1.48508     0.40347     0.00000    -2.94709     0.00000
  largest force 11.2 meV/Å
point 3
DAV:  10    -0.215698073112E+03   -0.16186E-06   -0.10368E-06  1384   0.177E-02
   1 F= -.21569807E+03 E0= -.21569807E+03  d E =-.234566E-15
  in kB      -6.26260    -1.41296     0.27249     0.00000    -2.82888     0.00000
  largest force 9.9 meV/Å
point 4
DAV:  10    -0.215698015880E+03   -0.81555E-06   -0.18263E-06  1408   0.236E-02
   1 F= -.21569802E+03 E0= -.21569802E+03  d E =-.111133E-14
  in kB      -6.47334    -1.48279     0.33845     0.00000    -2.92853     0.00000
  largest force 13.5 meV/Å
point 5
DAV:  10    -0.215698281569E+03   -0.31012E-06   -0.12262E-06  1336   0.184E-02
   1 F= -.21569828E+03 E0= -.21569828E+03  d E =-.847075E-15
  in kB      -6.46016    -1.42164     0.21875     0.00000    -2.99130     0.00000
  largest force 10.4 meV/Å
point 6
DAV:   9    -0.215698285496E+03   -0.10678E-06   -0.10861E-06  1328   0.207E-02
   1 F= -.21569829E+03 E0= -.21569829E+03  d E =-.200926E-14
  in kB      -6.58766    -1.55580     0.12654     0.00000    -2.94567     0.00000
  largest force 13.8 meV/Å
point 7
DAV:   7    -0.215698296935E+03   -0.68872E-06   -0.36695E-06  1856   0.255E-02
   1 F= -.21569830E+03 E0= -.21569830E+03  d E =-.229247E-14
  in kB      -6.52264    -1.54237     0.07930     0.00000    -2.90344     0.00000
  largest force 8.5 meV/Å
point 8
DAV:   7    -0.215698336179E+03    0.18694E-06   -0.15947E-06  1456   0.214E-02
   1 F= -.21569834E+03 E0= -.21569834E+03  d E =-.245198E-14
  in kB      -6.60391    -1.53240     0.07030     0.00000    -2.91133     0.00000
  largest force 5.4 meV/Å
point 9
DAV:   6    -0.215698337751E+03    0.35900E-06   -0.96636E-06  1912   0.255E-02
   1 F= -.21569834E+03 E0= -.21569834E+03  d E =-.263708E-14
  in kB      -6.57595    -1.53061     0.05265     0.00000    -2.92144     0.00000
  largest force 2.8 meV/Å
point 10
DAV:   5    -0.215698338790E+03    0.68270E-07   -0.55442E-07  1180   0.133E-02
   1 F= -.21569834E+03 E0= -.21569834E+03  d E =-.270001E-14
  in kB      -6.59302    -1.54231     0.03939     0.00000    -2.92179     0.00000
  largest force 9.9 meV/Å
```

The last point's cell, positions and forces are:

```
  volume of cell :      600.09
      direct lattice vectors                 reciprocal lattice vectors
     5.980701900  0.000000000  0.000000000     0.167204455  0.000000000  0.000000000
     0.000000000  6.313460000  0.047350900     0.000000000  0.158400664 -0.001188005
     0.000000000  0.119202600 15.893678000     0.000000000 -0.000471912  0.062921638

 POSITION                                       TOTAL-FORCE (eV/Angst)
 -----------------------------------------------------------------------------------
      1.46155      1.65780     10.82609        -0.004827      0.000871     -0.000636
      1.52880      4.75493      2.90293         0.004827      0.000871     -0.000636
      4.51915      4.77486      5.11493         0.004827     -0.000871      0.000636
      4.45190      1.67774     13.03810        -0.004827     -0.000871      0.000636
      0.10011      3.06744     12.02257        -0.001305     -0.000607     -0.000245
      3.08779      3.08011     11.84418        -0.001249     -0.000627      0.000529
      5.88059      3.36522      3.91846         0.001305      0.000607      0.000245
      2.89291      3.35255      4.09685         0.001249      0.000627     -0.000529
      1.11707      6.27816      1.27109         0.000991      0.001244      0.000016
      4.10742      3.25164      6.74677         0.000991     -0.001244     -0.000016
      4.86363      0.15451     14.66994        -0.000991     -0.001244     -0.000016
      1.87328      3.18103      9.19426        -0.000991      0.001244      0.000016
      1.86456      0.11446      9.19155         0.000883      0.002056      0.000473
      2.45469      1.68472     14.42891        -0.000865      0.000082      0.000800
      0.53566      4.78185      6.50575         0.000865      0.000082      0.000800
      1.12579      3.21159      1.26838        -0.000883      0.002056      0.000473
      4.11614      6.31820      6.74948        -0.000883     -0.002056     -0.000473
      3.52601      4.74794      1.51212         0.000865     -0.000082     -0.000800
      5.44504      1.65081      9.43528        -0.000865     -0.000082     -0.000800
      4.85491      3.22107     14.67265         0.000883     -0.002056     -0.000473
      0.09744      0.25542     12.02001        -0.001249      0.000627     -0.000529
      3.09046      0.26809     11.84163        -0.001305      0.000607      0.000245
      5.88326      6.17724      3.92102         0.001249     -0.000627      0.000529
      2.89024      6.16457      4.09940         0.001305     -0.000607     -0.000245
      1.29210      1.62250      6.37818         0.003113      0.001714      0.009277
      4.28245      1.59383      1.59234         0.003113     -0.001714     -0.009277
      4.68860      4.81016      9.56285        -0.003113     -0.001714     -0.009277
      1.69825      4.83883     14.34869        -0.003113      0.001714      0.009277
 -----------------------------------------------------------------------------------
    total drift:                                0.000000      0.000000     -0.000000
```

Strain 1 reversed is ε₁ = −1%, ε₄ = −1.5%.

```
point 1
DAV:  12    -0.215708225783E+03    0.64363E-06   -0.11127E-06  1544   0.223E-02
   1 F= -.21570823E+03 E0= -.21570823E+03  d E =-.141953E-18
  in kB       3.88721     2.01715     2.99530     0.00000     4.08321     0.00000
  largest force 43.9 meV/Å
point 2
DAV:  13    -0.215714595628E+03   -0.49593E-06   -0.83335E-07  1384   0.200E-02
   1 F= -.21571460E+03 E0= -.21571460E+03  d E =-.530892E-28
  in kB       2.45502     1.71247     3.15610     0.00000     3.16181     0.00000
  largest force 13.3 meV/Å
point 3
DAV:  12    -0.215712640705E+03   -0.11984E-06   -0.50188E-07  1312   0.135E-02
   1 F= -.21571264E+03 E0= -.21571264E+03  d E =-.819383E-21
  in kB       1.55827     1.63501     3.07749     0.00000     2.99785     0.00000
  largest force 17.9 meV/Å
point 4
DAV:  13    -0.215714914087E+03    0.50459E-07   -0.66388E-07  1312   0.193E-02
   1 F= -.21571491E+03 E0= -.21571491E+03  d E =-.194121E-20
  in kB       2.25916     1.67429     2.99853     0.00000     3.16034     0.00000
  largest force 9.7 meV/Å
point 5
DAV:   7    -0.215714519956E+03    0.42522E-06   -0.67494E-06  2224   0.336E-02
   1 F= -.21571452E+03 E0= -.21571452E+03  d E =-.625717E-20
  in kB       2.10660     1.50225     2.88976     0.00000     3.16404     0.00000
  largest force 12.0 meV/Å
point 6
DAV:   8    -0.215714959851E+03   -0.73311E-06   -0.79642E-07  1360   0.183E-02
   1 F= -.21571496E+03 E0= -.21571496E+03  d E =-.406383E-20
  in kB       2.28406     1.44636     2.82558     0.00000     3.12632     0.00000
  largest force 13.9 meV/Å
point 7
DAV:   7    -0.215715009636E+03    0.67961E-06   -0.18349E-06  1616   0.226E-02
   1 F= -.21571501E+03 E0= -.21571501E+03  d E =-.623667E-20
  in kB       2.39410     1.63809     2.96657     0.00000     3.14073     0.00000
  largest force 6.5 meV/Å
point 8
DAV:   7    -0.215715033399E+03    0.50652E-06   -0.29176E-06  1680   0.227E-02
   1 F= -.21571503E+03 E0= -.21571503E+03  d E =-.542942E-20
  in kB       2.32776     1.60587     2.95603     0.00000     3.13441     0.00000
  largest force 6.0 meV/Å
point 9
DAV:   7    -0.215715044025E+03    0.17816E-06   -0.11502E-06  1384   0.216E-02
   1 F= -.21571504E+03 E0= -.21571504E+03  d E =-.855816E-20
  in kB       2.32942     1.61213     2.94531     0.00000     3.14725     0.00000
  largest force 8.2 meV/Å
point 10
DAV:   7    -0.215715011386E+03   -0.63270E-06   -0.12201E-06  1336   0.210E-02
   1 F= -.21571501E+03 E0= -.21571501E+03  d E =-.645171E-20
  in kB       2.34377     1.60717     2.94167     0.00000     3.16487     0.00000
  largest force 11.0 meV/Å
point 11
DAV:   6    -0.215715064827E+03   -0.11508E-05   -0.85497E-06  2120   0.274E-02
   1 F= -.21571506E+03 E0= -.21571506E+03  d E =-.577613E-20
  in kB       2.36981     1.64299     2.99940     0.00000     3.15288     0.00000
  largest force 9.3 meV/Å
point 12
DAV:   7    -0.215715059573E+03   -0.11449E-06   -0.11610E-06  1256   0.218E-02
   1 F= -.21571506E+03 E0= -.21571506E+03  d E =-.591933E-20
  in kB       2.39043     1.64403     2.98176     0.00000     3.14574     0.00000
  largest force 4.8 meV/Å
point 13
DAV:   5    -0.215715059952E+03   -0.42659E-07   -0.23332E-07  1180   0.893E-03
   1 F= -.21571506E+03 E0= -.21571506E+03  d E =-.598848E-20
  in kB       2.37083     1.62399     2.96091     0.00000     3.14521     0.00000
  largest force 4.4 meV/Å
```

The last point's cell, positions and forces are:

```
  volume of cell :      588.21
      direct lattice vectors                 reciprocal lattice vectors
     5.862272100  0.000000000  0.000000000     0.170582324 -0.000000000 -0.000000000
     0.000000000  6.313460000 -0.047350900    -0.000000000  0.158400664  0.001188005
     0.000000000 -0.119202600 15.893678000    -0.000000000  0.000471912  0.062921638

 POSITION                                       TOTAL-FORCE (eV/Angst)
 -----------------------------------------------------------------------------------
      1.41712      1.49885     10.79768        -0.001269      0.000281      0.000364
      1.51402      4.71518      2.82717         0.001269      0.000281      0.000364
      4.44515      4.69541      5.04864         0.001269     -0.000281     -0.000364
      4.34826      1.47908     13.01916        -0.001269     -0.000281     -0.000364
      0.07784      2.90180     12.00623         0.000172      0.002452     -0.001147
      3.01126      2.90081     11.81469         0.000067     -0.001264     -0.001337
      5.78443      3.29246      3.84009        -0.000172     -0.002452      0.001147
      2.85101      3.29345      4.03164        -0.000067      0.001264      0.001337
      1.12871      6.26305      1.19194         0.003762     -0.002274     -0.000060
      4.05984      3.14754      6.68387         0.003762      0.002274      0.000060
      4.73356     -0.06879     14.65438        -0.003762      0.002274      0.000060
      1.80243      3.04672      9.16246        -0.003762     -0.002274     -0.000060
      1.80429     -0.02740      9.16185        -0.000560      0.000398      0.001172
      2.35337      1.47140     14.37694        -0.002011      0.000627     -0.001410
      0.57777      4.68773      6.40642         0.002011      0.000627     -0.001410
      1.12684      3.18894      1.19134         0.000560      0.000398      0.001172
      4.05798      6.22165      6.68448         0.000560     -0.000398     -0.001172
      3.50891      4.72285      1.46939         0.002011     -0.000627      0.001410
      5.28450      1.50652      9.43991        -0.002011     -0.000627      0.001410
      4.73543      3.00532     14.65499        -0.000560     -0.000398     -0.001172
      0.08013      0.07712     12.00215         0.000067      0.001264      0.001337
      3.00897      0.07613     11.81061         0.000172     -0.002452      0.001147
      5.78215      6.11714      3.84417        -0.000067     -0.001264     -0.001337
      2.85330      6.11813      4.03572        -0.000172      0.002452     -0.001147
      1.26483      1.53434      6.35474        -0.000993     -0.000795      0.002144
      4.19596      1.56279      1.56842        -0.000993      0.000795     -0.002144
      4.59744      4.65992      9.49158         0.000993      0.000795     -0.002144
      1.66631      4.63147     14.27791         0.000993     -0.000795      0.002144
 -----------------------------------------------------------------------------------
    total drift:                                0.000000      0.000000     -0.000000
```

Strain 2 is ε₂ = 1%, ε₅ = 1.5%.

```
point 1
DAV:  14    -0.215701523632E+03   -0.51806E-06   -0.26938E-07  1408   0.114E-02
   1 F= -.21570152E+03 E0= -.21570152E+03  d E =-.509420E-19
  in kB      -4.07087    -6.67787    -0.35444     0.00000     0.00000    -3.27764
  largest force 48.5 meV/Å
point 2
DAV:  10    -0.215704325816E+03    0.12862E-05   -0.13931E-06  1472   0.195E-02
   1 F= -.21570433E+03 E0= -.21570433E+03  d E =-.174585E-14
  in kB      -3.61503    -5.24210     0.37768     0.00000     0.00000    -2.54422
  largest force 25.8 meV/Å
point 3
DAV:  10    -0.215705222208E+03   -0.30336E-06   -0.92910E-06  2064   0.230E-02
   1 F= -.21570522E+03 E0= -.21570522E+03  d E =-.392837E-11
  in kB      -4.00031    -5.18765     0.43244     0.00000     0.00000    -2.39740
  largest force 17.0 meV/Å
point 4
DAV:  11    -0.215705108910E+03   -0.12795E-05   -0.87938E-07  1336   0.188E-02
   1 F= -.21570511E+03 E0= -.21570511E+03  d E =-.781851E-30
  in kB      -4.11102    -5.88552     0.08706     0.00000     0.00000    -2.65003
  largest force 16.7 meV/Å
point 5
DAV:   8    -0.215705660358E+03    0.48516E-06   -0.30473E-06  2016   0.199E-02
   1 F= -.21570566E+03 E0= -.21570566E+03  d E =-.127223E-29
  in kB      -4.15511    -5.84576     0.13441     0.00000     0.00000    -2.59564
  largest force 16.6 meV/Å
point 6
DAV:  10    -0.215705833598E+03   -0.27717E-06   -0.40754E-07  1312   0.134E-02
   1 F= -.21570583E+03 E0= -.21570583E+03  d E =-.130757E-28
  in kB      -4.16787    -5.71063     0.13196     0.00000     0.00000    -2.56078
  largest force 13.5 meV/Å
point 7
DAV:   7    -0.215705851248E+03   -0.82953E-06   -0.53880E-06  2080   0.243E-02
   1 F= -.21570585E+03 E0= -.21570585E+03  d E =-.368992E-28
  in kB      -4.25332    -5.77804     0.07095     0.00000     0.00000    -2.53212
  largest force 12.5 meV/Å
point 8
DAV:  11    -0.215704499607E+03   -0.12260E-06   -0.71405E-07  1336   0.170E-02
   1 F= -.21570450E+03 E0= -.21570450E+03  d E =-.263683E-28
  in kB      -4.04243    -5.83502     0.08945     0.00000     0.00000    -2.57178
  largest force 23.8 meV/Å
point 9
DAV:  10    -0.215705894614E+03    0.17644E-06   -0.94313E-06  2080   0.297E-02
   1 F= -.21570589E+03 E0= -.21570589E+03  d E =-.262977E-28
  in kB      -4.22024    -5.84647     0.05620     0.00000     0.00000    -2.57269
  largest force 9.1 meV/Å
point 10
DAV:   7    -0.215705930448E+03   -0.34564E-06   -0.23960E-06  1784   0.171E-02
   1 F= -.21570593E+03 E0= -.21570593E+03  d E =-.169224E-28
  in kB      -4.27963    -5.90877     0.06299     0.00000     0.00000    -2.55417
  largest force 4.7 meV/Å
point 11
DAV:   5    -0.215705930702E+03   -0.45067E-07   -0.17775E-07  1228   0.696E-03
   1 F= -.21570593E+03 E0= -.21570593E+03  d E =-.179103E-28
  in kB      -4.24038    -5.87254     0.10108     0.00000     0.00000    -2.55442
  largest force 4.6 meV/Å
```

The last point's cell, positions and forces are:

```
  volume of cell :      600.09
      direct lattice vectors                 reciprocal lattice vectors
     5.921487000  0.000000000  0.044411200     0.168886000  0.000000000 -0.001266645
     0.000000000  6.376594600  0.000000000     0.000000000  0.156823518  0.000000000
     0.119202600  0.000000000 15.893678000    -0.000471913  0.000000000  0.062921638

 POSITION                                       TOTAL-FORCE (eV/Angst)
 -----------------------------------------------------------------------------------
      1.52498      1.59415     10.81943         0.002621      0.000000     -0.000262
      1.55858      4.78245      2.87888        -0.000863      0.000000     -0.000154
      4.51571      4.78245      5.11866        -0.002621      0.000000      0.000262
      4.48211      1.59415     13.05921         0.000863      0.000000      0.000154
      0.16838      3.01119     12.00437         0.001614     -0.002034     -0.000220
      3.13454      3.01044     11.84709         0.001316     -0.001499      0.000030
      5.87231      3.36541      3.93372        -0.001614      0.002034      0.000220
      2.90615      3.36616      4.09099        -0.001316      0.001499     -0.000030
      1.15133      6.32554      1.23807         0.002030     -0.001629     -0.000592
      4.12206      3.23350      6.74190         0.003885     -0.000975      0.001533
      4.88936      0.05106     14.70002        -0.002030      0.001629      0.000592
      1.91863      3.14309      9.19619        -0.003885      0.000975     -0.001533
      1.91863      0.04521      9.19619        -0.003885     -0.000975     -0.001533
      2.48491      1.59415     14.40271        -0.000053      0.000000      0.000614
      0.59114      4.78245      6.48373         0.001953      0.000000      0.000111
      1.15133      3.23935      1.23807         0.002030      0.001629     -0.000592
      4.12206      6.33139      6.74190         0.003885      0.000975      0.001533
      3.55578      4.78245      1.53538         0.000053      0.000000     -0.000614
      5.44955      1.59415      9.45436        -0.001953      0.000000     -0.000111
      4.88936      3.13724     14.70002        -0.002030     -0.001629      0.000592
      0.16838      0.17711     12.00437         0.001614      0.002034     -0.000220
      3.13454      0.17786     11.84709         0.001316      0.001499      0.000030
      5.87231      6.19948      3.93372        -0.001614     -0.002034      0.000220
      2.90615      6.19874      4.09099        -0.001316     -0.001499     -0.000030
      1.31534      1.59415      6.38163         0.004509      0.000000     -0.000709
      4.26373      1.59415      1.62245         0.001875      0.000000      0.000222
      4.72535      4.78245      9.55646        -0.004509      0.000000      0.000709
      1.77696      4.78245     14.31564        -0.001875      0.000000     -0.000222
 -----------------------------------------------------------------------------------
    total drift:                                0.000000     -0.000000     -0.000000
```

Strain 2 reversed is ε₂ = −1%, ε₅ = −1.5%.

```
point 1
DAV:  14    -0.215699554336E+03   -0.13640E-05   -0.53663E-07  1408   0.175E-02
   1 F= -.21569955E+03 E0= -.21569955E+03  d E =-.272211E-13
  in kB      -0.42245     7.47688     3.25500     0.00000     0.00000     3.43817
  largest force 46.8 meV/Å
point 2
DAV:  11    -0.215702429932E+03    0.15406E-06   -0.11749E-06  1424   0.208E-02
   1 F= -.21570243E+03 E0= -.21570243E+03  d E =-.533350E-12
  in kB      -0.68477     6.52335     3.12898     0.00000     0.00000     2.73909
  largest force 21.9 meV/Å
point 3
DAV:  12    -0.215702323618E+03    0.94773E-07   -0.93334E-07  1312   0.196E-02
   1 F= -.21570232E+03 E0= -.21570232E+03  d E =-.142093E-30
  in kB      -1.12366     6.59194     3.24394     0.00000     0.00000     2.57374
  largest force 19.4 meV/Å
point 4
DAV:  10    -0.215702701077E+03   -0.86258E-06   -0.74738E-06  2032   0.186E-02
   1 F= -.21570270E+03 E0= -.21570270E+03  d E =-.157828E-28
  in kB      -0.89767     6.80903     3.18144     0.00000     0.00000     2.80573
  largest force 15.5 meV/Å
point 5
DAV:   9    -0.215703106925E+03    0.42971E-06   -0.27205E-06  1544   0.190E-02
   1 F= -.21570311E+03 E0= -.21570311E+03  d E =-.418931E-27
  in kB      -0.98049     6.87657     3.24740     0.00000     0.00000     2.66311
  largest force 12.2 meV/Å
point 6
DAV:   8    -0.215703312916E+03   -0.12538E-05   -0.11720E-06  1416   0.169E-02
   1 F= -.21570331E+03 E0= -.21570331E+03  d E =-.868533E-28
  in kB      -0.85021     6.76237     3.19294     0.00000     0.00000     2.69990
  largest force 8.2 meV/Å
point 7
DAV:   9    -0.215703224440E+03    0.83601E-08   -0.74033E-07  1376   0.176E-02
   1 F= -.21570322E+03 E0= -.21570322E+03  d E =-.192621E-27
  in kB      -0.99506     6.68424     3.15319     0.00000     0.00000     2.63200
  largest force 7.4 meV/Å
point 8
DAV:   8    -0.215703354509E+03   -0.60648E-06   -0.56036E-07  1336   0.158E-02
   1 F= -.21570335E+03 E0= -.21570335E+03  d E =-.169001E-27
  in kB      -0.99232     6.71734     3.14724     0.00000     0.00000     2.66138
  largest force 6.1 meV/Å
point 9
DAV:   9    -0.215703161601E+03    0.34998E-06   -0.68581E-07  1336   0.175E-02
   1 F= -.21570316E+03 E0= -.21570316E+03  d E =-.186700E-27
  in kB      -1.00519     6.68672     3.18219     0.00000     0.00000     2.64048
  largest force 12.7 meV/Å
point 10
DAV:   7    -0.215703345427E+03   -0.11182E-05   -0.15184E-06  1576   0.215E-02
   1 F= -.21570335E+03 E0= -.21570335E+03  d E =-.141709E-27
  in kB      -0.99287     6.67673     3.12290     0.00000     0.00000     2.65532
  largest force 12.1 meV/Å
point 11
DAV:   5    -0.215703324051E+03    0.71499E-06   -0.70043E-06  2024   0.288E-02
   1 F= -.21570332E+03 E0= -.21570332E+03  d E =-.136441E-27
  in kB      -0.98404     6.69433     3.14944     0.00000     0.00000     2.64941
  largest force 6.2 meV/Å
point 12
DAV:   7    -0.215703341497E+03   -0.15487E-07   -0.84512E-07  1304   0.210E-02
   1 F= -.21570334E+03 E0= -.21570334E+03  d E =-.174758E-27
  in kB      -0.99361     6.71632     3.14199     0.00000     0.00000     2.65627
  largest force 7.6 meV/Å
point 13
DAV:   7    -0.215703282006E+03   -0.52899E-06   -0.18555E-06  1592   0.220E-02
   1 F= -.21570328E+03 E0= -.21570328E+03  d E =-.230765E-27
  in kB      -0.97724     6.74921     3.14210     0.00000     0.00000     2.64352
  largest force 7.9 meV/Å
point 14
DAV:   7    -0.215703338707E+03   -0.94155E-07   -0.82131E-07  1360   0.181E-02
   1 F= -.21570334E+03 E0= -.21570334E+03  d E =-.169267E-27
  in kB      -0.97864     6.72261     3.14049     0.00000     0.00000     2.64338
  largest force 6.9 meV/Å
point 15
DAV:   6    -0.215703345954E+03   -0.26072E-06   -0.12178E-06  1360   0.209E-02
   1 F= -.21570335E+03 E0= -.21570335E+03  d E =-.131150E-27
  in kB      -0.96948     6.73023     3.14215     0.00000     0.00000     2.64485
  largest force 6.1 meV/Å
point 16
DAV:   7    -0.215703349326E+03   -0.85623E-07   -0.79609E-07  1336   0.194E-02
   1 F= -.21570335E+03 E0= -.21570335E+03  d E =-.154731E-27
  in kB      -0.95530     6.72634     3.14225     0.00000     0.00000     2.65739
  largest force 6.2 meV/Å
point 17
DAV:   7    -0.215703279216E+03   -0.50367E-06   -0.11001E-06  1408   0.198E-02
   1 F= -.21570328E+03 E0= -.21570328E+03  d E =-.108557E-27
  in kB      -0.89390     6.75471     3.18692     0.00000     0.00000     2.65132
  largest force 14.0 meV/Å
point 18
DAV:   5    -0.215703354164E+03    0.62179E-06   -0.62747E-06  1928   0.291E-02
   1 F= -.21570335E+03 E0= -.21570335E+03  d E =-.114459E-27
  in kB      -0.97043     6.70689     3.14694     0.00000     0.00000     2.65419
  largest force 7.6 meV/Å
point 19
DAV:   5    -0.215703351691E+03   -0.47472E-07   -0.49421E-07  1192   0.147E-02
   1 F= -.21570335E+03 E0= -.21570335E+03  d E =-.115254E-27
  in kB      -0.97566     6.70594     3.14255     0.00000     0.00000     2.65279
  largest force 4.8 meV/Å
```

The last point's cell, positions and forces are:

```
  volume of cell :      588.21
      direct lattice vectors                 reciprocal lattice vectors
     5.921487000 -0.000000000 -0.044411200     0.168886000 -0.000000000  0.001266645
     0.000000000  6.250325400  0.000000000     0.000000000  0.159991670  0.000000000
    -0.119202600  0.000000000 15.893678000     0.000471913 -0.000000000  0.062921638

 POSITION                                       TOTAL-FORCE (eV/Angst)
 -----------------------------------------------------------------------------------
      1.34291      1.56258     10.80468        -0.000040     -0.000000     -0.001840
      1.49578      4.68774      2.85179        -0.003392     -0.000000      0.003427
      4.45938      4.68774      5.04458         0.000040     -0.000000      0.001840
      4.30650      1.56258     12.99748         0.003392     -0.000000     -0.003427
     -0.00606      2.96385     12.01830         0.000088     -0.000833     -0.000320
      2.94908      2.96403     11.81146        -0.000046     -0.001412      0.000015
      5.80835      3.28648      3.83096        -0.000088      0.000833      0.000320
      2.85320      3.28629      4.03780         0.000046      0.001412     -0.000015
      1.10100      6.21270      1.22370        -0.001340     -0.000121     -0.001656
      4.05108      3.16985      6.69317         0.001450     -0.000346     -0.000186
      4.70129      0.03763     14.62557         0.001340      0.000121      0.001656
      1.75121      3.08047      9.15610        -0.001450      0.000346      0.000186
      1.75121      0.04469      9.15610        -0.001450     -0.000346      0.000186
      2.30877      1.56258     14.40105         0.000305     -0.000000      0.001470
      0.53284      4.68774      6.42599        -0.000002     -0.000000      0.000944
      1.10100      3.16279      1.22370        -0.001340      0.000121     -0.001656
      4.05108      6.20563      6.69317         0.001450      0.000346     -0.000186
      3.49352      4.68774      1.44822        -0.000305     -0.000000     -0.001470
      5.26945      1.56258      9.42328         0.000002     -0.000000     -0.000944
      4.70129      3.08753     14.62557         0.001340     -0.000121      0.001656
     -0.00606      0.16131     12.01830         0.000088      0.000833     -0.000320
      2.94908      0.16113     11.81146        -0.000046      0.001412      0.000015
      5.80835      6.08901      3.83096        -0.000088     -0.000833      0.000320
      2.85320      6.08919      4.03780         0.000046     -0.001412     -0.000015
      1.24893      1.56258      6.34899        -0.000656     -0.000000      0.000512
      4.22174      1.56258      1.53987        -0.000117     -0.000000      0.003692
      4.55336      4.68774      9.50028         0.000656     -0.000000     -0.000512
      1.58054      4.68774     14.30939         0.000117     -0.000000     -0.003692
 -----------------------------------------------------------------------------------
    total drift:                                0.000000      0.000000     -0.000000
```

Strain 3 is ε₃ = 1%, ε₆ = 1.5%.

```
point 1
DAV:  12    -0.215705852191E+03    0.12479E-05   -0.48253E-07  1784   0.157E-02
   1 F= -.21570585E+03 E0= -.21570585E+03  d E =-.456019E-30
  in kB      -3.60554    -1.63384    -4.89314    -3.85697     0.00000     0.00000
  largest force 43.5 meV/Å
point 2
DAV:  10    -0.215708704400E+03    0.92820E-06   -0.16901E-06  1760   0.268E-02
   1 F= -.21570870E+03 E0= -.21570870E+03  d E =-.261746E-23
  in kB      -3.25375    -1.21506    -4.02568    -2.86661     0.00000     0.00000
  largest force 27.4 meV/Å
point 3
DAV:  12    -0.215708648659E+03    0.12635E-05   -0.17404E-06  1800   0.270E-02
   1 F= -.21570865E+03 E0= -.21570865E+03  d E =-.159393E-18
  in kB      -3.66596    -1.16377    -3.91505    -2.60177     0.00000     0.00000
  largest force 31.4 meV/Å
point 4
DAV:   8    -0.215710139766E+03   -0.31863E-06   -0.81584E-06  3240   0.304E-02
   1 F= -.21571014E+03 E0= -.21571014E+03  d E =-.153275E-16
  in kB      -3.73932    -1.28012    -4.04631    -2.99477     0.00000     0.00000
  largest force 17.6 meV/Å
point 5
DAV:  10    -0.215708575050E+03    0.32396E-06   -0.74190E-06  2544   0.225E-02
   1 F= -.21570858E+03 E0= -.21570858E+03  d E =-.970331E-15
  in kB      -3.66831    -1.29093    -4.28949    -3.00185     0.00000     0.00000
  largest force 22.3 meV/Å
point 6
DAV:  10    -0.215710219843E+03    0.10650E-05   -0.88882E-06  2552   0.170E-02
   1 F= -.21571022E+03 E0= -.21571022E+03  d E =-.146803E-13
  in kB      -3.73527    -1.37449    -4.22657    -2.88132     0.00000     0.00000
  largest force 15.6 meV/Å
point 7
DAV:   7    -0.215710304981E+03    0.67299E-06   -0.53239E-06  2376   0.292E-02
   1 F= -.21571030E+03 E0= -.21571030E+03  d E =-.260105E-13
  in kB      -3.86250    -1.52390    -4.36718    -2.95152     0.00000     0.00000
  largest force 8.8 meV/Å
point 8
DAV:   7    -0.215710348677E+03   -0.67402E-06   -0.13256E-05  3264   0.270E-02
   1 F= -.21571035E+03 E0= -.21571035E+03  d E =-.520653E-13
  in kB      -3.94006    -1.50439    -4.33182    -2.96685     0.00000     0.00000
  largest force 14.0 meV/Å
point 9
DAV:  10    -0.215710175341E+03    0.15755E-06   -0.29303E-06  2072   0.209E-02
   1 F= -.21571018E+03 E0= -.21571018E+03  d E =-.282354E-13
  in kB      -3.73195    -1.34751    -4.11671    -2.99103     0.00000     0.00000
  largest force 18.7 meV/Å
point 10
DAV:   8    -0.215710545544E+03    0.16689E-06   -0.41026E-06  2480   0.313E-02
   1 F= -.21571055E+03 E0= -.21571055E+03  d E =-.413692E-13
  in kB      -3.73878    -1.39990    -4.16450    -2.95434     0.00000     0.00000
  largest force 17.4 meV/Å
point 11
DAV:   7    -0.215710564934E+03   -0.60017E-06   -0.20996E-06  2008   0.206E-02
   1 F= -.21571056E+03 E0= -.21571056E+03  d E =-.588359E-13
  in kB      -3.74985    -1.43868    -4.18728    -3.00628     0.00000     0.00000
  largest force 6.5 meV/Å
point 12
DAV:   7    -0.215710566760E+03    0.13868E-05   -0.13587E-06  1652   0.205E-02
   1 F= -.21571057E+03 E0= -.21571057E+03  d E =-.658999E-13
  in kB      -3.83112    -1.46809    -4.22420    -3.01256     0.00000     0.00000
  largest force 9.4 meV/Å
point 13
DAV:   8    -0.215710380528E+03    0.27069E-06   -0.85901E-07  1736   0.185E-02
   1 F= -.21571038E+03 E0= -.21571038E+03  d E =-.688790E-13
  in kB      -3.91270    -1.43823    -4.25181    -3.01421     0.00000     0.00000
  largest force 12.4 meV/Å
point 14
DAV:   6    -0.215710556623E+03   -0.86338E-06   -0.87149E-06  2600   0.277E-02
   1 F= -.21571056E+03 E0= -.21571056E+03  d E =-.742325E-13
  in kB      -3.88872    -1.44580    -4.21256    -3.01698     0.00000     0.00000
  largest force 12.5 meV/Å
point 15
DAV:   5    -0.215710592480E+03   -0.88803E-06   -0.18562E-06  1936   0.207E-02
   1 F= -.21571059E+03 E0= -.21571059E+03  d E =-.641071E-13
  in kB      -3.80696    -1.43966    -4.18453    -3.01407     0.00000     0.00000
  largest force 3.9 meV/Å
point 16
DAV:   5    -0.215710594898E+03    0.33811E-07   -0.48740E-07  1484   0.136E-02
   1 F= -.21571059E+03 E0= -.21571059E+03  d E =-.639838E-13
  in kB      -3.77748    -1.41226    -4.15543    -3.01333     0.00000     0.00000
  largest force 6.4 meV/Å
```

The last point's cell, positions and forces are:

```
  volume of cell :      600.09
      direct lattice vectors                 reciprocal lattice vectors
     5.921487000  0.044411200  0.000000000     0.168886000 -0.001266644  0.000000000
     0.047350900  6.313460000  0.000000000    -0.001188006  0.158400664  0.000000000
     0.000000000  0.000000000 16.052614800     0.000000000  0.000000000  0.062295147

 POSITION                                       TOTAL-FORCE (eV/Angst)
 -----------------------------------------------------------------------------------
      1.44010      1.58714     10.91792         0.001710      0.004087      0.001871
      1.56799      4.74853      2.89162        -0.001710     -0.004087      0.001871
      4.52874      4.77074      5.13469        -0.001710     -0.004087     -0.001871
      4.40084      1.60934     13.16100         0.001710      0.004087     -0.001871
      0.09112      2.98688     12.13445         0.000477     -0.002051      0.000706
      3.05186      3.00908     11.94447         0.000477     -0.002051     -0.000706
      5.87772      3.37100      3.91817        -0.000477      0.002051     -0.000706
      2.91698      3.34879      4.10814        -0.000477      0.002051      0.000706
      1.15729      6.27430      1.24656         0.000691      0.002750     -0.000889
      4.12664      3.23265      6.77744         0.001987      0.001771     -0.000196
      4.81155      0.08357     14.80605        -0.000691     -0.002750      0.000889
      1.84220      3.12522      9.27517        -0.001987     -0.001771      0.000196
      1.85080      0.06136      9.27287        -0.000691     -0.002750     -0.000889
      2.40521      1.59564     14.54395        -0.001481     -0.000399     -0.000044
      0.60288      4.74003      6.51764         0.001481      0.000399     -0.000044
      1.16590      3.21044      1.24887         0.001987      0.001771      0.000196
      4.11803      6.29651      6.77974         0.000691      0.002750      0.000889
      3.56362      4.76224      1.50867         0.001481      0.000399      0.000044
      5.36596      1.61784      9.53497        -0.001481     -0.000399      0.000044
      4.80294      3.14743     14.80375        -0.001987     -0.001771     -0.000196
      0.08689      0.17024     12.12752        -0.001750     -0.001546      0.000198
      3.04763      0.19245     11.95140        -0.001750     -0.001546     -0.000198
      5.88195      6.18763      3.92509         0.001750      0.001546     -0.000198
      2.92121      6.16543      4.10121         0.001750      0.001546      0.000198
      1.29631      1.58854      6.43094         0.004180     -0.001515      0.004556
      4.25705      1.61074      1.59536         0.004180     -0.001515     -0.004556
      4.67253      4.76933      9.62167        -0.004180      0.001515     -0.004556
      1.71179      4.74713     14.45725        -0.004180      0.001515      0.004556
 -----------------------------------------------------------------------------------
    total drift:                               -0.000000     -0.000000      0.000000
```

Strain 3 reversed is ε₃ = −1%, ε₆ = −1.5%.

```
point 1
DAV:  15    -0.215693728896E+03    0.95642E-07   -0.46943E-07  1760   0.131E-02
   1 F= -.21569373E+03 E0= -.21569373E+03  d E =-.271159E-16
  in kB      -0.75072     1.90904     8.39191     4.01456     0.00000     0.00000
  largest force 45.9 meV/Å
point 2
DAV:  11    -0.215697441670E+03    0.86176E-06   -0.12206E-06  1760   0.264E-02
   1 F= -.21569744E+03 E0= -.21569744E+03  d E =-.205826E-12
  in kB      -0.71441     1.77502     7.64786     3.03149     0.00000     0.00000
  largest force 15.8 meV/Å
point 3
DAV:  11    -0.215695356668E+03   -0.72563E-06   -0.10684E-06  1736   0.215E-02
   1 F= -.21569536E+03 E0= -.21569536E+03  d E =-.386043E-29
  in kB      -0.90274     1.82584     7.59048     2.71310     0.00000     0.00000
  largest force 27.1 meV/Å
point 4
DAV:  10    -0.215697651121E+03   -0.12739E-05   -0.15560E-06  1784   0.207E-02
   1 F= -.21569765E+03 E0= -.21569765E+03  d E =-.716961E-27
  in kB      -0.65421     1.77921     7.75013     3.02357     0.00000     0.00000
  largest force 12.2 meV/Å
point 5
DAV:  10    -0.215697616622E+03   -0.60888E-06   -0.42392E-06  2152   0.197E-02
   1 F= -.21569762E+03 E0= -.21569762E+03  d E =-.824738E-27
  in kB      -0.79489     1.89596     7.81238     2.96946     0.00000     0.00000
  largest force 11.9 meV/Å
point 6
DAV:  10    -0.215697944757E+03   -0.11202E-05   -0.14591E-06  1872   0.139E-02
   1 F= -.21569794E+03 E0= -.21569794E+03  d E =-.190682E-26
  in kB      -0.78048     1.84556     7.69487     3.00949     0.00000     0.00000
  largest force 3.9 meV/Å
point 7
DAV:   7    -0.215697947502E+03   -0.42111E-06   -0.10940E-06  1800   0.214E-02
   1 F= -.21569795E+03 E0= -.21569795E+03  d E =-.184914E-26
  in kB      -0.92172     1.68905     7.60870     2.98874     0.00000     0.00000
  largest force 6.1 meV/Å
point 8
DAV:   7    -0.215697988056E+03    0.31697E-06   -0.85404E-07  1628   0.179E-02
   1 F= -.21569799E+03 E0= -.21569799E+03  d E =-.324967E-26
  in kB      -0.92205     1.67909     7.56521     2.99469     0.00000     0.00000
  largest force 5.8 meV/Å
point 9
DAV:   9    -0.215697800386E+03   -0.31462E-06   -0.93699E-07  1640   0.244E-02
   1 F= -.21569780E+03 E0= -.21569780E+03  d E =-.106583E-25
  in kB      -0.91905     1.70558     7.67539     2.95225     0.00000     0.00000
  largest force 10.1 meV/Å
point 10
DAV:   6    -0.215697988572E+03    0.81185E-06   -0.11299E-05  2912   0.264E-02
   1 F= -.21569799E+03 E0= -.21569799E+03  d E =-.111991E-25
  in kB      -1.02279     1.59870     7.50186     2.99528     0.00000     0.00000
  largest force 12.0 meV/Å
point 11
DAV:   7    -0.215697793282E+03    0.43656E-10   -0.17954E-06  1848   0.257E-02
   1 F= -.21569779E+03 E0= -.21569779E+03  d E =-.367830E-25
  in kB      -0.90633     1.71039     7.63159     2.99367     0.00000     0.00000
  largest force 8.6 meV/Å
point 12
DAV:   9    -0.215697984826E+03   -0.93988E-06   -0.67482E-07  1616   0.218E-02
   1 F= -.21569798E+03 E0= -.21569798E+03  d E =-.797448E-25
  in kB      -0.90218     1.73628     7.61947     2.99106     0.00000     0.00000
  largest force 3.2 meV/Å
point 13
DAV:   5    -0.215697984867E+03   -0.11436E-06   -0.17895E-07  1496   0.677E-03
   1 F= -.21569798E+03 E0= -.21569798E+03  d E =-.148681E-24
  in kB      -0.92105     1.71954     7.60234     2.99213     0.00000     0.00000
  largest force 2.9 meV/Å
```

The last point's cell, positions and forces are:

```
  volume of cell :      588.21
      direct lattice vectors                 reciprocal lattice vectors
     5.921487000 -0.044411200 -0.000000000     0.168886000  0.001266644 -0.000000000
    -0.047350900  6.313460000  0.000000000     0.001188006  0.158400664 -0.000000000
     0.000000000  0.000000000 15.734741200     0.000000000  0.000000000  0.063553635

 POSITION                                       TOTAL-FORCE (eV/Angst)
 -----------------------------------------------------------------------------------
      1.43831      1.56985     10.70605        -0.002438     -0.000755      0.001281
      1.47508      4.72140      2.83868         0.002438      0.000755      0.001281
      4.43583      4.69920      5.02869         0.002438      0.000755     -0.001281
      4.39905      1.54765     12.89606        -0.002438     -0.000755     -0.001281
      0.09025      2.98974     11.88623         0.000424      0.000081      0.000577
      3.05100      2.96753     11.71589         0.000424      0.000081     -0.000577
      5.78388      3.27931      3.84852        -0.000424     -0.000081     -0.000577
      2.82314      3.30152      4.01886        -0.000424     -0.000081      0.000577
      1.09020      6.26315      1.21552        -0.000527     -0.000533     -0.000251
      4.03917      3.16891      6.65297         0.000000     -0.000620      0.000795
      4.78394      0.00589     14.51922         0.000527      0.000533      0.000251
      1.83496      3.10014      9.08177        -0.000000      0.000620     -0.000795
      1.82320      0.02810      9.08289         0.000527      0.000533     -0.000251
      2.40132      1.56507     14.26816         0.000731      0.000818     -0.000317
      0.51207      4.72619      6.40079        -0.000731     -0.000818     -0.000317
      1.07843      3.19112      1.21440         0.000000     -0.000620     -0.000795
      4.05094      6.24095      6.65185        -0.000527     -0.000533      0.000251
      3.47282      4.70398      1.46658        -0.000731     -0.000818      0.000317
      5.36206      1.54286      9.33395         0.000731      0.000818      0.000317
      4.79571      3.07793     14.52034        -0.000000      0.000620      0.000795
      0.08125      0.16824     11.89255        -0.000055      0.000354     -0.000195
      3.04199      0.14603     11.70957        -0.000055      0.000354      0.000195
      5.79289      6.10081      3.84220         0.000055     -0.000354      0.000195
      2.83214      6.12301      4.02518         0.000055     -0.000354     -0.000195
      1.25899      1.56655      6.30109        -0.000187      0.001704      0.001117
      4.21973      1.54434      1.56628        -0.000187      0.001704     -0.001117
      4.61514      4.70250      9.43365         0.000187     -0.001704     -0.001117
      1.65440      4.72471     14.16846         0.000187     -0.001704      0.001117
 -----------------------------------------------------------------------------------
    total drift:                               -0.000000      0.000000      0.000000
```

### From the stresses to their changes

With a finite basis, VASP's normal stresses carry an offset, which its energies don't, and which falls as one over the volume. It can be read from any strain that changes the volume, provided that both its cells settled and stayed in the same state. Between the two signs, Simpson's rule gives the work per volume as (σ₊ + 4σ₀ + σ₋)·ε/3, and the excess of that over the rise in energy per volume, divided by the change in relative volume, is the offset.

| strain | work (MPa) | rise in energy (MPa) | change in relative volume | offset (GPa) |
| --- | --- | --- | --- | --- |
| 1 | 4.34 | 4.51 | 0.020 | -0.008 |
| 2 | -0.38 | -0.70 | 0.020 | 0.016 |
| 3 | -2.98 | -3.40 | 0.020 | 0.021 |

Their median, 0.016 GPa, times the unstrained volume over the cell's own, is taken off every normal stress from here on. The values span 0.029 GPa, so it can hardly be told from zero. That leaves the unstrained cell with a stress of 0.212 -0.020 -0.154 0.000 0.000 0.000 GPa.

Strain 1. Less the offset, the relaxed stress is 0.643 0.138 -0.020 0.292 0.000 0.000 GPa, and the opposite strain's -0.253 -0.179 -0.312 -0.315 0.000 0.000. Half their difference is 0.448 0.158 0.146 0.303 0.000 0.000 GPa. From the first points, with the atoms clamped, it is 0.590 0.189 0.152 0.400 0.000 0.000 GPa. The atoms relaxed away from where the strain put them. Taking half the difference between the two signs, the root mean square and the largest shift of each element are, in mÅ: O 8.3 and 8.3; Na 20.4 and 30.1; Sb 3.8 and 3.8.

Strain 2. Less the offset, the relaxed stress is 0.408 0.571 -0.026 0.000 0.255 0.000 GPa, and the opposite strain's 0.081 -0.687 -0.330 0.000 -0.265 0.000. Half their difference is 0.163 0.629 0.152 0.000 0.260 0.000 GPa. From the first points, with the atoms clamped, it is 0.183 0.708 0.181 0.000 0.336 0.000 GPa. The atoms relaxed away from where the strain put them. Taking half the difference between the two signs, the root mean square and the largest shift of each element are, in mÅ: O 10.3 and 10.5; Na 17.8 and 31.4; Sb 14.7 and 16.0.

Strain 3. Less the offset, the relaxed stress is 0.362 0.125 0.400 0.000 0.000 0.301 GPa, and the opposite strain's 0.076 -0.188 -0.776 0.000 0.000 -0.299. Half their difference is 0.143 0.157 0.588 0.000 0.000 0.300 GPa. From the first points, with the atoms clamped, it is 0.143 0.177 0.664 0.000 0.000 0.394 GPa. The atoms relaxed away from where the strain put them. Taking half the difference between the two signs, the root mean square and the largest shift of each element are, in mÅ: O 11.4 and 11.4; Na 16.0 and 22.4; Sb 7.1 and 7.1.

### Checks

The energies give a second estimate of each strain's stiffness, ε·Cε/|ε|², which owes nothing to the stresses. It can be much noisier, since the number of plane waves changes in steps with the cell, and so is only a check against gross errors. The sag is the work done on a cell, by the trapezoid rule, less its rise in energy, as a mean over the two signs. It is near zero if the response is linear, and large if the atoms or electrons fell into another state.

| strain | stiffness from the stresses (GPa) | from the energies (GPa) | mean sag (meV/atom) | largest shift of an atom (mÅ) | largest stress that the fit misses (GPa) |
| --- | --- | --- | --- | --- | --- |
| 1 | 27.8 | 27.1 | 0.016 | 46.2 | 0.002 |
| 2 | 31.4 | 30.5 | 0.019 | 53.2 | 0.002 |
| 3 | 32.0 | 31.1 | 0.019 | 29.8 | 0.002 |

To test the k-mesh, strain 1's relaxed cells were calculated again on a 5×4×2 mesh, without relaxing further. Less the offset, the stress came out, in GPa, as:

```
strain 1          0.6823 0.1183 -0.0561 0.2927 0.0000 0.0000
strain 1 reversed -0.1981 -0.1990 -0.3439 -0.3150 0.0000 0.0000
```

Divided by the strain's smallest component, 1%, the change in half their difference moves a constant by at most 0.82 GPa.

To test the strain's size, strain 3 was repeated at half of it.

For ε₃ = 0.5%, ε₆ = 0.75%, the points were:

```
point 1
DAV:  14    -0.215720018929E+03   -0.79525E-06   -0.36909E-07  1760   0.134E-02
   1 F= -.21572002E+03 E0= -.21572002E+03  d E =-.220336E-15
  in kB      -2.97142    -0.82487    -1.85026    -1.95038     0.00000     0.00000
  largest force 20.1 meV/Å
point 2
DAV:  11    -0.215720173884E+03    0.11540E-05   -0.10458E-06  1712   0.246E-02
   1 F= -.21572017E+03 E0= -.21572017E+03  d E =-.435616E-27
  in kB      -2.79129    -0.67114    -1.47144    -1.45666     0.00000     0.00000
  largest force 24.7 meV/Å
point 3
DAV:  11    -0.215720606774E+03   -0.16594E-06   -0.35688E-06  2032   0.251E-02
   1 F= -.21572061E+03 E0= -.21572061E+03  d E =-.643979E-20
  in kB      -2.81402    -0.47765    -1.15349    -1.39121     0.00000     0.00000
  largest force 21.0 meV/Å
point 4
DAV:  12    -0.215720107334E+03    0.51278E-06   -0.10433E-06  1688   0.209E-02
   1 F= -.21572011E+03 E0= -.21572011E+03  d E =-.185801E-18
  in kB      -2.98694    -0.43166    -1.00626    -1.15950     0.00000     0.00000
  largest force 26.4 meV/Å
point 5
DAV:  14    -0.215720559893E+03    0.46278E-06   -0.59373E-07  1664   0.210E-02
   1 F= -.21572056E+03 E0= -.21572056E+03  d E =-.321136E-16
  in kB      -3.02221    -0.65819    -1.48409    -1.54050     0.00000     0.00000
  largest force 17.2 meV/Å
point 6
DAV:  10    -0.215720875248E+03   -0.10154E-06   -0.89830E-06  2536   0.209E-02
   1 F= -.21572088E+03 E0= -.21572088E+03  d E =-.559873E-16
  in kB      -3.00519    -0.63684    -1.35561    -1.49104     0.00000     0.00000
  largest force 19.6 meV/Å
point 7
DAV:   8    -0.215721414588E+03   -0.45611E-06   -0.23311E-06  2144   0.241E-02
   1 F= -.21572141E+03 E0= -.21572141E+03  d E =-.328820E-15
  in kB      -3.12752    -0.70005    -1.47400    -1.31347     0.00000     0.00000
  largest force 15.3 meV/Å
point 8
DAV:   8    -0.215721176724E+03   -0.62546E-06   -0.17806E-06  1888   0.255E-02
   1 F= -.21572118E+03 E0= -.21572118E+03  d E =-.207696E-15
  in kB      -3.08643    -0.73973    -1.52759    -1.42053     0.00000     0.00000
  largest force 13.7 meV/Å
point 9
DAV:   9    -0.215721453471E+03   -0.80953E-06   -0.10407E-06  1720   0.220E-02
   1 F= -.21572145E+03 E0= -.21572145E+03  d E =-.507665E-15
  in kB      -3.10258    -0.60684    -1.38927    -1.39363     0.00000     0.00000
  largest force 12.6 meV/Å
point 10
DAV:   7    -0.215721553454E+03   -0.84587E-06   -0.18804E-06  2004   0.180E-02
   1 F= -.21572155E+03 E0= -.21572155E+03  d E =-.329873E-15
  in kB      -3.11077    -0.67009    -1.48302    -1.39032     0.00000     0.00000
  largest force 6.1 meV/Å
point 11
DAV:  10    -0.215721485706E+03   -0.24755E-06   -0.15006E-06  1736   0.204E-02
   1 F= -.21572149E+03 E0= -.21572149E+03  d E =-.347434E-15
  in kB      -2.96510    -0.61338    -1.33876    -1.37573     0.00000     0.00000
  largest force 18.4 meV/Å
point 12
DAV:  10    -0.215721586678E+03   -0.49360E-06   -0.52738E-06  2260   0.216E-02
   1 F= -.21572159E+03 E0= -.21572159E+03  d E =-.419574E-15
  in kB      -3.03892    -0.60056    -1.37393    -1.38497     0.00000     0.00000
  largest force 12.1 meV/Å
point 13
DAV:   7    -0.215721570944E+03    0.46172E-06   -0.22629E-06  2088   0.240E-02
   1 F= -.21572157E+03 E0= -.21572157E+03  d E =-.612479E-15
  in kB      -3.05093    -0.70790    -1.38800    -1.37625     0.00000     0.00000
  largest force 5.8 meV/Å
point 14
DAV:   7    -0.215721610852E+03    0.35293E-06   -0.81127E-07  1656   0.190E-02
   1 F= -.21572161E+03 E0= -.21572161E+03  d E =-.521740E-15
  in kB      -3.07409    -0.73596    -1.43622    -1.37591     0.00000     0.00000
  largest force 7.6 meV/Å
point 15
DAV:   7    -0.215721602325E+03    0.41730E-06   -0.12768E-06  1720   0.201E-02
   1 F= -.21572160E+03 E0= -.21572160E+03  d E =-.514071E-15
  in kB      -3.05624    -0.71856    -1.42848    -1.39053     0.00000     0.00000
  largest force 5.3 meV/Å
point 16
DAV:   5    -0.215721602640E+03    0.51954E-07   -0.31816E-07  1484   0.113E-02
   1 F= -.21572160E+03 E0= -.21572160E+03  d E =-.515778E-15
  in kB      -3.02555    -0.68552    -1.39563    -1.39113     0.00000     0.00000
  largest force 5.8 meV/Å
```

For ε₃ = −0.5%, ε₆ = −0.75%, the points were:

```
point 1
DAV:  14    -0.215714448908E+03    0.47901E-06   -0.46654E-07  1760   0.136E-02
   1 F= -.21571445E+03 E0= -.21571445E+03  d E =-.501943E-16
  in kB      -1.49862     0.99569     4.86418     1.98418     0.00000     0.00000
  largest force 22.6 meV/Å
point 2
DAV:  10    -0.215714983866E+03    0.16743E-06   -0.87407E-07  1712   0.170E-02
   1 F= -.21571498E+03 E0= -.21571498E+03  d E =-.416326E-27
  in kB      -1.37891     0.93356     4.56492     1.46979     0.00000     0.00000
  largest force 12.4 meV/Å
point 3
DAV:  11    -0.215714204440E+03   -0.70882E-06   -0.79054E-07  1760   0.183E-02
   1 F= -.21571420E+03 E0= -.21571420E+03  d E =-.154623E-21
  in kB      -1.61745     0.89744     4.51775     1.23443     0.00000     0.00000
  largest force 21.7 meV/Å
point 4
DAV:  10    -0.215715329266E+03   -0.13702E-06   -0.95638E-07  1712   0.197E-02
   1 F= -.21571533E+03 E0= -.21571533E+03  d E =-.297744E-20
  in kB      -1.49358     0.96058     4.62062     1.54764     0.00000     0.00000
  largest force 9.5 meV/Å
point 5
DAV:  10    -0.215713882666E+03   -0.19012E-06   -0.72946E-06  2392   0.203E-02
   1 F= -.21571388E+03 E0= -.21571388E+03  d E =-.136019E-19
  in kB      -1.56071     1.09815     4.87568     1.46793     0.00000     0.00000
  largest force 24.5 meV/Å
point 6
DAV:   8    -0.215715422111E+03   -0.11442E-05   -0.55369E-06  2904   0.279E-02
   1 F= -.21571542E+03 E0= -.21571542E+03  d E =-.127644E-18
  in kB      -1.72148     0.83019     4.50955     1.47099     0.00000     0.00000
  largest force 19.2 meV/Å
point 7
DAV:   8    -0.215715398176E+03   -0.49134E-06   -0.77104E-07  1736   0.171E-02
   1 F= -.21571540E+03 E0= -.21571540E+03  d E =-.539884E-18
  in kB      -1.78635     0.79246     4.44138     1.43280     0.00000     0.00000
  largest force 9.0 meV/Å
point 8
DAV:   7    -0.215715401950E+03   -0.50389E-06   -0.31707E-06  2048   0.267E-02
   1 F= -.21571540E+03 E0= -.21571540E+03  d E =-.106747E-17
  in kB      -1.68223     0.79400     4.40930     1.46786     0.00000     0.00000
  largest force 8.5 meV/Å
point 9
DAV:   9    -0.215715414257E+03    0.87828E-06   -0.69975E-07  1688   0.180E-02
   1 F= -.21571541E+03 E0= -.21571541E+03  d E =-.546460E-20
  in kB      -1.73781     0.82119     4.45474     1.49773     0.00000     0.00000
  largest force 9.1 meV/Å
point 10
DAV:   9    -0.215715512331E+03    0.13840E-05   -0.18459E-06  1776   0.218E-02
   1 F= -.21571551E+03 E0= -.21571551E+03  d E =-.144109E-19
  in kB      -1.64638     0.91862     4.57330     1.45899     0.00000     0.00000
  largest force 5.4 meV/Å
point 11
DAV:   6    -0.215715527816E+03    0.82924E-06   -0.50051E-06  2352   0.249E-02
   1 F= -.21571553E+03 E0= -.21571553E+03  d E =-.216512E-19
  in kB      -1.62548     0.88307     4.51807     1.44716     0.00000     0.00000
  largest force 5.8 meV/Å
point 12
DAV:   7    -0.215715479464E+03    0.52074E-06   -0.61088E-06  2480   0.296E-02
   1 F= -.21571548E+03 E0= -.21571548E+03  d E =-.359861E-19
  in kB      -1.50444     0.90643     4.59954     1.50395     0.00000     0.00000
  largest force 5.0 meV/Å
point 13
DAV:   5    -0.215715404845E+03    0.30666E-06   -0.62115E-06  2128   0.331E-02
   1 F= -.21571540E+03 E0= -.21571540E+03  d E =-.508375E-19
  in kB      -1.56978     0.83012     4.53792     1.47632     0.00000     0.00000
  largest force 12.6 meV/Å
point 14
DAV:   7    -0.215715515962E+03    0.12676E-05   -0.11943E-05  2832   0.285E-02
   1 F= -.21571552E+03 E0= -.21571552E+03  d E =-.443742E-19
  in kB      -1.54872     0.93916     4.60726     1.44398     0.00000     0.00000
  largest force 18.0 meV/Å
point 15
DAV:   7    -0.215715444400E+03    0.13285E-05   -0.92172E-06  2752   0.247E-02
   1 F= -.21571544E+03 E0= -.21571544E+03  d E =-.535482E-19
  in kB      -1.66653     0.91854     4.56185     1.42462     0.00000     0.00000
  largest force 9.8 meV/Å
point 16
DAV:   6    -0.215715514291E+03    0.73227E-06   -0.67614E-06  2328   0.292E-02
   1 F= -.21571551E+03 E0= -.21571551E+03  d E =-.539240E-19
  in kB      -1.70455     0.85815     4.50376     1.45126     0.00000     0.00000
  largest force 6.5 meV/Å
point 17
DAV:   6    -0.215715498365E+03    0.44073E-06   -0.10116E-05  2512   0.232E-02
   1 F= -.21571550E+03 E0= -.21571550E+03  d E =-.450016E-19
  in kB      -1.67355     0.87137     4.49457     1.46378     0.00000     0.00000
  largest force 4.5 meV/Å
point 18
DAV:   5    -0.215715499282E+03    0.11765E-07   -0.44678E-07  1520   0.118E-02
   1 F= -.21571550E+03 E0= -.21571550E+03  d E =-.448164E-19
  in kB      -1.64116     0.90425     4.52940     1.46237     0.00000     0.00000
  largest force 8.9 meV/Å
```

Less the offset, the relaxed stress is 0.287 0.053 0.124 0.000 0.000 0.139 GPa, and the opposite strain's 0.148 -0.107 -0.469 0.000 0.000 -0.146. Half their difference is 0.069 0.080 0.296 0.000 0.000 0.143 GPa. Doubled, that is 0.139 0.159 0.593 0.000 0.000 0.285 GPa, against the whole strain's 0.143 0.157 0.588 0.000 0.000 0.300. The difference has a part of 0.0009 GPa that is common to the three normal stresses, and at most 0.0149 GPa besides. The first is read as noise in the pressure, which any strain would have, and over a normal strain of 1% it is 0.09 GPa in a constant. The second holds noise as well as any curvature, and over the whole strain's smallest component, 1%, it is 1.49 GPa.

### The tensor

A least-squares fit of a tensor with the crystal's symmetry to all these stresses has 3 to spare. It leaves at most 0.25 GPa unexplained in a constant, and a standard deviation of 0.30 GPa. With the atoms relaxed it is, in GPa:

```
    44.8     16.1     14.5      0.0      0.0      0.0
    16.1     62.9     15.4      0.0      0.0      0.0
    14.5     15.4     58.8      0.0      0.0      0.0
     0.0      0.0      0.0     20.2      0.0      0.0
     0.0      0.0      0.0      0.0     17.4      0.0
     0.0      0.0      0.0      0.0      0.0     20.0
```

With the atoms clamped it is:

```
    59.0     18.6     14.7      0.0      0.0      0.0
    18.6     70.8     17.9      0.0      0.0      0.0
    14.7     17.9     66.4      0.0      0.0      0.0
     0.0      0.0      0.0     26.7      0.0      0.0
     0.0      0.0      0.0      0.0     22.4      0.0
     0.0      0.0      0.0      0.0      0.0     26.2
```

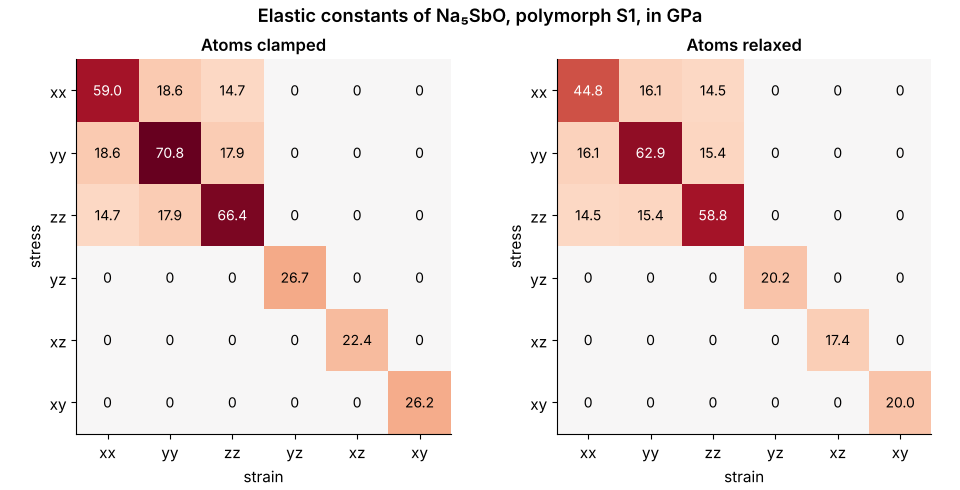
The elastic constants of polymorph S1 in GPa, with the atoms carried along by the strain (left) and after they relax (right). The atoms' own relaxation lowers the six diagonal constants by 11 to 24%.

The error bar of a constant is taken as the root of the summed squares of the fit's scatter, the change with the mesh and the change with the size of the strain, which is √(0.30² + 0.82² + 1.49²) = 1.73 GPa. A constant with an index of 1, 2 or 3 also has the noise in the pressure, which makes √(1.73² + 0.09²) = 1.73 GPa. It covers those alone, as far as the runs here test them. It leaves out the cutoff, the Fourier grids, the limit on forces, the stress left in the unstrained cell, the functional's error and the effect of temperature.

A crystal is mechanically stable if every strain costs energy, which needs all six eigenvalues to be positive in Kelvin's form, where each shear's row and column is multiplied by √2. They are 33.8, 34.7, 40.0, 40.4, 45.3 and 87.4 GPa. It is mechanically stable, since the tensor's least eigenvalue is 33.8 GPa, for a strain in the proportions ε₁ = 1, ε₂ = −0.37, ε₃ = −0.35. This tests uniform strains only. The atoms relax within each strained cell's own size and symmetry, so an unstable vibration need not show.

Less the basis's offset, the unstrained cell keeps a stress of up to 0.21 GPa, so it is a little off its minimum, which the error bars don't cover.

### A polycrystal's moduli

The compliance is the tensor's inverse. In 1/TPa it is:

```
   25.83    -5.40    -4.93     0.00     0.00     0.00
   -5.40    18.12    -3.43     0.00     0.00     0.00
   -4.93    -3.43    19.12     0.00     0.00     0.00
    0.00     0.00     0.00    49.45     0.00     0.00
    0.00     0.00     0.00     0.00    57.61     0.00
    0.00     0.00     0.00     0.00     0.00    49.95
```

Voigt's bound gives every grain the same strain. With A = C₁₁ + C₂₂ + C₃₃ = 166.5, B = C₁₂ + C₁₃ + C₂₃ = 46.0 and D = C₄₄ + C₅₅ + C₆₆ = 57.6 GPa, the bulk modulus is (A + 2B)/9 = 28.7 GPa and the shear modulus (A − B + 3D)/15 = 19.6 GPa. Reuss's bound gives every grain the same stress. The same sums of the compliance are A′ = 63.07, B′ = -13.76 and D′ = 157.01 per TPa, so the bulk modulus is 1/(A′ + 2B′) = 28.1 GPa and the shear modulus 15/(4A′ − 4B′ + 3D′) = 19.3 GPa.

Hill's means of the two bounds are K = 28.4 GPa and G = 19.4 GPa. Young's modulus is then 9KG/(3K + G) = 47.4 GPa, and Poisson's ratio (3K − 2G)/(6K + 2G) = 0.222. The universal index of anisotropy comes from the ratios of the bounds, as 5 × 19.556/19.270 + 28.728/28.134 − 6 = 0.10, where an isotropic solid has 0.

Pugh's ratio K/G is 1.46. The larger it is, the more easily the crystal shears for its resistance to compression.

### How it depends on direction

Written with four indices, C_ijkl is the entry of Voigt's matrix, and S_ijkl is that of the compliance above, halved for each of its two pairs of indices that is a shear. Along a unit vector n, Young's modulus is 1/(S_ijkl n_i n_j n_k n_l), and the linear compressibility, by which a pressure shortens that direction, is S_ijkk n_i n_j. The shear modulus and Poisson's ratio also depend on a second direction at right angles, so the table has their ranges. The squares of the three sound speeds are the eigenvalues of C_ijkl n_j n_l over the density. The directions are those of the conventional cell.

| direction | Young's modulus (GPa) | linear compressibility (1/TPa) | shear modulus (GPa) | Poisson's ratio | sound speeds (km/s) |
| --- | --- | --- | --- | --- | --- |
| [1 0 0] | 38.7 | 15.50 | 17.4 to 20.0 | 0.19 to 0.21 | 2.48, 2.66, 3.98 |
| [0 1 0] | 55.2 | 9.29 | 20.0 to 20.2 | 0.19 to 0.30 | 2.66, 2.68, 4.72 |
| [0 0 1] | 52.3 | 10.75 | 17.4 to 20.2 | 0.18 to 0.26 | 2.48, 2.68, 4.56 |
| [1 1 0] | 48.7 | 12.20 | 18.3 to 18.8 | 0.20 | 2.55, 2.59, 4.46 |
| [1 0 1] | 49.4 | 11.33 | 17.7 to 20.2 | 0.18 to 0.26 | 2.50, 2.67, 4.48 |
| [0 1 1] | 51.0 | 10.55 | 17.7 to 21.3 | 0.21 to 0.25 | 2.50, 2.75, 4.54 |
| [1 1 1] | 49.1 | 11.08 | 17.7 to 21.2 | 0.19 to 0.26 | 2.51, 2.75, 4.48 |

Over all directions, given as Cartesian unit vectors, Young's modulus runs from 38.7 GPa along (1.00, 0.00, 0.00) to 55.2 GPa along (0.00, 1.00, 0.00), and the linear compressibility runs from 9.29 per TPa along (0.00, 1.00, 0.00) to 15.50 per TPa along (1.00, 0.00, 0.00). The shear modulus runs from 17.4 to 22.7 GPa, and Poisson's ratio from 0.18 to 0.30.

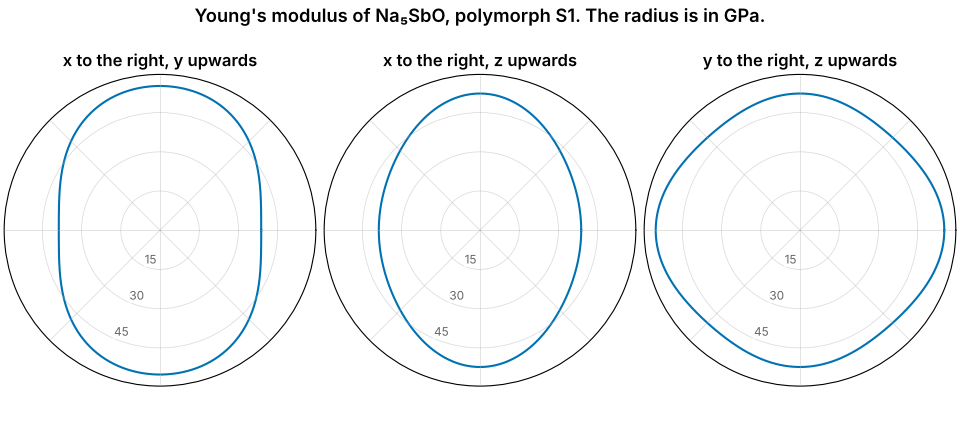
Young's modulus of polymorph S1 along each direction in the three Cartesian planes. An isotropic solid would give three equal circles. Over all directions, in these planes or not, it runs from 38.7 to 55.2 GPa.

### Sound and the Debye temperature

With the standard atomic masses, the cell's 1010.83 u in 594.19 Å³ make a density ρ of 2.825 g/cm³. In a polycrystal the longitudinal speed is √((K + 4G/3)/ρ) = 4.385 km/s and the transverse √(G/ρ) = 2.621 km/s. With these as v_l and v_t, Debye's mean speed is v = [(2/v_t³ + 1/v_l³)/3]^(−1/3) = 2.901 km/s. Averaging the single crystal's own 1/v³ over directions gives 2.894 km/s instead. With 28 atoms in the cell, Debye's wave number is k_D = (6π² N/V)^(1/3) = 1.4079 per Å, and the Debye temperature is ħ k_D v/k_B = 312 K. It governs the lattice's heat capacity at low temperatures, and ignores the optical branches.

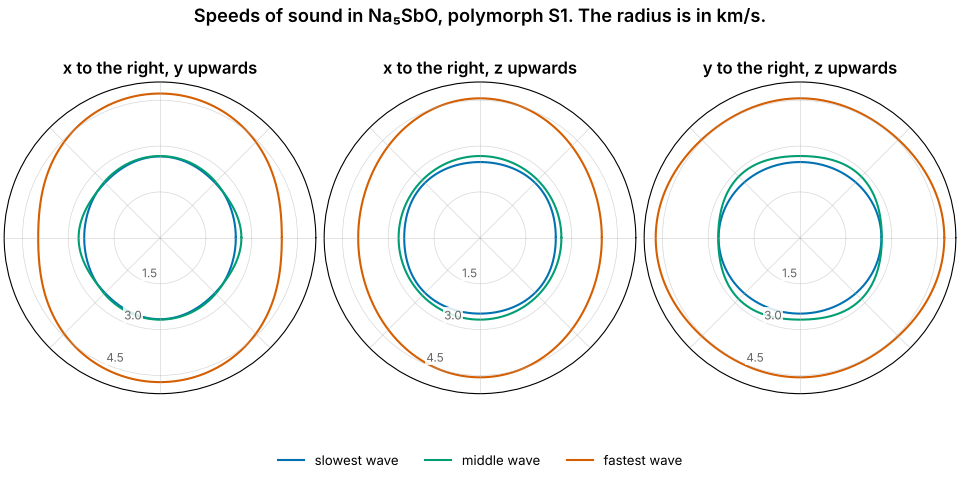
The phase speeds of the three sound waves of polymorph S1 along each direction in the three Cartesian planes. In these planes the slowest falls to 2.48 km/s, and the fastest reaches 4.72 km/s.

For error bars, the working above was repeated on 1,000 tensors. In each, every independent constant was shifted by a Gaussian draw with a standard deviation of 1.73 GPa. The noise in the pressure, 0.09 GPa, was drawn once for all the constants whose indices are both at most 3, and separately for each that has one such index. Half the range that holds the middle 68% of the results gives K = 28.4 ± 0.8 GPa, G = 19.4 ± 0.7 GPa, a Young's modulus of 47.4 ± 1.4 GPa, a Poisson's ratio of 0.222 ± 0.011, a longitudinal speed of 4.38 ± 0.04 km/s, a transverse speed of 2.62 ± 0.05 km/s and a Debye temperature of 312 ± 5 K. These leave out the uncertainty of Hill's mean itself, which the bounds put within ±0.3 GPa for K and ±0.1 GPa for G.

### Films

A film that is held to a substrate has an equal strain e in its plane and no stress on its faces. Its energy per volume is M e², where M is the plane's biaxial modulus, and its strain along the normal is proportional to e. The tensor gives these for the low-index planes:

| plane | biaxial modulus (GPa) | normal strain over e | energy at a misfit of 2% (meV/atom) |
| --- | --- | --- | --- |
| (1 0 0) | 65.9 | -0.68 | 3.5 |
| (0 1 0) | 58.4 | -0.50 | 3.1 |
| (0 0 1) | 62.4 | -0.51 | 3.3 |
| (1 1 0) | 63.8 | -0.54 | 3.4 |
| (1 0 1) | 64.7 | -0.67 | 3.4 |
| (0 1 1) | 57.5 | -0.53 | 3.0 |
| (1 1 1) | 63.0 | -0.55 | 3.3 |

### How far to trust it

These are the constants of a perfect crystal at 0 K without vibrations. Warming usually softens a crystal, and pores soften a polycrystal much more. No error bar here covers the functional's own error.

## Compression and biaxial strain of Na5SbO, polymorph S1

The elastic constants hold for small strains. These calculations go further, to see how the crystal stiffens under pressure, which of its bonds give way, and what it would cost to hold it to a substrate. They also follow its gap.

### The set-up

The settings and the unstrained structure are those of the elastic constants: VASP with plane waves up to 600 eV and r²SCAN+rVV10, in a cell of 28 atoms with a 3×3×2 k-mesh. There is no spin polarisation or spin–orbit coupling. Normal stresses first have the finite basis's offset taken off, which the strained cells put at 0.016 GPa, with tension positive, times the unstrained volume over the cell's own. The unstrained cell keeps a stress of 0.212 -0.020 -0.154 0.000 0.000 0.000 GPa, with tension positive and in the order xx, yy, zz, yz, xz, xy. All pressures, stresses and energies here are counted from the unstrained cell's. A gap is the least over the k-mesh and the two k-points at which an earlier k-mesh had its band edges, so an edge that moved elsewhere, or to another k-point that was equivalent before the strain, would be missed. The k-points are in the calculated cell's reciprocal vectors. A relaxation starts from a guess in the open learned potential PET-OMat, as far as that stays near the start, and DFT takes it to forces under 10 meV/Å, or 20 after eight points. One that doesn't get there may end by repeating its best geometry. For each point the listings have VASP's last cycle, its energy in eV and its stress, and then the largest force. The stress is in kbar, in the order xx, yy, zz, xy, yz, zx, and is positive in compression, so a tenth of the mean of the first three is a pressure in GPa. The unstrained cell's last point was:

```
DAV:   6    -0.215723004138E+03    0.94915E-06   -0.70752E-06  1968   0.263E-02 
   1 F= -.21572300E+03 E0= -.21572300E+03  d E =-.166993E-17
  in kB       -2.2847911      0.0362924      1.3789919     -0.0000000      0.0000000      0.0000000
```

The levels, in eV, are:

```
on the mesh  k = 0.0000 0.0000 0.0000  highest filled 1.2914  lowest empty 2.6537
at an edge   k = 0.0000 0.0000 0.0000  highest filled 1.2914  lowest empty 2.6537
```

The gap is 2.6537 − 1.2914 = 1.3623 eV.

### Under pressure

At each pressure the cell and the atoms relax to the least enthalpy, E + PV. The cell keeps its atoms and whatever symmetry it has, so a transition that needs a larger or less symmetric one would not show. Space groups are those found within 0.01 Å.

At a target of -0.75 GPa the points were:

```
point 1
DAV:  13    -0.215674187628E+03   -0.37398E-08   -0.50072E-07  1408   0.171E-02
   1 F= -.21567419E+03 E0= -.21567419E+03  d E =-.665790E-16
  in kB      -9.64929    -6.87959    -5.33967     0.00000     0.00000     0.00000
  largest force 14.1 meV/Å
point 2
DAV:  14    -0.215676284806E+03    0.33036E-07   -0.59886E-07  1360   0.145E-02
   1 F= -.21567628E+03 E0= -.21567628E+03  d E =-.176803E-27
  in kB      -9.52028    -7.43816    -6.20102    -0.00000     0.00000     0.00000
  largest force 15.4 meV/Å
point 3
DAV:  20    -0.215674728325E+03    0.52037E-06   -0.20536E-07  1228   0.743E-03
   1 F= -.21567473E+03 E0= -.21567473E+03  d E =-.129474E-21
  in kB      -9.70816    -7.36474    -6.12110     0.00000     0.00000     0.00000
  largest force 6.7 meV/Å
point 4
DAV:   9    -0.215672426768E+03    0.85184E-06   -0.92371E-07  1360   0.231E-02
   1 F= -.21567243E+03 E0= -.21567243E+03  d E =-.591239E-21
  in kB      -9.79258    -7.43396    -5.97904    -0.00000     0.00000     0.00000
  largest force 12.6 meV/Å
point 5
DAV:   7    -0.215673437581E+03    0.13816E-06   -0.87325E-07  1424   0.220E-02
   1 F= -.21567344E+03 E0= -.21567344E+03  d E =-.608166E-20
  in kB      -9.77665    -7.46313    -6.08009     0.00000     0.00000     0.00000
  largest force 4.1 meV/Å
```

The last point's cell, positions and forces are:

```
  volume of cell :      612.25
      direct lattice vectors                 reciprocal lattice vectors
     5.999540074  0.000000000  0.000000000     0.166679443  0.000000000  0.000000000
     0.000000000  6.365933975  0.000000000     0.000000000  0.157086141  0.000000000
     0.000000000  0.000000000 16.030552168     0.000000000  0.000000000  0.062380883

 POSITION                                       TOTAL-FORCE (eV/Angst)
 -----------------------------------------------------------------------------------
      1.46511      1.59148     10.90537         0.003816     -0.000000      0.001376
      1.53466      4.77445      2.89010        -0.003816     -0.000000      0.001376
      4.53443      4.77445      5.12518        -0.003816     -0.000000     -0.001376
      4.46488      1.59148     13.14045         0.003816     -0.000000     -0.001376
      0.09595      3.00078     12.10000        -0.000822      0.000668      0.000506
      3.09572      3.00078     11.94583        -0.000822      0.000668     -0.000506
      5.90359      3.36515      3.93055         0.000822     -0.000668     -0.000506
      2.90382      3.36515      4.08472         0.000822     -0.000668      0.000506
      1.10836      6.31077      1.25713        -0.002059      0.000009      0.000883
      4.10813      3.23813      6.75815        -0.002059     -0.000009     -0.000883
      4.89118      0.05516     14.77343         0.002059     -0.000009     -0.000883
      1.89141      3.12780      9.27240         0.002059      0.000009      0.000883
      1.89141      0.05516      9.27240         0.002059     -0.000009      0.000883
      2.47092      1.59148     14.56217        -0.000606     -0.000000     -0.000083
      0.52885      4.77445      6.54689         0.000606     -0.000000     -0.000083
      1.10836      3.23813      1.25713        -0.002059     -0.000009      0.000883
      4.10813      6.31077      6.75815        -0.002059      0.000009     -0.000883
      3.52862      4.77445      1.46838         0.000606     -0.000000      0.000083
      5.47069      1.59148      9.48366        -0.000606     -0.000000      0.000083
      4.89118      3.12780     14.77343         0.002059      0.000009     -0.000883
      0.09595      0.18219     12.10000        -0.000822     -0.000668      0.000506
      3.09572      0.18219     11.94583        -0.000822     -0.000668     -0.000506
      5.90359      6.18375      3.93055         0.000822      0.000668     -0.000506
      2.90382      6.18375      4.08472         0.000822      0.000668      0.000506
      1.30059      1.59148      6.42280        -0.002559      0.000000     -0.002110
      4.30036      1.59148      1.59248        -0.002559      0.000000      0.002110
      4.69895      4.77445      9.60775         0.002559      0.000000      0.002110
      1.69918      4.77445     14.43807         0.002559      0.000000     -0.002110
 -----------------------------------------------------------------------------------
    total drift:                               -0.000000      0.000000     -0.000000
```

The levels, in eV, are:

```
on the mesh  k = 0.0000 0.0000 0.0000  highest filled 1.1554  lowest empty 2.4172
at an edge   k = 0.0000 0.0000 0.0000  highest filled 1.1555  lowest empty 2.4171
```

The gap is 2.4171 − 1.1555 = 1.2616 eV.

At a target of 0.75 GPa the points were:

```
point 1
DAV:  14    -0.215695839612E+03    0.79513E-06   -0.38345E-07  1408   0.124E-02
   1 F= -.21569584E+03 E0= -.21569584E+03  d E =-.538665E-24
  in kB       4.92859     7.25504     8.38899     0.00000     0.00000     0.00000
  largest force 14.4 meV/Å
point 2
DAV:   7    -0.215693650563E+03   -0.55144E-07   -0.10081E-05  2384   0.269E-02
   1 F= -.21569365E+03 E0= -.21569365E+03  d E =-.231819E-18
  in kB       5.30203     7.51884     8.85866     0.00000     0.00000     0.00000
  largest force 11.7 meV/Å
point 3
DAV:   9    -0.215694377359E+03   -0.36402E-07   -0.56464E-07  1336   0.202E-02
   1 F= -.21569438E+03 E0= -.21569438E+03  d E =-.149083E-13
  in kB       5.18404     7.48263     8.82818    -0.00000     0.00000     0.00000
  largest force 4.1 meV/Å
```

The last point's cell, positions and forces are:

```
  volume of cell :      579.48
      direct lattice vectors                 reciprocal lattice vectors
     5.854084678  0.000000000  0.000000000     0.170820898  0.000000000  0.000000000
     0.000000000  6.273643663  0.000000000     0.000000000  0.159397003  0.000000000
     0.000000000  0.000000000 15.778272274     0.000000000  0.000000000  0.063378295

 POSITION                                       TOTAL-FORCE (eV/Angst)
 -----------------------------------------------------------------------------------
      1.42100      1.56841     10.73388        -0.002200     -0.000000     -0.001690
      1.50604      4.70523      2.84474         0.002200     -0.000000     -0.001690
      4.43308      4.70523      5.04440         0.002200     -0.000000      0.001690
      4.34804      1.56841     12.93353        -0.002200     -0.000000      0.001690
      0.08319      2.97699     11.92797        -0.001872      0.003544      0.000782
      3.01023      2.97699     11.73944        -0.001872      0.003544     -0.000782
      5.77090      3.29666      3.85030         0.001872     -0.003544     -0.000782
      2.84386      3.29666      4.03883         0.001872     -0.003544      0.000782
      1.12532      6.23534      1.21465         0.001687      0.001406     -0.002072
      4.05236      3.17513      6.67449         0.001687     -0.001406      0.002072
      4.72877      0.03831     14.56363        -0.001687     -0.001406      0.002072
      1.80173      3.09852      9.10378        -0.001687      0.001406     -0.002072
      1.80173      0.03831      9.10378        -0.001687     -0.001406     -0.002072
      2.34953      1.56841     14.28413         0.001898     -0.000000      0.000891
      0.57751      4.70523      6.39500        -0.001898     -0.000000      0.000891
      1.12532      3.17513      1.21465         0.001687     -0.001406     -0.002072
      4.05236      6.23534      6.67449         0.001687      0.001406      0.002072
      3.50456      4.70523      1.49414        -0.001898     -0.000000     -0.000891
      5.27657      1.56841      9.38328         0.001898     -0.000000     -0.000891
      4.72877      3.09852     14.56363        -0.001687      0.001406      0.002072
      0.08319      0.15983     11.92797        -0.001872     -0.003544      0.000782
      3.01023      0.15983     11.73944        -0.001872     -0.003544     -0.000782
      5.77090      6.11381      3.85030         0.001872      0.003544     -0.000782
      2.84386      6.11381      4.03883         0.001872      0.003544      0.000782
      1.26004      1.56841      6.32040         0.001923     -0.000000     -0.000727
      4.18708      1.56841      1.56873         0.001923     -0.000000      0.000727
      4.59405      4.70523      9.45787        -0.001923     -0.000000      0.000727
      1.66701      4.70523     14.20954        -0.001923     -0.000000     -0.000727
 -----------------------------------------------------------------------------------
    total drift:                                0.000000      0.000000      0.000000
```

The levels, in eV, are:

```
on the mesh  k = 0.0000 0.0000 0.0000  highest filled 1.4104  lowest empty 2.8613
at an edge   k = 0.0000 0.0000 0.0000  highest filled 1.4105  lowest empty 2.8613
```

The gap is 2.8613 − 1.4105 = 1.4508 eV.

At a target of 2.00 GPa the points were:

```
point 1
DAV:  15    -0.215530128599E+03    0.19532E-06   -0.36050E-07  1408   0.130E-02
   1 F= -.21553013E+03 E0= -.21553013E+03  d E =-.304833E-20
  in kB      17.05096    19.07950    20.03930    -0.00000     0.00000     0.00000
  largest force 24.0 meV/Å
point 2
DAV:  10    -0.215515065980E+03    0.10063E-06   -0.66003E-07  1408   0.153E-02
   1 F= -.21551507E+03 E0= -.21551507E+03  d E =-.209852E-13
  in kB      17.57807    19.94774    21.49985     0.00000     0.00000     0.00000
  largest force 17.3 meV/Å
point 3
DAV:   8    -0.215512451483E+03   -0.12239E-05   -0.41776E-06  2104   0.193E-02
   1 F= -.21551245E+03 E0= -.21551245E+03  d E =-.582985E-13
  in kB      17.78845    20.28597    21.64905     0.00000     0.00000     0.00000
  largest force 31.8 meV/Å
point 4
DAV:  11    -0.215515717572E+03   -0.44255E-06   -0.12496E-06  1424   0.206E-02
   1 F= -.21551572E+03 E0= -.21551572E+03  d E =-.334350E-12
  in kB      17.97975    20.22164    21.57054     0.00000     0.00000     0.00000
  largest force 37.6 meV/Å
point 5
DAV:  12    -0.215519634991E+03    0.13374E-05   -0.96896E-07  1312   0.152E-02
   1 F= -.21551963E+03 E0= -.21551963E+03  d E =-.245979E-11
  in kB      17.53496    19.75717    21.06733     0.00000     0.00000     0.00000
  largest force 14.8 meV/Å
point 6
DAV:   7    -0.215516616883E+03   -0.34133E-06   -0.61570E-06  2136   0.244E-02
   1 F= -.21551662E+03 E0= -.21551662E+03  d E =-.202024E-11
  in kB      17.68721    19.97818    21.33779     0.00000     0.00000     0.00000
  largest force 21.6 meV/Å
point 7
DAV:  18    -0.215344374882E+03   -0.11204E-06   -0.57939E-07  1312   0.191E-02
   1 F= -.21534437E+03 E0= -.21534437E+03  d E =-.788246E-16
  in kB      20.37345    24.22650    24.45794    -0.00000     0.00000     0.00000
  largest force 97.1 meV/Å
point 8
DAV:  17    -0.215511816847E+03    0.49812E-06   -0.56526E-07  1312   0.165E-02
   1 F= -.21551182E+03 E0= -.21551182E+03  d E =-.213539E-11
  in kB      17.69309    19.92743    21.55647    -0.00000     0.00000     0.00000
  largest force 10.1 meV/Å
point 9
DAV:   9    -0.215513215718E+03    0.65650E-06   -0.82706E-07  1312   0.197E-02
   1 F= -.21551322E+03 E0= -.21551322E+03  d E =-.327025E-11
  in kB      17.69266    20.01852    21.44116     0.00000     0.00000     0.00000
  largest force 11.1 meV/Å
```

The last point's cell, positions and forces are:

```
  volume of cell :      557.47
      direct lattice vectors                 reciprocal lattice vectors
     5.751833158  0.000000000  0.000000000     0.173857616  0.000000000  0.000000000
     0.000000000  6.211904245  0.000000000     0.000000000  0.160981232  0.000000000
     0.000000000  0.000000000 15.602273715     0.000000000  0.000000000  0.064093222

 POSITION                                       TOTAL-FORCE (eV/Angst)
 -----------------------------------------------------------------------------------
      1.39941      1.55298     10.61196         0.011024      0.000000      0.000703
      1.47650      4.65893      2.81082        -0.011024      0.000000      0.000703
      4.35242      4.65893      4.99031        -0.011024     -0.000000     -0.000703
      4.27533      1.55298     12.79145         0.011024     -0.000000     -0.000703
      0.08880      2.96311     11.81124        -0.000147     -0.000164     -0.000359
      2.96472      2.96311     11.59217        -0.000147     -0.000164      0.000359
      5.66303      3.24879      3.79104         0.000147      0.000164      0.000359
      2.78712      3.24879      4.01010         0.000147      0.000164     -0.000359
      1.13172      6.18498      1.18195        -0.004038      0.000845     -0.000151
      4.00764      3.13287      6.61919        -0.004038     -0.000845      0.000151
      4.62011      0.02692     14.42033         0.004038     -0.000845      0.000151
      1.74419      3.07903      8.98308         0.004038      0.000845     -0.000151
      1.74419      0.02692      8.98308         0.004038     -0.000845     -0.000151
      2.26481      1.55298     14.08574        -0.000854     -0.000000      0.000347
      0.61110      4.65893      6.28460         0.000854     -0.000000      0.000347
      1.13172      3.13287      1.18195        -0.004038     -0.000845     -0.000151
      4.00764      6.18498      6.61919        -0.004038      0.000845      0.000151
      3.48702      4.65893      1.51654         0.000854      0.000000     -0.000347
      5.14073      1.55298      9.31767        -0.000854     -0.000000     -0.000347
      4.62011      3.07903     14.42033         0.004038      0.000845      0.000151
      0.08880      0.14284     11.81124        -0.000147      0.000164     -0.000359
      2.96472      0.14284     11.59217        -0.000147      0.000164      0.000359
      5.66303      6.06906      3.79104         0.000147     -0.000164      0.000359
      2.78712      6.06906      4.01010         0.000147     -0.000164     -0.000359
      1.22963      1.55298      6.24916        -0.006801      0.000000      0.001311
      4.10555      1.55298      1.55197        -0.006801     -0.000000     -0.001311
      4.52220      4.65893      9.35311         0.006801     -0.000000     -0.001311
      1.64628      4.65893     14.05030         0.006801      0.000000      0.001311
 -----------------------------------------------------------------------------------
    total drift:                                0.000000     -0.000000      0.000000
```

The levels, in eV, are:

```
on the mesh  k = 0.0000 0.0000 0.0000  highest filled 1.6009  lowest empty 3.1939
at an edge   k = 0.0000 0.0000 0.0000  highest filled 1.6010  lowest empty 3.1940
```

The gap is 3.1939 − 1.6010 = 1.5929 eV.

At a target of 3.00 GPa the points were:

```
point 1
DAV:  14    -0.215327197505E+03   -0.36165E-07   -0.34166E-07  1408   0.113E-02
   1 F= -.21532720E+03 E0= -.21532720E+03  d E =-.640231E-23
  in kB      26.52111    28.58459    29.51635     0.00000     0.00000     0.00000
  largest force 20.3 meV/Å
point 2
DAV:  11    -0.215297313214E+03    0.65770E-06   -0.40016E-07  1360   0.125E-02
   1 F= -.21529731E+03 E0= -.21529731E+03  d E =-.297197E-18
  in kB      27.63143    29.98628    31.34708    -0.00000     0.00000     0.00000
  largest force 5.1 meV/Å
```

The last point's cell, positions and forces are:

```
  volume of cell :      543.41
      direct lattice vectors                 reciprocal lattice vectors
     5.688881755  0.000000000  0.000000000     0.175781470  0.000000000  0.000000000
     0.000000000  6.172009755  0.000000000     0.000000000  0.162021779  0.000000000
     0.000000000  0.000000000 15.476571111     0.000000000  0.000000000  0.064613795

 POSITION                                       TOTAL-FORCE (eV/Angst)
 -----------------------------------------------------------------------------------
      1.38619      1.54300     10.52485        -0.000008      0.000000      0.000227
      1.45825      4.62901      2.78657         0.000008      0.000000      0.000227
      4.30269      4.62901      4.95172         0.000008      0.000000     -0.000227
      4.23063      1.54300     12.69000        -0.000008      0.000000     -0.000227
      0.08415      2.95140     11.71491        -0.000927      0.003082     -0.003899
      2.92859      2.95140     11.49995        -0.000927      0.003082      0.003899
      5.60474      3.22061      3.76166         0.000927     -0.003082      0.003899
      2.76030      3.22061      3.97662         0.000927     -0.003082     -0.003899
      1.12244      6.15170      1.16953        -0.000355     -0.001165      0.001200
      3.96688      3.10631      6.56875        -0.000355      0.001165     -0.001200
      4.56644      0.02031     14.30704         0.000355      0.001165     -0.001200
      1.72200      3.06570      8.90782         0.000355     -0.001165      0.001200
      1.72200      0.02031      8.90782         0.000355      0.001165      0.001200
      2.22519      1.54300     13.97227         0.000947      0.000000      0.000009
      0.61925      4.62901      6.23399        -0.000947      0.000000      0.000009
      1.12244      3.10631      1.16953        -0.000355      0.001165      0.001200
      3.96688      6.15170      6.56875        -0.000355     -0.001165     -0.001200
      3.46369      4.62901      1.50430        -0.000947      0.000000     -0.000009
      5.06963      1.54300      9.24258         0.000947      0.000000     -0.000009
      4.56644      3.06570     14.30704         0.000355     -0.001165     -0.001200
      0.08415      0.13460     11.71491        -0.000927     -0.003082     -0.003899
      2.92859      0.13460     11.49995        -0.000927     -0.003082      0.003899
      5.60474      6.03741      3.76166         0.000927      0.003082      0.003899
      2.76030      6.03741      3.97662         0.000927      0.003082     -0.003899
      1.21169      1.54300      6.20044        -0.001621      0.000000      0.001098
      4.05613      1.54300      1.53785        -0.001621      0.000000     -0.001098
      4.47719      4.62901      9.27614         0.001621      0.000000     -0.001098
      1.63275      4.62901     13.93872         0.001621      0.000000      0.001098
 -----------------------------------------------------------------------------------
    total drift:                               -0.000000     -0.000000      0.000000
```

The levels, in eV, are:

```
on the mesh  k = 0.0000 0.0000 0.0000  highest filled 1.7302  lowest empty 3.4212
at an edge   k = 0.0000 0.0000 0.0000  highest filled 1.7302  lowest empty 3.4211
```

The gap is 3.4211 − 1.7302 = 1.6909 eV.

At a target of 5.00 GPa the points were:

```
point 1
DAV:  12    -0.214775726077E+03    0.87508E-07   -0.86241E-07  1408   0.202E-02
   1 F= -.21477573E+03 E0= -.21477573E+03  d E =-.591450E-13
  in kB      45.24415    47.88629    48.30917     0.00000     0.00000     0.00000
  largest force 22.9 meV/Å
point 2
DAV:  11    -0.214694466600E+03    0.90071E-06   -0.82370E-07  1360   0.233E-02
   1 F= -.21469447E+03 E0= -.21469447E+03  d E =-.802243E-30
  in kB      47.71414    49.94538    51.26186     0.00000     0.00000     0.00000
  largest force 9.5 meV/Å
point 3
DAV:   8    -0.214682918043E+03   -0.36305E-06   -0.30765E-06  1880   0.230E-02
   1 F= -.21468292E+03 E0= -.21468292E+03  d E =-.612600E-20
  in kB      48.26929    50.85192    52.13521    -0.00000     0.00000     0.00000
  largest force 24.8 meV/Å
point 4
DAV:  21    -0.214543175712E+03    0.62526E-06   -0.44172E-07  1312   0.106E-02
   1 F= -.21454318E+03 E0= -.21454318E+03  d E =-.449259E-19
  in kB      50.20714    52.62520    54.71750    -0.00000     0.00000     0.00000
  largest force 67.9 meV/Å
point 5
DAV:  18    -0.214692007441E+03    0.86880E-06   -0.53367E-07  1312   0.139E-02
   1 F= -.21469201E+03 E0= -.21469201E+03  d E =-.119064E-14
  in kB      47.71014    50.01337    51.59693     0.00000     0.00000     0.00000
  largest force 11.4 meV/Å
point 6
DAV:  15    -0.214696560543E+03   -0.36580E-06   -0.10610E-06  1312   0.189E-02
   1 F= -.21469656E+03 E0= -.21469656E+03  d E =-.323602E-14
  in kB      47.58483    50.09617    51.39557     0.00000     0.00000     0.00000
  largest force 12.3 meV/Å
point 7
DAV:  11    -0.214688170694E+03    0.75157E-06   -0.24606E-06  1704   0.297E-02
   1 F= -.21468817E+03 E0= -.21468817E+03  d E =-.382426E-13
  in kB      48.10211    50.54619    51.66913    -0.00000     0.00000     0.00000
  largest force 15.9 meV/Å
point 8
DAV:  11    -0.214699131426E+03    0.87644E-06   -0.37880E-06  1784   0.166E-02
   1 F= -.21469913E+03 E0= -.21469913E+03  d E =-.194296E-13
  in kB      47.58187    49.85633    51.05501     0.00000     0.00000     0.00000
  largest force 5.2 meV/Å
point 9
DAV:   7    -0.214695827398E+03   -0.67028E-06   -0.33073E-06  2024   0.271E-02
   1 F= -.21469583E+03 E0= -.21469583E+03  d E =-.115090E-13
  in kB      47.53853    50.03746    51.31013     0.00000     0.00000     0.00000
  largest force 15.8 meV/Å
point 10
DAV:  13    -0.214583402935E+03    0.30716E-06   -0.11590E-05  2280   0.346E-02
   1 F= -.21458340E+03 E0= -.21458340E+03  d E =-.120075E-19
  in kB      49.96094    52.84237    54.84476    -0.00000     0.00000     0.00000
  largest force 66.8 meV/Å
point 11
DAV:  17    -0.214692214992E+03   -0.23854E-06   -0.63197E-07  1312   0.171E-02
   1 F= -.21469221E+03 E0= -.21469221E+03  d E =-.440586E-14
  in kB      47.49933    49.96231    51.46566     0.00000     0.00000     0.00000
  largest force 8.3 meV/Å
```

The last point's cell, positions and forces are:

```
  volume of cell :      518.73
      direct lattice vectors                 reciprocal lattice vectors
     5.573366278  0.000000000  0.000000000     0.179424777  0.000000000  0.000000000
     0.000000000  6.105602743  0.000000000     0.000000000  0.163783994  0.000000000
     0.000000000  0.000000000 15.244010805     0.000000000  0.000000000  0.065599534

 POSITION                                       TOTAL-FORCE (eV/Angst)
 -----------------------------------------------------------------------------------
      1.37743      1.52640     10.36416         0.000574     -0.000000      0.000933
      1.40926      4.57920      2.74216        -0.000574     -0.000000      0.000933
      4.19594      4.57920      4.87985        -0.000574     -0.000000     -0.000933
      4.16411      1.52640     12.50185         0.000574      0.000000     -0.000933
      0.09782      2.93758     11.54158        -0.000090     -0.002394      0.007037
      2.88450      2.93758     11.32444        -0.000090     -0.002394     -0.007037
      5.47555      3.16802      3.70243         0.000090      0.002394     -0.007037
      2.68886      3.16802      3.91958         0.000090      0.002394      0.007037
      1.10611      6.09479      1.13656         0.006151     -0.002869      0.003564
      3.89279      3.06361      6.48545         0.006151      0.002869     -0.003564
      4.46726      0.01081     14.10745        -0.006151      0.002869     -0.003564
      1.68058      3.04199      8.75856        -0.006151     -0.002869      0.003564
      1.68058      0.01081      8.75856        -0.006151      0.002869      0.003564
      2.14953      1.52640     13.73758        -0.007806      0.000000      0.002944
      0.63716      4.57920      6.11558         0.007806      0.000000      0.002944
      1.10611      3.06361      1.13656         0.006151      0.002869      0.003564
      3.89279      6.09479      6.48545         0.006151     -0.002869     -0.003564
      3.42384      4.57920      1.50643         0.007806      0.000000     -0.002944
      4.93621      1.52640      9.12843        -0.007806      0.000000     -0.002944
      4.46726      3.04199     14.10745        -0.006151     -0.002869     -0.003564
      0.09782      0.11522     11.54158        -0.000090      0.002394      0.007037
      2.88450      0.11522     11.32444        -0.000090      0.002394     -0.007037
      5.47555      5.99039      3.70243         0.000090     -0.002394     -0.007037
      2.68886      5.99039      3.91958         0.000090     -0.002394      0.007037
      1.17215      1.52640      6.10957         0.002280      0.000000      0.001995
      3.95883      1.52640      1.51243         0.002280     -0.000000     -0.001995
      4.40122      4.57920      9.13444        -0.002280     -0.000000     -0.001995
      1.61453      4.57920     13.73158        -0.002280     -0.000000      0.001995
 -----------------------------------------------------------------------------------
    total drift:                                0.000000      0.000000     -0.000000
```

The levels, in eV, are:

```
on the mesh  k = 0.0000 0.0000 0.0000  highest filled 1.9792  lowest empty 3.8551
at an edge   k = 0.0000 0.0000 0.0000  highest filled 1.9793  lowest empty 3.8551
```

The gap is 3.8551 − 1.9793 = 1.8758 eV.

Together, the points are:

| pressure (GPa) | volume (Å³/atom) | energy (meV/atom) | a, b, c (Å) | space group | gap (eV) | Na–O (Å) | Na–Sb (Å) |
| --- | --- | --- | --- | --- | --- | --- | --- |
| -0.749 | 21.866 | 1.77 | 5.9995, 6.3659, 16.0306 | Pnma | 1.262 | 2.3427 | 3.3094 |
| 0.000 | 21.221 | 0.00 | 5.9215, 6.3135, 15.8937 | Pnma | 1.362 | 2.3279 | 3.2762 |
| 0.746 | 20.696 | 1.02 | 5.8541, 6.2736, 15.7783 | Pnma | 1.451 | 2.3154 | 3.2491 |
| 2.002 | 19.910 | 7.49 | 5.7518, 6.2119, 15.6023 | Pnma | 1.593 | 2.2988 | 3.2067 |
| 2.996 | 19.408 | 15.20 | 5.6889, 6.1720, 15.4766 | Pnma | 1.691 | 2.2854 | 3.1796 |
| 4.996 | 18.526 | 36.81 | 5.5734, 6.1056, 15.2440 | Pnma | 1.876 | 2.2648 | 3.1296 |

By 5.00 GPa the crystal's lengths have changed by -4.43% on average, and its mean bond lengths by -2.71% for Na–O and -4.47% for Na–Sb. The columns of bonds follow the same pairs of atoms at every pressure, those that at rest are within 1.2 times an atom's nearest distance and under 1 Å longer than the sum of the covalent radii, or else under 1.1 times that sum, counting only a cation's distances to anions.

The Birch–Murnaghan equation of third order is P = (3K/2)(x⁷ − x⁵)[1 + (3/4)(K′ − 4)(x² − 1)], with x = (V₀/V)^(1/3). With V₀ held at 21.221 Å³/atom, a fit to 6 points gives K = 27.5 ± 0.3 GPa and K′ = 4.30 ± 0.20, where the error bars are the standard errors of the fit. It returns the pressures -0.772 0.000 0.727 2.011 2.976 5.003 GPa, and misses none by more than 0.023. The same equation fitted to the energies, with V₀ free, gives V₀ = 21.189 Å³/atom, K = 28.0 GPa and K′ = 4.20. A single crystal under pressure has the same stress everywhere, so K should equal Reuss's bound from the elastic tensor, which is 28.1 GPa.

The parabola through the three points nearest to zero pressure gives the gap a slope of +126.5 ± 2.0 meV/GPa. Against the logarithm of the volume the slope, which is the gap's deformation potential, is -3.45 ± 0.01 eV. The error bar is the largest change as further points join the fit.

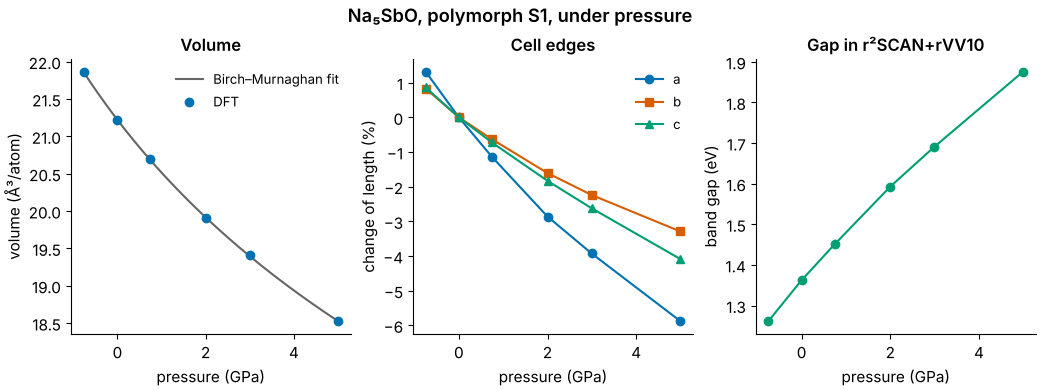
The volume of polymorph S1 against pressure (left), and the change in its cell's edges (middle) and its gap in DFT (right). That is the conventional Pnma cell of these runs, whose a, b and c at rest are 5.92, 6.31 and 15.89 Å. At 5.00 GPa the volume is 12.7% smaller than at rest.

### As a strained film

The (0 0 1) planes are the lattice's most widely spaced, with the normal (0.00, 0.00, 1.00), and are the one orientation tried for a film. That plane is stretched or squeezed equally in all directions, as a substrate would hold it, with a positive misfit for a stretch, while the atoms, the thickness and the tilt of the cell's third axis relax. The cell is bulk crystal, with no surface or interface.

At a misfit of -3.0% the points were:

```
point 1
DAV:  15    -0.215530418206E+03    0.13021E-05   -0.47221E-07  1408   0.123E-02
   1 F= -.21553042E+03 E0= -.21553042E+03  d E =-.678736E-27
  in kB      15.23582    23.93534    -0.43871     0.00000     0.00000     0.00000
  largest force 23.5 meV/Å
point 2
DAV:  13    -0.215528179660E+03   -0.82529E-06   -0.84100E-07  1336   0.210E-02
   1 F= -.21552818E+03 E0= -.21552818E+03  d E =-.967055E-19
  in kB      16.24688    24.73497     1.21499    -0.00000     0.00000     0.00000
  largest force 21.4 meV/Å
point 3
DAV:  13    -0.215529234383E+03    0.10092E-05   -0.71521E-07  1312   0.208E-02
   1 F= -.21552923E+03 E0= -.21552923E+03  d E =-.292572E-13
  in kB      16.20513    24.90033     2.03263    -0.00000     0.00000     0.00000
  largest force 13.7 meV/Å
point 4
DAV:  11    -0.215530814603E+03    0.10051E-05   -0.85887E-07  1312   0.227E-02
   1 F= -.21553081E+03 E0= -.21553081E+03  d E =-.569742E-11
  in kB      16.35366    24.74819     1.55185     0.00000     0.00000     0.00000
  largest force 10.3 meV/Å
point 5
DAV:  13    -0.215531203094E+03    0.59234E-06   -0.47643E-07  1288   0.126E-02
   1 F= -.21553120E+03 E0= -.21553120E+03  d E =-.145789E-29
  in kB      16.02874    24.60031     1.14466     0.00000     0.00000     0.00000
  largest force 7.8 meV/Å
```

The last point's cell, positions and forces are:

```
  volume of cell :      567.87
      direct lattice vectors                 reciprocal lattice vectors
     5.743842400  0.000000000  0.000000000     0.174099484  0.000000000  0.000000000
     0.000000000  6.124056200  0.000000000     0.000000000  0.163290468  0.000000000
     0.000000000  0.000000000 16.143970320     0.000000000  0.000000000  0.061942631

 POSITION                                       TOTAL-FORCE (eV/Angst)
 -----------------------------------------------------------------------------------
      1.36981      1.53101     10.97376         0.000620      0.000000      0.000761
      1.50211      4.59304      2.90178        -0.000620      0.000000      0.000761
      4.37403      4.59304      5.17021        -0.000620      0.000000     -0.000761
      4.24174      1.53101     13.24219         0.000620      0.000000     -0.000761
      0.05489      2.92298     12.20904         0.005703      0.000784     -0.001709
      2.92681      2.92298     12.00691         0.005703      0.000784      0.001709
      5.68895      3.20107      3.93493        -0.005703     -0.000784      0.001709
      2.81703      3.20107      4.13706        -0.005703     -0.000784     -0.001709
      1.12836      6.09538      1.24290        -0.000565      0.000352     -0.000058
      4.00029      3.09070      6.82909        -0.000565     -0.000352      0.000058
      4.61548      0.02867     14.90107         0.000565     -0.000352      0.000058
      1.74356      3.03335      9.31488         0.000565      0.000352     -0.000058
      1.74356      0.02867      9.31488         0.000565     -0.000352     -0.000058
      2.24537      1.53101     14.57544         0.004164      0.000000      0.001546
      0.62656      4.59304      6.50346        -0.004164      0.000000      0.001546
      1.12836      3.09070      1.24290        -0.000565     -0.000352     -0.000058
      4.00029      6.09538      6.82909        -0.000565      0.000352      0.000058
      3.49848      4.59304      1.56853        -0.004164      0.000000     -0.001546
      5.11729      1.53101      9.64051         0.004164      0.000000     -0.001546
      4.61548      3.03335     14.90107         0.000565      0.000352      0.000058
      0.05489      0.13904     12.20904         0.005703     -0.000784     -0.001709
      2.92681      0.13904     12.00691         0.005703     -0.000784      0.001709
      5.68895      5.98501      3.93493        -0.005703      0.000784      0.001709
      2.81703      5.98501      4.13706        -0.005703      0.000784     -0.001709
      1.24813      1.53101      6.47256         0.007784      0.000000      0.000149
      4.12006      1.53101      1.59942         0.007784      0.000000     -0.000149
      4.49571      4.59304      9.67141        -0.007784      0.000000     -0.000149
      1.62379      4.59304     14.54455        -0.007784      0.000000      0.000149
 -----------------------------------------------------------------------------------
    total drift:                               -0.000000     -0.000000      0.000000
```

The levels, in eV, are:

```
on the mesh  k = 0.0000 0.0000 0.0000  highest filled 1.4932  lowest empty 3.0407
at an edge   k = 0.0000 0.0000 0.0000  highest filled 1.4932  lowest empty 3.0407
```

The gap is 3.0407 − 1.4932 = 1.5475 eV.

At a misfit of -1.5% the points were:

```
point 1
DAV:  14    -0.215683794012E+03    0.18598E-06   -0.32990E-07  1408   0.119E-02
   1 F= -.21568379E+03 E0= -.21568379E+03  d E =-.247814E-22
  in kB       5.75123    11.28690     0.48974     0.00000     0.00000     0.00000
  largest force 16.7 meV/Å
point 2
DAV:  10    -0.215684224742E+03   -0.43956E-06   -0.86327E-07  1408   0.172E-02
   1 F= -.21568422E+03 E0= -.21568422E+03  d E =-.698613E-14
  in kB       5.63494    11.46515     1.29233    -0.00000     0.00000     0.00000
  largest force 14.9 meV/Å
point 3
DAV:   9    -0.215684500443E+03   -0.12587E-05   -0.93650E-07  1360   0.227E-02
   1 F= -.21568450E+03 E0= -.21568450E+03  d E =-.143916E-13
  in kB       5.96685    11.57205     1.53029    -0.00000     0.00000     0.00000
  largest force 6.0 meV/Å
```

The last point's cell, positions and forces are:

```
  volume of cell :      580.95
      direct lattice vectors                 reciprocal lattice vectors
     5.832664700  0.000000000  0.000000000     0.171448223  0.000000000  0.000000000
     0.000000000  6.218758100  0.000000000     0.000000000  0.160803811  0.000000000
     0.000000000  0.000000000 16.016559476     0.000000000  0.000000000  0.062435381

 POSITION                                       TOTAL-FORCE (eV/Angst)
 -----------------------------------------------------------------------------------
      1.40091      1.55469     10.89227        -0.005777     -0.000000      0.001536
      1.51542      4.66407      2.88399         0.005777      0.000000      0.001536
      4.43176      4.66407      5.12429         0.005777     -0.000000     -0.001536
      4.31724      1.55469     13.13257        -0.005777      0.000000     -0.001536
      0.06935      2.95700     12.11188         0.000693      0.001901      0.004885
      2.98568      2.95700     11.91296         0.000693      0.001901     -0.004885
      5.76332      3.26175      3.90468        -0.000693     -0.001901     -0.004885
      2.84699      3.26175      4.10360        -0.000693     -0.001901      0.004885
      1.13364      6.18119      1.23322         0.003185     -0.000470     -0.002421
      4.04998      3.14695      6.77506         0.003185      0.000470      0.002421
      4.69902      0.03757     14.78334        -0.003185      0.000470      0.002421
      1.78269      3.07181      9.24150        -0.003185     -0.000470     -0.002421
      1.78269      0.03757      9.24150        -0.003185      0.000470     -0.002421
      2.31419      1.55469     14.47767         0.000598     -0.000000      0.000343
      0.60214      4.66407      6.46939        -0.000598     -0.000000      0.000343
      1.13364      3.14695      1.23322         0.003185      0.000470     -0.002421
      4.04998      6.18119      6.77506         0.003185     -0.000470      0.002421
      3.51847      4.66407      1.53889        -0.000598      0.000000     -0.000343
      5.23052      1.55469      9.54717         0.000598     -0.000000     -0.000343
      4.69902      3.07181     14.78334        -0.003185     -0.000470      0.002421
      0.06935      0.15238     12.11188         0.000693     -0.001901      0.004885
      2.98568      0.15238     11.91296         0.000693     -0.001901     -0.004885
      5.76332      6.06638      3.90468        -0.000693      0.001901     -0.004885
      2.84699      6.06638      4.10360        -0.000693      0.001901      0.004885
      1.26739      1.55469      6.41808         0.000140      0.000000     -0.000195
      4.18372      1.55469      1.59020         0.000140     -0.000000      0.000195
      4.56528      4.66407      9.59848        -0.000140      0.000000      0.000195
      1.64895      4.66407     14.42636        -0.000140      0.000000     -0.000195
 -----------------------------------------------------------------------------------
    total drift:                                0.000000     -0.000000      0.000000
```

The levels, in eV, are:

```
on the mesh  k = 0.0000 0.0000 0.0000  highest filled 1.3767  lowest empty 2.8469
at an edge   k = 0.0000 0.0000 0.0000  highest filled 1.3767  lowest empty 2.8469
```

The gap is 2.8469 − 1.3767 = 1.4702 eV.

At a misfit of +1.5% the points were:

```
point 1
DAV:  13    -0.215656919784E+03    0.66872E-06   -0.39849E-07  1408   0.148E-02
   1 F= -.21565692E+03 E0= -.21565692E+03  d E =-.344875E-29
  in kB      -8.74342    -9.15128     2.67654     0.00000     0.00000     0.00000
  largest force 10.9 meV/Å
point 2
DAV:  11    -0.215658878424E+03   -0.84863E-06   -0.10787E-06  1424   0.220E-02
   1 F= -.21565888E+03 E0= -.21565888E+03  d E =-.275659E-21
  in kB      -9.65906    -9.50206     1.26774     0.00000     0.00000     0.00000
  largest force 14.0 meV/Å
point 3
DAV:  12    -0.215659909969E+03    0.92907E-06   -0.11287E-06  1320   0.227E-02
   1 F= -.21565991E+03 E0= -.21565991E+03  d E =-.910962E-20
  in kB     -10.00558    -9.54625     0.82750     0.00000     0.00000     0.00000
  largest force 19.2 meV/Å
point 4
DAV:   7    -0.215659918540E+03   -0.17045E-06   -0.83085E-06  2440   0.302E-02
   1 F= -.21565992E+03 E0= -.21565992E+03  d E =-.124882E-17
  in kB      -9.82008    -9.47959     1.33386     0.00000     0.00000     0.00000
  largest force 10.9 meV/Å
point 5
DAV:  11    -0.215653028407E+03   -0.28686E-06   -0.18268E-06  1592   0.237E-02
   1 F= -.21565303E+03 E0= -.21565303E+03  d E =-.319796E-16
  in kB     -10.90839    -9.37205     1.66675    -0.00000     0.00000     0.00000
  largest force 24.8 meV/Å
point 6
DAV:  14    -0.215659506975E+03   -0.18718E-06   -0.73623E-07  1312   0.171E-02
   1 F= -.21565951E+03 E0= -.21565951E+03  d E =-.220738E-18
  in kB     -10.02937    -9.49035     1.40305     0.00000     0.00000     0.00000
  largest force 18.9 meV/Å
point 7
DAV:   7    -0.215659867609E+03    0.14685E-06   -0.25776E-06  1696   0.192E-02
   1 F= -.21565987E+03 E0= -.21565987E+03  d E =-.700126E-19
  in kB     -10.03349    -9.57546     1.28395     0.00000     0.00000     0.00000
  largest force 4.7 meV/Å
```

The last point's cell, positions and forces are:

```
  volume of cell :      607.73
      direct lattice vectors                 reciprocal lattice vectors
     6.010309300  0.000000000  0.000000000     0.166380788  0.000000000  0.000000000
     0.000000000  6.408161900  0.000000000     0.000000000  0.156050989  0.000000000
     0.000000000  0.000000000 15.779089165     0.000000000  0.000000000  0.063375014

 POSITION                                       TOTAL-FORCE (eV/Angst)
 -----------------------------------------------------------------------------------
      1.47054      1.60204     10.73856        -0.004722     -0.000000     -0.000207
      1.53461      4.80612      2.84901         0.004722     -0.000000     -0.000207
      4.53977      4.80612      5.04053         0.004722     -0.000000      0.000207
      4.47570      1.60204     12.93008        -0.004722     -0.000000      0.000207
      0.10229      3.02011     11.92085         0.001559      0.001899      0.000153
      3.10745      3.02011     11.74778         0.001559      0.001899     -0.000153
      5.90802      3.38805      3.85824        -0.001559     -0.001899     -0.000153
      2.90286      3.38805      4.03131        -0.001559     -0.001899      0.000153
      1.12818      6.35373      1.22305         0.000949      0.000287      0.000729
      4.13333      3.25851      6.66649         0.000949     -0.000287     -0.000729
      4.88213      0.05443     14.55604        -0.000949     -0.000287     -0.000729
      1.87698      3.14965      9.11259        -0.000949      0.000287      0.000729
      1.87698      0.05443      9.11259        -0.000949     -0.000287      0.000729
      2.47222      1.60204     14.32029         0.002506     -0.000000      0.003205
      0.53294      4.80612      6.43074        -0.002506      0.000000      0.003205
      1.12818      3.25851      1.22305         0.000949     -0.000287      0.000729
      4.13333      6.35373      6.66649         0.000949      0.000287     -0.000729
      3.53809      4.80612      1.45880        -0.002506      0.000000     -0.003205
      5.47737      1.60204      9.34834         0.002506     -0.000000     -0.003205
      4.88213      3.14965     14.55604        -0.000949      0.000287     -0.000729
      0.10229      0.18397     11.92085         0.001559     -0.001899      0.000153
      3.10745      0.18397     11.74778         0.001559     -0.001899     -0.000153
      5.90802      6.22419      3.85824        -0.001559      0.001899     -0.000153
      2.90286      6.22419      4.03131        -0.001559      0.001899      0.000153
      1.30033      1.60204      6.31531         0.000060      0.000000      0.001437
      4.30548      1.60204      1.57424         0.000060     -0.000000     -0.001437
      4.70998      4.80612      9.46378        -0.000060     -0.000000     -0.001437
      1.70483      4.80612     14.20485        -0.000060     -0.000000      0.001437
 -----------------------------------------------------------------------------------
    total drift:                               -0.000000      0.000000      0.000000
```

The levels, in eV, are:

```
on the mesh  k = 0.0000 0.0000 0.0000  highest filled 1.2113  lowest empty 2.4671
at an edge   k = 0.0000 0.0000 0.0000  highest filled 1.2113  lowest empty 2.4671
```

The gap is 2.4671 − 1.2113 = 1.2558 eV.

At a misfit of +3.0% the points were:

```
point 1
DAV:  14    -0.215501805811E+03    0.98650E-06   -0.47453E-07  1408   0.146E-02
   1 F= -.21550181E+03 E0= -.21550181E+03  d E =-.105875E-13
  in kB     -14.71970   -17.36351     3.74498     0.00000     0.00000     0.00000
  largest force 20.0 meV/Å
point 2
DAV:  13    -0.215506170877E+03    0.66245E-06   -0.33133E-07  1360   0.110E-02
   1 F= -.21550617E+03 E0= -.21550617E+03  d E =-.240132E-29
  in kB     -16.10111   -17.82077     1.44000     0.00000     0.00000     0.00000
  largest force 18.4 meV/Å
point 3
DAV:  12    -0.215508628854E+03    0.13176E-05   -0.64010E-07  1312   0.169E-02
   1 F= -.21550863E+03 E0= -.21550863E+03  d E =-.123155E-28
  in kB     -16.22176   -17.91103     1.28144     0.00000     0.00000     0.00000
  largest force 9.2 meV/Å
point 4
DAV:   7    -0.215508616619E+03   -0.30540E-06   -0.79151E-06  2328   0.280E-02
   1 F= -.21550862E+03 E0= -.21550862E+03  d E =-.179441E-28
  in kB     -15.94060   -18.03367     1.31046     0.00000     0.00000     0.00000
  largest force 6.3 meV/Å
```

The last point's cell, positions and forces are:

```
  volume of cell :      621.56
      direct lattice vectors                 reciprocal lattice vectors
     6.099131600  0.000000000  0.000000000     0.163957767  0.000000000  0.000000000
     0.000000000  6.502863800  0.000000000     0.000000000  0.153778401  0.000000000
     0.000000000  0.000000000 15.671516061     0.000000000  0.000000000  0.063810036

 POSITION                                       TOTAL-FORCE (eV/Angst)
 -----------------------------------------------------------------------------------
      1.50304      1.62572     10.66733         0.006134      0.000000     -0.001424
      1.54652      4.87715      2.83157        -0.006134      0.000000     -0.001424
      4.59609      4.87715      5.00419        -0.006134      0.000000      0.001424
      4.55261      1.62572     12.83994         0.006134      0.000000      0.001424
      0.11676      3.05094     11.83261        -0.002875     -0.002893      0.002692
      3.16632      3.05094     11.67467        -0.002875     -0.002893     -0.002692
      5.98237      3.45193      3.83891         0.002875      0.002893     -0.002692
      2.93281      3.45193      3.99685         0.002875      0.002893      0.002692
      1.11727      6.43561      1.21660        -0.001543     -0.001783      0.002669
      4.16684      3.31869      6.61916        -0.001543      0.001783     -0.002669
      4.98186      0.06725     14.45492         0.001543      0.001783     -0.002669
      1.93230      3.18418      9.05236         0.001543     -0.001783      0.002669
      1.93230      0.06725      9.05236         0.001543      0.001783      0.002669
      2.55936      1.62572     14.26087        -0.001406      0.000000      0.002559
      0.49021      4.87715      6.42511         0.001406      0.000000      0.002559
      1.11727      3.31869      1.21660        -0.001543      0.001783      0.002669
      4.16684      6.43561      6.61916        -0.001543     -0.001783     -0.002669
      3.53977      4.87715      1.41064         0.001406     -0.000000     -0.002559
      5.60892      1.62572      9.24640        -0.001406     -0.000000     -0.002559
      4.98186      3.18418     14.45492         0.001543     -0.001783     -0.002669
      0.11676      0.20049     11.83261        -0.002875      0.002893      0.002692
      3.16632      0.20049     11.67467        -0.002875      0.002893     -0.002692
      5.98237      6.30237      3.83891         0.002875     -0.002893     -0.002692
      2.93281      6.30237      3.99685         0.002875     -0.002893      0.002692
      1.32264      1.62572      6.26697        -0.001205     -0.000000      0.000710
      4.37220      1.62572      1.56879        -0.001205      0.000000     -0.000710
      4.77650      4.87715      9.40455         0.001205      0.000000     -0.000710
      1.72693      4.87715     14.10273         0.001205     -0.000000      0.000710
 -----------------------------------------------------------------------------------
    total drift:                                0.000000      0.000000      0.000000
```

The levels, in eV, are:

```
on the mesh  k = 0.0000 0.0000 0.0000  highest filled 1.1274  lowest empty 2.2825
at an edge   k = 0.0000 0.0000 0.0000  highest filled 1.1276  lowest empty 2.2825
```

The gap is 2.2825 − 1.1276 = 1.1549 eV.

The stress that the unstrained cell keeps does work on any strain, which would favour one sign. So the strain energy is the energy less V₀ σ₀:ε, where ε is the whole strain of the relaxed cell. Together, the points are:

| misfit (%) | energy (meV/atom) | strain energy (meV/atom) | from the elastic tensor (meV/atom) | mean tension in the plane (GPa) | strain along the normal (%) | space group | gap (eV) |
| --- | --- | --- | --- | --- | --- | --- | --- |
| -3.0 | 6.85 | 7.94 | 7.43 | -2.145 | 1.57 | Pnma | 1.548 |
| -1.5 | 1.38 | 1.92 | 1.86 | -0.990 | 0.77 | Pnma | 1.470 |
| 0.0 | 0.00 | 0.00 | 0.00 | 0.000 | 0.00 | Pnma | 1.362 |
| 1.5 | 2.25 | 1.72 | 1.86 | 0.868 | -0.72 | Pnma | 1.256 |
| 3.0 | 7.66 | 6.61 | 7.43 | 1.587 | -1.40 | Pnma | 1.155 |

The elastic tensor gives this plane a biaxial modulus M of 62.4 GPa, an energy of M e² per volume, and a strain along the normal of -0.51 e. The strain energies depart from that as the response stops being linear.

A strain can split a band edge or change which band it is, so the gap's slope is given for each side, from the unstrained point and the nearest other. For each 1% by which the misfit rises it is -72 ± 10 meV when squeezed and -71 ± 2 meV when stretched. The error bar is the change when the further point is used instead.

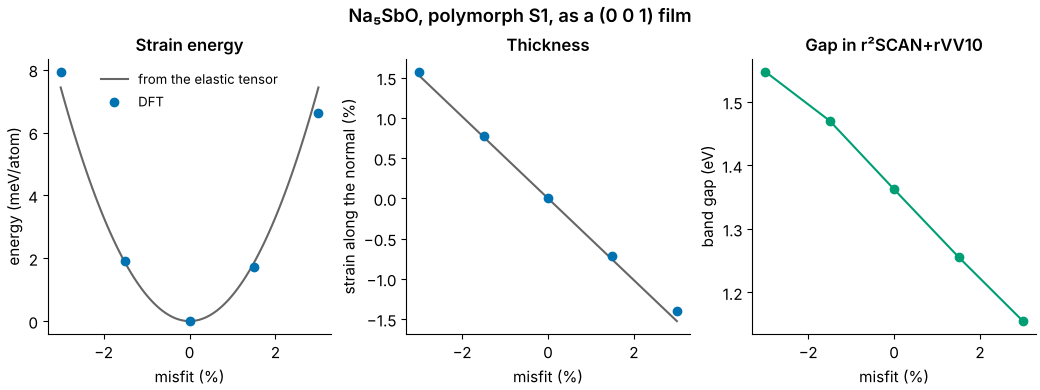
The strain energy of polymorph S1 when its (0 0 1) plane is stretched or squeezed equally in all directions (left), and its strain along the normal (middle) and its gap in DFT (right). The grey lines are what the elastic tensor predicts.

The gap's slope and its deformation potential come from the same points, yet the deformation potential has a far tighter error bar. That one is probably small by chance.

### How far to trust it

The error bars are those of the fits, and leave out the functional's error and the effect of temperature. These runs follow this polymorph alone, in its own cell and symmetry, so they would miss most transitions. These gaps are those of r²SCAN+rVV10, which are usually too small, so their changes mean more than their sizes.

## Ideal strength of Na5SbO, polymorph S1

The ideal strength is the highest stress that a perfect crystal bears before it gives way. A real one fails at its flaws far sooner, but the ideal strength sets the limit, and shows which bonds go first and whether shear or tension is the easier way to fail.

The settings and the unstrained structure are those of the elastic constants: VASP with plane waves up to 600 eV and r²SCAN+rVV10, in a cell of 28 atoms with a 3×3×2 k-mesh. There is no spin polarisation or spin–orbit coupling. A load is applied in steps, each to the last one's relaxed cell. One strain is imposed, and the other five and the atoms relax until those stresses match the unstrained cell's, to forces under 10 meV/Å, or 20 after eight points. A relaxation starts from a guess in the open learned potential PET-OMat, where that stays near the start. That guess could break a bond too soon, so where the stress falls by over 3% straight after its highest, the step is done again without it. A load ends once its stress has fallen by about 2% from its highest, or after twelve steps, or at a step that doesn't settle. So only the first peak is found, which may be a slip or a change of structure rather than a fracture. The first pull is across the most widely spaced planes. The shear slides the most widely spaced planes along their shortest repeat, in one sense only. The cell keeps whatever symmetry the load leaves it, so a weaker way of failing that breaks that symmetry, or needs a larger cell, would be missed. The numbers of k-points and of points in the Fourier grids stay as they were, so along a stretch the k-mesh gets finer and the grids coarser.

For each point the listings have VASP's last cycle, its energy in eV and its stress, and then the largest force. The stress is in kbar, in the order xx, yy, zz, xy, yz, zx, and is positive in compression. In the tables it is multiplied by −0.1 and resolved on the load. It is the true stress, and the strain is the engineering one. Normal stresses first have the finite basis's offset taken off, which is 0.016 GPa, with tension positive, times the unstrained volume over the cell's own. The unstrained cell keeps a stress of 0.212 -0.020 -0.154 0.000 0.000 0.000 GPa, with tension positive and in the order xx, yy, zz, yz, xz, xy. Indices are the conventional cell's, and Cartesian directions refer to the frame that has x along a, y along b and z along c. The unstrained cell's last point was:

```
DAV:   6    -0.215723004138E+03    0.94915E-06   -0.70752E-06  1968   0.263E-02 
   1 F= -.21572300E+03 E0= -.21572300E+03  d E =-.166993E-17
  in kB       -2.2847911      0.0362924      1.3789919     -0.0000000      0.0000000      0.0000000
```

Gaps are followed on the k-mesh alone, whose points are in the calculated cell's reciprocal vectors, so the true one may be smaller.

The levels, in eV, are:

```
on the mesh  k = 0.0000 0.0000 0.0000  highest filled 1.2914  lowest empty 2.6537
```

The gap is 2.6537 − 1.2914 = 1.3623 eV.

### The pull along [0 0 1]

In Cartesian axes the pull is along (0.00, 0.00, 1.00). Each step adds a strain of 3% to the last cell. At step 6 the stress fell when the relaxation started from the guess, so that run is set aside, and from that step on the listings are of runs without one.

Step 1:

```
point 1
DAV:  12    -0.215664045780E+03    0.12153E-05   -0.62831E-07  1432   0.160E-02
   1 F= -.21566405E+03 E0= -.21566405E+03  d E =-.264479E-28
  in kB      -1.14343     0.81746   -13.01593    -0.00000     0.00000     0.00000
  largest force 16.8 meV/Å
point 2
DAV:  12    -0.215664150174E+03    0.13653E-05   -0.46291E-07  1384   0.156E-02
   1 F= -.21566415E+03 E0= -.21566415E+03  d E =-.435527E-15
  in kB      -2.27113     0.02333   -13.53935     0.00000     0.00000     0.00000
  largest force 14.4 meV/Å
point 3
DAV:  11    -0.215663744364E+03   -0.44951E-07   -0.87447E-07  1336   0.210E-02
   1 F= -.21566374E+03 E0= -.21566374E+03  d E =-.206842E-29
  in kB      -2.42211    -0.08101   -13.64864     0.00000     0.00000     0.00000
  largest force 8.2 meV/Å
point 4
DAV:   7    -0.215664294866E+03   -0.42548E-06   -0.13811E-05  2496   0.332E-02
   1 F= -.21566429E+03 E0= -.21566429E+03  d E =-.421095E-27
  in kB      -2.45039    -0.08148   -13.64518     0.00000     0.00000     0.00000
  largest force 8.8 meV/Å
point 5
DAV:   7    -0.215664680329E+03   -0.13470E-05   -0.41697E-06  1888   0.273E-02
   1 F= -.21566468E+03 E0= -.21566468E+03  d E =-.405071E-26
  in kB      -2.01583     0.22187   -13.46520    -0.00000     0.00000     0.00000
  largest force 9.0 meV/Å
point 6
DAV:   9    -0.215664559356E+03    0.92730E-06   -0.54041E-07  1252   0.187E-02
   1 F= -.21566456E+03 E0= -.21566456E+03  d E =-.983822E-26
  in kB      -2.14828     0.15475   -13.50872     0.00000     0.00000     0.00000
  largest force 4.6 meV/Å
```

The last point's cell, positions and forces are:

```
  volume of cell :      604.44
      direct lattice vectors                 reciprocal lattice vectors
     5.875567125  0.000000000  0.000000000     0.170196337  0.000000000  0.000000000
     0.000000000  6.284088459  0.000000000     0.000000000  0.159132069  0.000000000
     0.000000000  0.000000000 16.370488300     0.000000000  0.000000000  0.061085533

 POSITION                                       TOTAL-FORCE (eV/Angst)
 -----------------------------------------------------------------------------------
      1.38511      1.57102     11.13047         0.004582      0.000000      0.000224
      1.55268      4.71307      2.94523        -0.004582      0.000000      0.000224
      4.49046      4.71307      5.24001        -0.004582      0.000000     -0.000224
      4.32289      1.57102     13.42526         0.004582      0.000000     -0.000224
      0.04136      2.97655     12.36734        -0.000217      0.000782      0.001187
      2.97914      2.97655     12.18840        -0.000217      0.000782     -0.001187
      5.83421      3.30754      4.00315         0.000217     -0.000782     -0.001187
      2.89642      3.30754      4.18209         0.000217     -0.000782      0.001187
      1.14067      6.23770      1.27768         0.001116     -0.000362     -0.000393
      4.07846      3.18843      6.90757         0.001116      0.000362      0.000393
      4.73489      0.04639     15.09281        -0.001116      0.000362      0.000393
      1.79711      3.09565      9.46292        -0.001116     -0.000362     -0.000393
      1.79711      0.04639      9.46292        -0.001116      0.000362     -0.000393
      2.32802      1.57102     14.79910        -0.002298      0.000000     -0.001664
      0.60976      4.71307      6.61386         0.002298      0.000000     -0.001664
      1.14067      3.18843      1.27768         0.001116      0.000362     -0.000393
      4.07846      6.23770      6.90757         0.001116     -0.000362      0.000393
      3.54755      4.71307      1.57139         0.002298      0.000000      0.001664
      5.26580      1.57102      9.75663        -0.002298      0.000000      0.001664
      4.73489      3.09565     15.09281        -0.001116     -0.000362      0.000393
      0.04136      0.16549     12.36734        -0.000217     -0.000782      0.001187
      2.97914      0.16549     12.18840        -0.000217     -0.000782     -0.001187
      5.83421      6.11859      4.00315         0.000217      0.000782     -0.001187
      2.89642      6.11859      4.18209         0.000217      0.000782      0.001187
      1.29580      1.57102      6.55793        -0.001159      0.000000      0.000329
      4.23358      1.57102      1.62731        -0.001159      0.000000     -0.000329
      4.57977      4.71307      9.81256         0.001159      0.000000     -0.000329
      1.64199      4.71307     14.74318         0.001159      0.000000      0.000329
 -----------------------------------------------------------------------------------
    total drift:                                0.000000      0.000000     -0.000000
```

The levels, in eV, are:

```
on the mesh  k = 0.0000 0.0000 0.0000  highest filled 1.2223  lowest empty 2.5306
```

The gap is 2.5306 − 1.2223 = 1.3083 eV.

Step 2:

```
point 1
DAV:  15    -0.215436465442E+03    0.10046E-05   -0.38103E-07  1408   0.132E-02
   1 F= -.21543647E+03 E0= -.21543647E+03  d E =-.165493E-13
  in kB      -2.16582     1.02971   -27.28988     0.00000     0.00000     0.00000
  largest force 23.0 meV/Å
point 2
DAV:  11    -0.215440957939E+03    0.64154E-06   -0.69904E-07  1360   0.193E-02
   1 F= -.21544096E+03 E0= -.21544096E+03  d E =-.152291E-20
  in kB      -2.04437     0.04918   -27.45422    -0.00000     0.00000     0.00000
  largest force 22.5 meV/Å
point 3
DAV:  12    -0.215439118474E+03    0.63468E-06   -0.82300E-07  1384   0.186E-02
   1 F= -.21543912E+03 E0= -.21543912E+03  d E =-.561052E-13
  in kB      -2.53316    -0.47652   -27.15764     0.00000     0.00000     0.00000
  largest force 26.3 meV/Å
point 4
DAV:  12    -0.215441211789E+03   -0.10987E-05   -0.72806E-07  1312   0.195E-02
   1 F= -.21544121E+03 E0= -.21544121E+03  d E =-.260502E-13
  in kB      -2.40411    -0.33779   -27.01786    -0.00000     0.00000     0.00000
  largest force 12.8 meV/Å
point 5
DAV:  11    -0.215441837436E+03    0.57670E-06   -0.83517E-07  1344   0.176E-02
   1 F= -.21544184E+03 E0= -.21544184E+03  d E =-.109083E-14
  in kB      -2.28395    -0.00249   -27.09738     0.00000     0.00000     0.00000
  largest force 10.9 meV/Å
point 6
DAV:   9    -0.215441498108E+03   -0.60168E-06   -0.38325E-06  1824   0.204E-02
   1 F= -.21544150E+03 E0= -.21544150E+03  d E =-.237160E-15
  in kB      -2.05901     0.38177   -27.23160     0.00000     0.00000     0.00000
  largest force 12.9 meV/Å
point 7
DAV:   9    -0.215441917040E+03    0.32817E-06   -0.15241E-06  1408   0.251E-02
   1 F= -.21544192E+03 E0= -.21544192E+03  d E =-.114855E-14
  in kB      -2.15451     0.14992   -27.11871    -0.00000     0.00000     0.00000
  largest force 4.2 meV/Å
point 8
DAV:   7    -0.215441727752E+03    0.28498E-06   -0.12862E-05  2400   0.312E-02
   1 F= -.21544173E+03 E0= -.21544173E+03  d E =-.175744E-14
  in kB      -2.16696     0.20930   -27.07535    -0.00000     0.00000     0.00000
  largest force 10.3 meV/Å
point 9
DAV:  10    -0.215441117281E+03   -0.53608E-06   -0.45587E-06  2024   0.242E-02
   1 F= -.21544112E+03 E0= -.21544112E+03  d E =-.410048E-14
  in kB      -2.37025     0.02139   -27.13846     0.00000     0.00000     0.00000
  largest force 10.1 meV/Å
```

The last point's cell, positions and forces are:

```
  volume of cell :      616.40
      direct lattice vectors                 reciprocal lattice vectors
     5.836630600  0.000000000  0.000000000     0.171331727  0.000000000  0.000000000
     0.000000000  6.263237711  0.000000000     0.000000000  0.159661831  0.000000000
     0.000000000  0.000000000 16.861602900     0.000000000  0.000000000  0.059306343

 POSITION                                       TOTAL-FORCE (eV/Angst)
 -----------------------------------------------------------------------------------
      1.35557      1.56581     11.46586        -0.009742      0.000000      0.000565
      1.56275      4.69743      3.03506         0.009742      0.000000      0.000565
      4.48106      4.69743      5.39574         0.009742      0.000000     -0.000565
      4.27388      1.56581     13.82654        -0.009742      0.000000     -0.000565
      0.02103      2.96692     12.74301        -0.008606      0.000414      0.005357
      2.93934      2.96692     12.54940        -0.008606      0.000414     -0.005357
      5.81561      3.29631      4.11859         0.008606     -0.000414     -0.005357
      2.89729      3.29631      4.31221         0.008606     -0.000414      0.005357
      1.16414      6.21799      1.33476         0.001861      0.001602     -0.001994
      4.08245      3.17686      7.09604         0.001861     -0.001602      0.001994
      4.67249      0.04524     15.52685        -0.001861     -0.001602      0.001994
      1.75418      3.08637      9.76556        -0.001861      0.001602     -0.001994
      1.75418      0.04524      9.76556        -0.001861     -0.001602     -0.001994
      2.25316      1.56581     15.19134         0.004042      0.000000      0.001570
      0.66516      4.69743      6.76053        -0.004042      0.000000      0.001570
      1.16414      3.17686      1.33476         0.001861     -0.001602     -0.001994
      4.08245      6.21799      7.09604         0.001861      0.001602      0.001994
      3.58347      4.69743      1.67027        -0.004042      0.000000     -0.001570
      5.17147      1.56581     10.10107         0.004042      0.000000     -0.001570
      4.67249      3.08637     15.52685        -0.001861      0.001602      0.001994
      0.02103      0.16470     12.74301        -0.008606     -0.000414      0.005357
      2.93934      0.16470     12.54940        -0.008606     -0.000414     -0.005357
      5.81561      6.09854      4.11859         0.008606      0.000414     -0.005357
      2.89729      6.09854      4.31221         0.008606      0.000414      0.005357
      1.30427      1.56581      6.74784         0.005460      0.000000     -0.001856
      4.22259      1.56581      1.68296         0.005460      0.000000      0.001856
      4.53236      4.69743     10.11376        -0.005460      0.000000      0.001856
      1.61404      4.69743     15.17864        -0.005460      0.000000     -0.001856
 -----------------------------------------------------------------------------------
    total drift:                                0.000000     -0.000000     -0.000000
```

The levels, in eV, are:

```
on the mesh  k = 0.0000 0.0000 0.0000  highest filled 1.1690  lowest empty 2.3772
```

The gap is 2.3772 − 1.1690 = 1.2082 eV.

Step 3:

```
point 1
DAV:  15    -0.215069334893E+03    0.12332E-05   -0.35340E-07  1408   0.139E-02
   1 F= -.21506933E+03 E0= -.21506933E+03  d E =-.483600E-16
  in kB      -1.58823     0.62956   -38.15845     0.00000     0.00000     0.00000
  largest force 16.2 meV/Å
point 2
DAV:  14    -0.215067495167E+03   -0.19787E-06   -0.67389E-07  1360   0.195E-02
   1 F= -.21506750E+03 E0= -.21506750E+03  d E =-.390881E-12
  in kB      -2.38803    -0.00821   -38.57966     0.00000     0.00000     0.00000
  largest force 22.2 meV/Å
point 3
DAV:   9    -0.215068797196E+03    0.81476E-07   -0.26862E-06  1568   0.256E-02
   1 F= -.21506880E+03 E0= -.21506880E+03  d E =-.137927E-11
  in kB      -2.22663     0.09808   -38.32819    -0.00000     0.00000     0.00000
  largest force 18.7 meV/Å
point 4
DAV:  10    -0.215069976001E+03   -0.44881E-06   -0.10503E-05  2080   0.257E-02
   1 F= -.21506998E+03 E0= -.21506998E+03  d E =-.120613E-11
  in kB      -2.36235     0.19949   -38.35306     0.00000     0.00000     0.00000
  largest force 7.4 meV/Å
```

The last point's cell, positions and forces are:

```
  volume of cell :      629.35
      direct lattice vectors                 reciprocal lattice vectors
     5.805074033  0.000000000  0.000000000     0.172263092  0.000000000  0.000000000
     0.000000000  6.242344524  0.000000000     0.000000000  0.160196221  0.000000000
     0.000000000  0.000000000 17.367451000     0.000000000  0.000000000  0.057578973

 POSITION                                       TOTAL-FORCE (eV/Angst)
 -----------------------------------------------------------------------------------
      1.30792      1.56059     11.81483         0.006611      0.000000      0.003352
      1.59462      4.68176      3.13110        -0.006611      0.000000      0.003352
      4.49716      4.68176      5.55262        -0.006611      0.000000     -0.003352
      4.21045      1.56059     14.23635         0.006611      0.000000     -0.003352
      5.78446      2.96079     13.11895        -0.002442     -0.004952      0.000228
      2.88193      2.96079     12.93222        -0.002442     -0.004952     -0.000228
      0.02061      3.28155      4.24850         0.002442      0.004952     -0.000228
      2.92315      3.28155      4.43523         0.002442      0.004952      0.000228
      1.18352      6.20135      1.40450         0.000939     -0.000792     -0.000396
      4.08606      3.16216      7.27922         0.000939      0.000792      0.000396
      4.62155      0.04099     15.96295        -0.000939      0.000792      0.000396
      1.71901      3.08018     10.08823        -0.000939     -0.000792     -0.000396
      1.71901      0.04099     10.08823        -0.000939      0.000792     -0.000396
      2.18884      1.56059     15.58747         0.000608      0.000000     -0.001822
      0.71370      4.68176      6.90374        -0.000608      0.000000     -0.001822
      1.18352      3.16216      1.40450         0.000939      0.000792     -0.000396
      4.08606      6.20135      7.27922         0.000939     -0.000792      0.000396
      3.61624      4.68176      1.77998        -0.000608      0.000000      0.001822
      5.09137      1.56059     10.46371         0.000608      0.000000      0.001822
      4.62155      3.08018     15.96295        -0.000939     -0.000792      0.000396
      5.78446      0.16038     13.11895        -0.002442      0.004952      0.000228
      2.88193      0.16038     12.93222        -0.002442      0.004952     -0.000228
      0.02061      6.08197      4.24850         0.002442     -0.004952     -0.000228
      2.92315      6.08197      4.43523         0.002442     -0.004952      0.000228
      1.32349      1.56059      6.92862         0.000377      0.000000     -0.002632
      4.22602      1.56059      1.75510         0.000377      0.000000      0.002632
      4.48159      4.68176     10.43883        -0.000377      0.000000      0.002632
      1.57905      4.68176     15.61235        -0.000377      0.000000     -0.002632
 -----------------------------------------------------------------------------------
    total drift:                                0.000000     -0.000000     -0.000000
```

The levels, in eV, are:

```
on the mesh  k = 0.0000 0.0000 0.0000  highest filled 1.1022  lowest empty 2.2076
```

The gap is 2.2076 − 1.1022 = 1.1054 eV.

Step 4:

```
point 1
DAV:  14    -0.214580178081E+03    0.68258E-06   -0.49336E-07  1408   0.138E-02
   1 F= -.21458018E+03 E0= -.21458018E+03  d E =-.948599E-20
  in kB      -1.31345     0.57608   -45.85454    -0.00000     0.00000     0.00000
  largest force 23.0 meV/Å
point 2
DAV:  11    -0.214581323825E+03    0.59690E-06   -0.43633E-07  1384   0.164E-02
   1 F= -.21458132E+03 E0= -.21458132E+03  d E =-.444929E-14
  in kB      -2.05668     0.10753   -45.55743     0.00000     0.00000     0.00000
  largest force 16.5 meV/Å
point 3
DAV:  12    -0.214579279644E+03    0.43472E-06   -0.10391E-06  1360   0.213E-02
   1 F= -.21457928E+03 E0= -.21457928E+03  d E =-.462009E-12
  in kB      -2.95819    -0.28425   -45.27181    -0.00000     0.00000     0.00000
  largest force 24.6 meV/Å
point 4
DAV:  10    -0.214582077420E+03    0.36034E-06   -0.13019E-05  2416   0.293E-02
   1 F= -.21458208E+03 E0= -.21458208E+03  d E =-.143181E-11
  in kB      -2.54086    -0.08484   -45.36688    -0.00000     0.00000     0.00000
  largest force 12.9 meV/Å
point 5
DAV:  20    -0.214552814271E+03   -0.94431E-06   -0.19716E-07  1288   0.832E-03
   1 F= -.21455281E+03 E0= -.21455281E+03  d E =-.945598E-29
  in kB      -5.13546    -1.56116   -44.17346     0.00000     0.00000     0.00000
  largest force 42.5 meV/Å
point 6
DAV:  14    -0.214583161341E+03   -0.17160E-07   -0.87415E-07  1360   0.237E-02
   1 F= -.21458316E+03 E0= -.21458316E+03  d E =-.388223E-11
  in kB      -2.68733    -0.06705   -45.30663     0.00000     0.00000     0.00000
  largest force 13.5 meV/Å
point 7
DAV:   9    -0.214584040496E+03   -0.17855E-07   -0.63310E-07  1312   0.190E-02
   1 F= -.21458404E+03 E0= -.21458404E+03  d E =-.417371E-11
  in kB      -2.55786    -0.09025   -45.21263     0.00000     0.00000     0.00000
  largest force 6.8 meV/Å
point 8
DAV:   9    -0.214584590195E+03   -0.46495E-06   -0.11791E-06  1312   0.286E-02
   1 F= -.21458459E+03 E0= -.21458459E+03  d E =-.203557E-11
  in kB      -2.19603     0.11274   -45.21760     0.00000     0.00000     0.00000
  largest force 16.2 meV/Å
point 9
DAV:   9    -0.214584802498E+03   -0.16132E-06   -0.10524E-06  1360   0.257E-02
   1 F= -.21458480E+03 E0= -.21458480E+03  d E =-.101261E-11
  in kB      -1.78320     0.41220   -44.98631     0.00000     0.00000     0.00000
  largest force 17.9 meV/Å
```

The last point's cell, positions and forces are:

```
  volume of cell :      643.37
      direct lattice vectors                 reciprocal lattice vectors
     5.773499548  0.000000000  0.000000000     0.173205175  0.000000000  0.000000000
     0.000000000  6.229387213  0.000000000     0.000000000  0.160529433  0.000000000
     0.000000000  0.000000000 17.888474500     0.000000000  0.000000000  0.055901916

 POSITION                                       TOTAL-FORCE (eV/Angst)
 -----------------------------------------------------------------------------------
      1.26375      1.55735     12.18588         0.004443      0.000000     -0.001270
      1.62300      4.67204      3.24164        -0.004443     -0.000000     -0.001270
      4.50975      4.67204      5.70260        -0.004443     -0.000000      0.001270
      4.15050      1.55735     14.64684         0.004443      0.000000      0.001270
      5.71518      2.95664     13.51750         0.006352      0.004359      0.002624
      2.82843      2.95664     13.31521         0.006352      0.004359     -0.002624
      0.05832      3.27274      4.37098        -0.006352     -0.004359     -0.002624
      2.94507      3.27274      4.57326        -0.006352     -0.004359      0.002624
      1.21383      6.19825      1.50157         0.012406      0.003726     -0.008109
      4.10058      3.14583      7.44267         0.012406     -0.003726      0.008109
      4.55967      0.03114     16.38691        -0.012406     -0.003726      0.008109
      1.67292      3.08355     10.44580        -0.012406      0.003726     -0.008109
      1.67292      0.03114     10.44580        -0.012406     -0.003726     -0.008109
      2.11032      1.55735     15.97396        -0.000352     -0.000000      0.012267
      0.77643      4.67204      7.02973         0.000352     -0.000000      0.012267
      1.21383      3.14583      1.50157         0.012406     -0.003726     -0.008109
      4.10058      6.19825      7.44267         0.012406      0.003726      0.008109
      3.66318      4.67204      1.91451         0.000352     -0.000000     -0.012267
      4.99707      1.55735     10.85875        -0.000352     -0.000000     -0.012267
      4.55967      3.08355     16.38691        -0.012406      0.003726      0.008109
      5.71518      0.15805     13.51750         0.006352     -0.004359      0.002624
      2.82843      0.15805     13.31521         0.006352     -0.004359     -0.002624
      0.05832      6.07134      4.37098        -0.006352      0.004359     -0.002624
      2.94507      6.07134      4.57326        -0.006352      0.004359      0.002624
      1.34927      1.55735      7.08722        -0.017808     -0.000000      0.001157
      4.23602      1.55735      1.85702        -0.017808     -0.000000     -0.001157
      4.42423      4.67204     10.80126         0.017808      0.000000     -0.001157
      1.53748      4.67204     16.03145         0.017808      0.000000      0.001157
 -----------------------------------------------------------------------------------
    total drift:                                0.000000     -0.000000      0.000000
```

The levels, in eV, are:

```
on the mesh  k = 0.0000 0.0000 0.0000  highest filled 1.0177  lowest empty 2.0316
```

The gap is 2.0316 − 1.0177 = 1.0139 eV.

Step 5:

```
point 1
DAV:  11    -0.214034924874E+03    0.12023E-05   -0.39294E-06  1808   0.290E-02
   1 F= -.21403492E+03 E0= -.21403492E+03  d E =-.102718E-29
  in kB      -1.70557     0.79406   -46.48344     0.00000     0.00000     0.00000
  largest force 23.8 meV/Å
point 2
DAV:  10    -0.214036700962E+03   -0.33492E-06   -0.64412E-07  1408   0.164E-02
   1 F= -.21403670E+03 E0= -.21403670E+03  d E =-.112890E-23
  in kB      -1.97787     0.17542   -46.97835     0.00000     0.00000     0.00000
  largest force 5.1 meV/Å
point 3
DAV:  12    -0.214034550352E+03    0.73438E-06   -0.95411E-07  1360   0.171E-02
   1 F= -.21403455E+03 E0= -.21403455E+03  d E =-.537395E-23
  in kB      -2.41398    -0.09564   -47.40187     0.00000     0.00000     0.00000
  largest force 18.9 meV/Å
point 4
DAV:   9    -0.214036305430E+03    0.94108E-06   -0.78913E-06  1928   0.269E-02
   1 F= -.21403631E+03 E0= -.21403631E+03  d E =-.508375E-23
  in kB      -2.09183     0.21305   -47.07191     0.00000     0.00000     0.00000
  largest force 5.1 meV/Å
```

The last point's cell, positions and forces are:

```
  volume of cell :      660.01
      direct lattice vectors                 reciprocal lattice vectors
     5.750960223  0.000000000  0.000000000     0.173884006  0.000000000  0.000000000
     0.000000000  6.228765043  0.000000000     0.000000000  0.160545468  0.000000000
     0.000000000  0.000000000 18.425128700     0.000000000  0.000000000  0.054273705

 POSITION                                       TOTAL-FORCE (eV/Angst)
 -----------------------------------------------------------------------------------
      1.24668      1.55719     12.56807        -0.004704     -0.000000     -0.000302
      1.62880      4.67157      3.35550         0.004704     -0.000000     -0.000302
      4.50428      4.67157      5.85706         0.004704     -0.000000      0.000302
      4.12216      1.55719     15.06962        -0.004704     -0.000000      0.000302
      5.68335      2.95798     13.91696         0.003107     -0.000717     -0.000191
      2.80787      2.95798     13.72073         0.003107     -0.000717      0.000191
      0.06761      3.27078      4.50817        -0.003107      0.000717      0.000191
      2.94309      3.27078      4.70440        -0.003107      0.000717     -0.000191
      1.23613      6.21408      1.62526         0.002438      0.001153     -0.000714
      4.11161      3.12907      7.58730         0.002438     -0.001153      0.000714
      4.51483      0.01469     16.79987        -0.002438     -0.001153      0.000714
      1.63935      3.09970     10.83783        -0.002438      0.001153     -0.000714
      1.63935      0.01469     10.83783        -0.002438     -0.001153     -0.000714
      2.05787      1.55719     16.38358        -0.001337     -0.000000      0.000371
      0.81761      4.67157      7.17101         0.001337     -0.000000      0.000371
      1.23613      3.12907      1.62526         0.002438     -0.001153     -0.000714
      4.11161      6.21408      7.58730         0.002438      0.001153      0.000714
      3.69309      4.67157      2.04155         0.001337     -0.000000     -0.000371
      4.93335      1.55719     11.25412        -0.001337     -0.000000     -0.000371
      4.51483      3.09970     16.79987        -0.002438      0.001153      0.000714
      5.68335      0.15640     13.91696         0.003107      0.000717     -0.000191
      2.80787      0.15640     13.72073         0.003107      0.000717      0.000191
      0.06761      6.07236      4.50817        -0.003107     -0.000717      0.000191
      2.94309      6.07236      4.70440        -0.003107     -0.000717     -0.000191
      1.35045      1.55719      7.21843         0.004741     -0.000000      0.001864
      4.22593      1.55719      1.99413         0.004741     -0.000000     -0.001864
      4.40052      4.67157     11.20670        -0.004741     -0.000000     -0.001864
      1.52503      4.67157     16.43100        -0.004741     -0.000000      0.001864
 -----------------------------------------------------------------------------------
    total drift:                               -0.000000      0.000000      0.000000
```

The levels, in eV, are:

```
on the mesh  k = 0.0000 0.0000 0.0000  highest filled 0.8975  lowest empty 1.8418
```

The gap is 1.8418 − 0.8975 = 0.9443 eV.

Step 6:

```
point 1
DAV:  14    -0.213397068885E+03    0.92243E-06   -0.58183E-07  1408   0.121E-02
   1 F= -.21339707E+03 E0= -.21339707E+03  d E =-.534183E-19
  in kB      -4.39923    -1.99935   -57.14764     0.00000     0.00000     0.00000
  largest force 116.5 meV/Å
point 2
DAV:  14    -0.213504854059E+03   -0.10583E-05   -0.93628E-07  1408   0.219E-02
   1 F= -.21350485E+03 E0= -.21350485E+03  d E =-.141940E-19
  in kB      -2.09479     0.75149   -41.23641    -0.00000     0.00000     0.00000
  largest force 49.7 meV/Å
point 3
DAV:  14    -0.213511336944E+03    0.22773E-06   -0.39448E-07  1336   0.114E-02
   1 F= -.21351134E+03 E0= -.21351134E+03  d E =-.696279E-18
  in kB      -1.87750     0.05137   -40.99630    -0.00000     0.00000     0.00000
  largest force 29.0 meV/Å
point 4
DAV:  13    -0.213515637042E+03   -0.80998E-06   -0.80342E-07  1376   0.183E-02
   1 F= -.21351564E+03 E0= -.21351564E+03  d E =-.769766E-18
  in kB      -2.01639     0.02096   -39.82336    -0.00000     0.00000     0.00000
  largest force 18.1 meV/Å
point 5
DAV:   9    -0.213513727631E+03   -0.72476E-06   -0.10974E-05  2016   0.255E-02
   1 F= -.21351373E+03 E0= -.21351373E+03  d E =-.507552E-17
  in kB      -2.19753     0.19743   -40.16776    -0.00000     0.00000     0.00000
  largest force 8.5 meV/Å
point 6
DAV:   8    -0.213513976284E+03    0.22194E-06   -0.76281E-07  1312   0.171E-02
   1 F= -.21351398E+03 E0= -.21351398E+03  d E =-.607429E-17
  in kB      -2.21925     0.13574   -40.29767     0.00000     0.00000     0.00000
  largest force 5.2 meV/Å
```

The last point's cell, positions and forces are:

```
  volume of cell :      679.26
      direct lattice vectors                 reciprocal lattice vectors
     5.737633840  0.000000000  0.000000000     0.174287873  0.000000000  0.000000000
     0.000000000  6.238127304  0.000000000     0.000000000  0.160304520  0.000000000
     0.000000000  0.000000000 18.977882600     0.000000000  0.000000000  0.052692917

 POSITION                                       TOTAL-FORCE (eV/Angst)
 -----------------------------------------------------------------------------------
      1.23472      1.55953     12.98221         0.000692     -0.000000      0.005155
      1.63410      4.67860      3.49327        -0.000692     -0.000000      0.005155
      4.50291      4.67860      5.99567        -0.000692     -0.000000     -0.005155
      4.10354      1.55953     15.48461         0.000692     -0.000000     -0.005155
      5.65721      2.96289     14.32366        -0.000878      0.000549     -0.002603
      2.78839      2.96289     14.14317        -0.000878      0.000549      0.002603
      0.08043      3.27523      4.65423         0.000878     -0.000549      0.002603
      2.94924      3.27523      4.83472         0.000878     -0.000549     -0.002603
      1.24554      0.00718      1.80727         0.001594      0.000678      0.000790
      4.11436      3.11189      7.68167         0.001594     -0.000678     -0.000790
      4.49209      6.23095     17.17061        -0.001594     -0.000678     -0.000790
      1.62327      3.12624     11.29622        -0.001594      0.000678      0.000790
      1.62327      6.23095     11.29622        -0.001594     -0.000678      0.000790
      2.01651      1.55953     16.79485        -0.003254     -0.000000      0.000154
      0.85231      4.67860      7.30591         0.003254     -0.000000      0.000154
      1.24554      3.11189      1.80727         0.001594     -0.000678      0.000790
      4.11436      0.00718      7.68167         0.001594      0.000678     -0.000790
      3.72113      4.67860      2.18303         0.003254     -0.000000     -0.000154
      4.88532      1.55953     11.67197        -0.003254     -0.000000     -0.000154
      4.49209      3.12624     17.17061        -0.001594      0.000678     -0.000790
      5.65721      0.15617     14.32366        -0.000878     -0.000549     -0.002603
      2.78839      0.15617     14.14317        -0.000878     -0.000549      0.002603
      0.08043      6.08196      4.65423         0.000878      0.000549      0.002603
      2.94924      6.08196      4.83472         0.000878      0.000549     -0.002603
      1.35288      1.55953      7.30461         0.002516     -0.000000      0.003363
      4.22169      1.55953      2.18433         0.002516     -0.000000     -0.003363
      4.38476      4.67860     11.67327        -0.002516     -0.000000     -0.003363
      1.51594      4.67860     16.79356        -0.002516     -0.000000      0.003363
 -----------------------------------------------------------------------------------
    total drift:                                0.000000     -0.000000      0.000000
```

The levels, in eV, are:

```
on the mesh  k = 0.0000 0.0000 0.0000  highest filled 0.8164  lowest empty 1.6586
```

The gap is 1.6586 − 0.8164 = 0.8422 eV.

The table follows the longest of each kind of bond that the unstrained crystal has, which are the contacts within 1.2 times an atom's nearest distance and under 1 Å longer than the sum of the covalent radii, or else under 1.1 times that sum, counting only a cation's distances to anions. Together, the steps are:

| strain (%) | stress (GPa) | energy (meV/atom) | volume (Å³/atom) | space group | gap on the mesh (eV) | longest Na–O (Å) | longest Na–Sb (Å) |
| --- | --- | --- | --- | --- | --- | --- | --- |
| 0.00 | -0.154 | 0.00 | 21.221 | Pnma | 1.362 | 2.423 | 3.322 |
| 3.00 | 1.335 | 2.09 | 21.587 | Pnma | 1.308 | 2.422 | 3.366 |
| 6.09 | 2.698 | 10.07 | 22.014 | Pnma | 1.208 | 2.438 | 3.415 |
| 9.27 | 3.820 | 23.32 | 22.477 | Pnma | 1.105 | 2.432 | 3.528 |
| 12.55 | 4.484 | 40.65 | 22.977 | Pnma | 1.014 | 2.434 | 3.703 |
| 15.93 | 4.693 | 60.24 | 23.572 | Pnma | 0.944 | 2.447 | 3.945 |
| 19.41 | 4.016 | 78.89 | 24.259 | Pnma | 0.842 | 2.464 | 4.297 |

In the relaxed steps the other five stresses stay within 0.049 GPa of the unstrained cell's. The first step's rise in stress over its strain is 49.6 GPa, where the elastic tensor, calculated separately, gives 52.3 for a very small one. The work of a step is the mean of stress times volume at its two ends, times its logarithmic strain, summed over the components. Up to step 5 that comes to 60.3 meV per atom, against a rise in energy of 60.2.

The highest stress is 4.69 GPa, at step 5, so the peak lies at a strain between 12.6 and 19.4%. If the curve bends downwards, no step rises by more than the one before it, so the peak is at most 2 × 4.484 − 3.820 = 5.15 GPa. The strength is then 4.69 to 5.15 GPa. At step 6 the bond that has stretched most in proportion, which need not be the longest, is Na–Sb, from 3.26 Å at rest to 4.30.

### The pull along [0 1 0]

In Cartesian axes the pull is along (0.00, 1.00, 0.00). Each step adds a strain of 3% to the last cell. Step 7, where the stress falls, started without a guess.

Step 1:

```
point 1
DAV:  14    -0.215643850069E+03    0.95484E-06   -0.53467E-07  1408   0.160E-02
   1 F= -.21564385E+03 E0= -.21564385E+03  d E =-.494056E-18
  in kB      -1.77375   -14.69423     2.32066    -0.00000     0.00000     0.00000
  largest force 13.3 meV/Å
point 2
DAV:  13    -0.215645750446E+03    0.87306E-06   -0.10599E-06  1312   0.233E-02
   1 F= -.21564575E+03 E0= -.21564575E+03  d E =-.228456E-16
  in kB      -1.85518   -14.94752     1.40172     0.00000     0.00000     0.00000
  largest force 18.7 meV/Å
point 3
DAV:  10    -0.215645549466E+03    0.82250E-06   -0.17166E-06  1376   0.169E-02
   1 F= -.21564555E+03 E0= -.21564555E+03  d E =-.135289E-14
  in kB      -2.27760   -14.98570     1.14958    -0.00000     0.00000     0.00000
  largest force 11.5 meV/Å
point 4
DAV:   9    -0.215645295025E+03    0.12901E-05   -0.27460E-06  1624   0.234E-02
   1 F= -.21564530E+03 E0= -.21564530E+03  d E =-.225802E-14
  in kB      -2.33927   -14.90889     1.36962     0.00000     0.00000     0.00000
  largest force 15.8 meV/Å
point 5
DAV:   9    -0.215645593424E+03   -0.13946E-05   -0.70706E-07  1312   0.211E-02
   1 F= -.21564559E+03 E0= -.21564559E+03  d E =-.245884E-14
  in kB      -2.24984   -14.95940     1.43127     0.00000     0.00000     0.00000
  largest force 5.3 meV/Å
```

The last point's cell, positions and forces are:

```
  volume of cell :      603.65
      direct lattice vectors                 reciprocal lattice vectors
     5.871505613  0.000000000  0.000000000     0.170314067  0.000000000  0.000000000
     0.000000000  6.502863800  0.000000000     0.000000000  0.153778401  0.000000000
     0.000000000  0.000000000 15.809998204     0.000000000  0.000000000  0.063251114

 POSITION                                       TOTAL-FORCE (eV/Angst)
 -----------------------------------------------------------------------------------
      1.41832      1.62572     10.74878        -0.003083     -0.000000      0.000888
      1.51744      4.87715      2.84378         0.003083     -0.000000      0.000888
      4.45319      4.87715      5.06121         0.003083     -0.000000     -0.000888
      4.35407      1.62572     12.96621        -0.003083     -0.000000     -0.000888
      0.07828      3.05975     11.94324        -0.000467     -0.001931     -0.002396
      3.01403      3.05975     11.77176        -0.000467     -0.001931      0.002396
      5.79323      3.44312      3.86676         0.000467      0.001931      0.002396
      2.85748      3.44312      4.03824         0.000467      0.001931     -0.002396
      1.13090      6.44897      1.22310         0.000670     -0.001018      0.002743
      4.06665      3.30532      6.68190         0.000670      0.001018     -0.002743
      4.74061      0.05389     14.58690        -0.000670      0.001018     -0.002743
      1.80485      3.19754      9.12810        -0.000670     -0.001018      0.002743
      1.80485      0.05389      9.12810        -0.000670      0.001018      0.002743
      2.36044      1.62572     14.34122        -0.001429     -0.000000      0.002700
      0.57531      4.87715      6.43622         0.001429     -0.000000      0.002700
      1.13090      3.30532      1.22310         0.000670      0.001018      0.002743
      4.06665      6.44897      6.68190         0.000670     -0.001018     -0.002743
      3.51106      4.87715      1.46878         0.001429     -0.000000     -0.002700
      5.29620      1.62572      9.37378        -0.001429     -0.000000     -0.002700
      4.74061      3.19754     14.58690        -0.000670     -0.001018     -0.002743
      0.07828      0.19168     11.94324        -0.000467      0.001931     -0.002396
      3.01403      0.19168     11.77176        -0.000467      0.001931      0.002396
      5.79323      6.31118      3.86676         0.000467     -0.001931      0.002396
      2.85748      6.31118      4.03824         0.000467     -0.001931     -0.002396
      1.26309      1.62572      6.32634         0.005038     -0.000000      0.001764
      4.19884      1.62572      1.57866         0.005038     -0.000000     -0.001764
      4.60842      4.87715      9.48366        -0.005038     -0.000000     -0.001764
      1.67267      4.87715     14.23134        -0.005038     -0.000000      0.001764
 -----------------------------------------------------------------------------------
    total drift:                               -0.000000     -0.000000     -0.000000
```

The levels, in eV, are:

```
on the mesh  k = 0.0000 0.0000 0.0000  highest filled 1.2452  lowest empty 2.5302
```

The gap is 2.5302 − 1.2452 = 1.2850 eV.

Step 2:

```
point 1
DAV:  14    -0.215400861604E+03    0.90744E-06   -0.34778E-07  1408   0.136E-02
   1 F= -.21540086E+03 E0= -.21540086E+03  d E =-.236498E-30
  in kB      -1.84184   -28.41561     2.45984     0.00000     0.00000     0.00000
  largest force 14.1 meV/Å
point 2
DAV:  15    -0.215400304800E+03    0.10950E-08   -0.79351E-07  1312   0.185E-02
   1 F= -.21540030E+03 E0= -.21540030E+03  d E =-.136478E-27
  in kB      -2.56323   -28.72959     1.34082    -0.00000     0.00000     0.00000
  largest force 12.0 meV/Å
point 3
DAV:  10    -0.215402929098E+03   -0.13941E-05   -0.51643E-06  1896   0.207E-02
   1 F= -.21540293E+03 E0= -.21540293E+03  d E =-.625942E-27
  in kB      -2.51282   -28.70731     1.33104     0.00000     0.00000     0.00000
  largest force 7.5 meV/Å
```

The last point's cell, positions and forces are:

```
  volume of cell :      614.33
      direct lattice vectors                 reciprocal lattice vectors
     5.833457660  0.000000000  0.000000000     0.171424918  0.000000000  0.000000000
     0.000000000  6.697949700  0.000000000     0.000000000  0.149299419  0.000000000
     0.000000000  0.000000000 15.722861224     0.000000000  0.000000000  0.063601655

 POSITION                                       TOTAL-FORCE (eV/Angst)
 -----------------------------------------------------------------------------------
      1.42129      1.67449     10.68417        -0.000924      0.000000     -0.002508
      1.49543      5.02346      2.82274         0.000924      0.000000     -0.002508
      4.41216      5.02346      5.03869         0.000924      0.000000      0.002508
      4.33802      1.67449     12.90012        -0.000924      0.000000      0.002508
      0.09323      3.12904     11.87659        -0.000533     -0.003844     -0.001272
      3.00995      3.12904     11.70770        -0.000533     -0.003844      0.001272
      5.74023      3.56891      3.84627         0.000533      0.003844      0.001272
      2.82350      3.56891      4.01516         0.000533      0.003844     -0.001272
      1.12098      6.63286      1.21610        -0.002459      0.003646     -0.003820
      4.03770      3.41407      6.64533        -0.002459     -0.003646      0.003820
      4.71248      0.06509     14.50676         0.002459     -0.003646      0.003820
      1.79575      3.28388      9.07753         0.002459      0.003646     -0.003820
      1.79575      0.06509      9.07753         0.002459     -0.003646     -0.003820
      2.35783      1.67449     14.28294         0.000107      0.000000     -0.001492
      0.55890      5.02346      6.42151        -0.000107      0.000000     -0.001492
      1.12098      3.41407      1.21610        -0.002459     -0.003646     -0.003820
      4.03770      6.63286      6.64533        -0.002459      0.003646      0.003820
      3.47563      5.02346      1.43992        -0.000107      0.000000      0.001492
      5.27456      1.67449      9.30135         0.000107      0.000000      0.001492
      4.71248      3.28388     14.50676         0.002459      0.003646      0.003820
      0.09323      0.21994     11.87659        -0.000533      0.003844     -0.001272
      3.00995      0.21994     11.70770        -0.000533      0.003844      0.001272
      5.74023      6.47801      3.84627         0.000533     -0.003844      0.001272
      2.82350      6.47801      4.01516         0.000533     -0.003844     -0.001272
      1.24040      1.67449      6.28610        -0.007410      0.000000      0.000923
      4.15713      1.67449      1.57533        -0.007410      0.000000     -0.000923
      4.59306      5.02346      9.43676         0.007410      0.000000     -0.000923
      1.67633      5.02346     14.14753         0.007410      0.000000      0.000923
 -----------------------------------------------------------------------------------
    total drift:                                0.000000     -0.000000     -0.000000
```

The levels, in eV, are:

```
on the mesh  k = 0.0000 0.0000 0.0000  highest filled 1.2032  lowest empty 2.3855
```

The gap is 2.3855 − 1.2032 = 1.1823 eV.

Step 3:

```
point 1
DAV:  13    -0.215007798154E+03   -0.62063E-06   -0.43092E-07  1424   0.146E-02
   1 F= -.21500780E+03 E0= -.21500780E+03  d E =-.273999E-11
  in kB      -1.65168   -40.49486     2.41871     0.00000     0.00000     0.00000
  largest force 7.1 meV/Å
point 2
DAV:  11    -0.215008891342E+03   -0.49677E-07   -0.54526E-07  1384   0.151E-02
   1 F= -.21500889E+03 E0= -.21500889E+03  d E =-.837807E-27
  in kB      -2.17318   -40.59908     1.49111    -0.00000     0.00000     0.00000
  largest force 7.6 meV/Å
point 3
DAV:  14    -0.215007534829E+03   -0.19394E-06   -0.86870E-07  1240   0.158E-02
   1 F= -.21500753E+03 E0= -.21500753E+03  d E =-.105145E-25
  in kB      -2.51073   -40.69333     0.86732     0.00000     0.00000     0.00000
  largest force 23.0 meV/Å
point 4
DAV:  14    -0.215008638179E+03    0.13773E-05   -0.24616E-06  1384   0.140E-02
   1 F= -.21500864E+03 E0= -.21500864E+03  d E =-.107119E-26
  in kB      -2.28687   -40.62682     1.31123     0.00000     0.00000     0.00000
  largest force 6.9 meV/Å
```

The last point's cell, positions and forces are:

```
  volume of cell :      625.86
      direct lattice vectors                 reciprocal lattice vectors
     5.799553682  0.000000000  0.000000000     0.172427062  0.000000000  0.000000000
     0.000000000  6.898888200  0.000000000     0.000000000  0.144950892  0.000000000
     0.000000000  0.000000000 15.642320057     0.000000000  0.000000000  0.063929136

 POSITION                                       TOTAL-FORCE (eV/Angst)
 -----------------------------------------------------------------------------------
      1.41319      1.72472     10.62209        -0.001470     -0.000000     -0.000414
      1.48658      5.17417      2.80093         0.001470     -0.000000     -0.000414
      4.38636      5.17417      5.02023         0.001470     -0.000000      0.000414
      4.31297      1.72472     12.84139        -0.001470      0.000000      0.000414
      0.09438      3.19748     11.81184         0.001941      0.001092     -0.000588
      2.99416      3.19748     11.65164         0.001941      0.001092      0.000588
      5.70517      3.70140      3.83048        -0.001941     -0.001092      0.000588
      2.80539      3.70140      3.99068        -0.001941     -0.001092     -0.000588
      1.11965      6.82003      1.20727        -0.002726     -0.002457      0.000049
      4.01943      3.52830      6.61389        -0.002726      0.002457     -0.000049
      4.67990      0.07886     14.43505         0.002726      0.002457     -0.000049
      1.78013      3.37058      9.02843         0.002726     -0.002457      0.000049
      1.78013      0.07886      9.02843         0.002726      0.002457      0.000049
      2.34984      1.72472     14.23954        -0.004264     -0.000000     -0.005380
      0.54994      5.17417      6.41838         0.004264     -0.000000     -0.005380
      1.11965      3.52830      1.20727        -0.002726      0.002457      0.000049
      4.01943      6.82003      6.61389        -0.002726     -0.002457     -0.000049
      3.44972      5.17417      1.40278         0.004264     -0.000000      0.005380
      5.24961      1.72472      9.22394        -0.004264     -0.000000      0.005380
      4.67990      3.37058     14.43505         0.002726     -0.002457     -0.000049
      0.09438      0.25196     11.81184         0.001941     -0.001092     -0.000588
      2.99416      0.25196     11.65164         0.001941     -0.001092      0.000588
      5.70517      6.64693      3.83048        -0.001941      0.001092      0.000588
      2.80539      6.64693      3.99068        -0.001941      0.001092     -0.000588
      1.22740      1.72472      6.24762         0.001212      0.000000      0.000924
      4.12718      1.72472      1.57354         0.001212      0.000000     -0.000924
      4.57215      5.17417      9.39470        -0.001212      0.000000     -0.000924
      1.67237      5.17417     14.06878        -0.001212      0.000000      0.000924
 -----------------------------------------------------------------------------------
    total drift:                               -0.000000      0.000000     -0.000000
```

The levels, in eV, are:

```
on the mesh  k = 0.0000 0.0000 0.0000  highest filled 1.1795  lowest empty 2.2268
```

The gap is 2.2268 − 1.1795 = 1.0473 eV.

Step 4:

```
point 1
DAV:  14    -0.214472662406E+03    0.37702E-06   -0.45367E-07  1408   0.149E-02
   1 F= -.21447266E+03 E0= -.21447266E+03  d E =-.366966E-28
  in kB      -1.51570   -50.74873     1.96470    -0.00000     0.00000     0.00000
  largest force 15.0 meV/Å
point 2
DAV:  14    -0.214473193669E+03   -0.24233E-06   -0.41609E-07  1288   0.127E-02
   1 F= -.21447319E+03 E0= -.21447319E+03  d E =-.902958E-26
  in kB      -2.29971   -51.30848     1.39146    -0.00000     0.00000     0.00000
  largest force 8.0 meV/Å
point 3
DAV:   7    -0.214473106108E+03   -0.95894E-06   -0.51806E-06  2240   0.292E-02
   1 F= -.21447311E+03 E0= -.21447311E+03  d E =-.120134E-25
  in kB      -2.19520   -51.24105     1.47362    -0.00000     0.00000     0.00000
  largest force 14.0 meV/Å
point 4
DAV:  12    -0.214471854478E+03    0.10156E-05   -0.81592E-07  1240   0.195E-02
   1 F= -.21447185E+03 E0= -.21447185E+03  d E =-.439826E-26
  in kB      -2.38444   -51.30370     1.48012    -0.00000     0.00000     0.00000
  largest force 9.2 meV/Å
point 5
DAV:  11    -0.214473437514E+03    0.14966E-06   -0.79903E-07  1360   0.166E-02
   1 F= -.21447344E+03 E0= -.21447344E+03  d E =-.587153E-25
  in kB      -2.19991   -51.22370     1.47330     0.00000     0.00000     0.00000
  largest force 8.9 meV/Å
```

The last point's cell, positions and forces are:

```
  volume of cell :      637.65
      direct lattice vectors                 reciprocal lattice vectors
     5.767554272  0.000000000  0.000000000     0.173383717  0.000000000  0.000000000
     0.000000000  7.105854800  0.000000000     0.000000000  0.140729022  0.000000000
     0.000000000  0.000000000 15.558657588     0.000000000  0.000000000  0.064272897

 POSITION                                       TOTAL-FORCE (eV/Angst)
 -----------------------------------------------------------------------------------
      1.39891      1.77646     10.55743        -0.008901      0.000000      0.000560
      1.48487      5.32939      2.77811         0.008901      0.000000      0.000560
      4.36864      5.32939      5.00122         0.008901     -0.000000     -0.000560
      4.28269      1.77646     12.78055        -0.008901     -0.000000     -0.000560
      0.08502      3.26476     11.74451         0.001278      0.004508     -0.003319
      2.96880      3.26476     11.59347         0.001278      0.004508      0.003319
      5.68253      3.84109      3.81414        -0.001278     -0.004508      0.003319
      2.79875      3.84109      3.96518        -0.001278     -0.004508     -0.003319
      1.12040      7.01915      1.19738         0.002491      0.001489      0.001016
      4.00417      3.63963      6.58195         0.002491     -0.001489     -0.001016
      4.64716      0.08670     14.36128        -0.002491     -0.001489     -0.001016
      1.76338      3.46623      8.97671        -0.002491      0.001489      0.001016
      1.76338      0.08670      8.97671        -0.002491     -0.001489      0.001016
      2.34210      1.77646     14.19606        -0.000596      0.000000     -0.002344
      0.54168      5.32939      6.41673         0.000596     -0.000000     -0.002344
      1.12040      3.63963      1.19738         0.002491     -0.001489      0.001016
      4.00417      7.01915      6.58195         0.002491      0.001489     -0.001016
      3.42545      5.32939      1.36260         0.000596     -0.000000      0.002344
      5.22588      1.77646      9.14193        -0.000596     -0.000000      0.002344
      4.64716      3.46623     14.36128        -0.002491      0.001489     -0.001016
      0.08502      0.28816     11.74451         0.001278     -0.004508     -0.003319
      2.96880      0.28816     11.59347         0.001278     -0.004508      0.003319
      5.68253      6.81769      3.81414        -0.001278      0.004508      0.003319
      2.79875      6.81769      3.96518        -0.001278      0.004508     -0.003319
      1.22223      1.77646      6.20853        -0.006378     -0.000000      0.000400
      4.10601      1.77646      1.57080        -0.006378     -0.000000     -0.000400
      4.54533      5.32939      9.35013         0.006378      0.000000     -0.000400
      1.66155      5.32939     13.98786         0.006378      0.000000      0.000400
 -----------------------------------------------------------------------------------
    total drift:                               -0.000000      0.000000      0.000000
```

The levels, in eV, are:

```
on the mesh  k = 0.0000 0.0000 0.0000  highest filled 1.1618  lowest empty 2.0626
```

The gap is 2.0626 − 1.1618 = 0.9008 eV.

Step 5:

```
point 1
DAV:  12    -0.213814531724E+03    0.13689E-05   -0.66949E-07  1432   0.158E-02
   1 F= -.21381453E+03 E0= -.21381453E+03  d E =-.141029E-22
  in kB      -1.57416   -60.46650     1.63787    -0.00000     0.00000     0.00000
  largest force 18.9 meV/Å
point 2
DAV:  14    -0.213814472085E+03    0.97537E-06   -0.58011E-07  1384   0.162E-02
   1 F= -.21381447E+03 E0= -.21381447E+03  d E =-.872087E-23
  in kB      -1.99393   -60.45507     1.52168     0.00000     0.00000     0.00000
  largest force 27.0 meV/Å
point 3
DAV:  13    -0.213814362421E+03    0.13096E-05   -0.81000E-07  1288   0.169E-02
   1 F= -.21381436E+03 E0= -.21381436E+03  d E =-.176460E-21
  in kB      -2.36575   -60.49206     1.35817     0.00000     0.00000     0.00000
  largest force 16.0 meV/Å
point 4
DAV:  14    -0.213812874188E+03    0.40398E-06   -0.31149E-07  1312   0.118E-02
   1 F= -.21381287E+03 E0= -.21381287E+03  d E =-.629851E-22
  in kB      -2.32595   -60.78315     1.63600    -0.00000     0.00000     0.00000
  largest force 9.6 meV/Å
point 5
DAV:   7    -0.213813274282E+03    0.26845E-06   -0.16564E-06  1512   0.281E-02
   1 F= -.21381327E+03 E0= -.21381327E+03  d E =-.769580E-22
  in kB      -2.04330   -60.98942     1.59354     0.00000     0.00000     0.00000
  largest force 13.2 meV/Å
point 6
DAV:  13    -0.213815343236E+03   -0.13533E-08   -0.47365E-07  1312   0.136E-02
   1 F= -.21381534E+03 E0= -.21381534E+03  d E =-.410031E-21
  in kB      -2.06611   -60.86059     1.30725    -0.00000     0.00000     0.00000
  largest force 11.7 meV/Å
point 7
DAV:  19    -0.213787133926E+03   -0.81551E-06   -0.54519E-07  1312   0.140E-02
   1 F= -.21378713E+03 E0= -.21378713E+03  d E =-.178278E-19
  in kB      -2.06425   -60.38099     0.01383     0.00000     0.00000     0.00000
  largest force 66.5 meV/Å
point 8
DAV:  16    -0.213815469615E+03   -0.25993E-06   -0.71343E-07  1384   0.174E-02
   1 F= -.21381547E+03 E0= -.21381547E+03  d E =-.329329E-20
  in kB      -2.14038   -60.81751     1.19931    -0.00000     0.00000     0.00000
  largest force 9.4 meV/Å
point 9
DAV:  10    -0.213815647672E+03    0.10517E-05   -0.72382E-07  1384   0.162E-02
   1 F= -.21381565E+03 E0= -.21381565E+03  d E =-.481683E-20
  in kB      -1.99391   -60.80370     1.35605     0.00000     0.00000     0.00000
  largest force 8.6 meV/Å
```

The last point's cell, positions and forces are:

```
  volume of cell :      650.39
      direct lattice vectors                 reciprocal lattice vectors
     5.743195972  0.000000000  0.000000000     0.174119080  0.000000000  0.000000000
     0.000000000  7.319030400  0.000000000     0.000000000  0.136630120  0.000000000
     0.000000000  0.000000000 15.472734155     0.000000000  0.000000000  0.064629818

 POSITION                                       TOTAL-FORCE (eV/Angst)
 -----------------------------------------------------------------------------------
      1.36655      1.82976     10.49476        -0.001105     -0.000000     -0.001702
      1.50505      5.48927      2.75839         0.001105     -0.000000     -0.001702
      4.37664      5.48927      4.97798         0.001105     -0.000000      0.001702
      4.23815      1.82976     12.71434        -0.001105     -0.000000      0.001702
      0.05481      3.33753     11.66799        -0.000272     -0.008555      0.001049
      2.92641      3.33753     11.54111        -0.000272     -0.008555     -0.001049
      5.68838      3.98150      3.80474         0.000272      0.008555     -0.001049
      2.81678      3.98150      3.93163         0.000272      0.008555      0.001049
      1.13032      7.21451      1.18021        -0.004599     -0.000683      0.002998
      4.00192      3.76404      6.55615        -0.004599      0.000683     -0.002998
      4.61288      0.10452     14.29252         0.004599      0.000683     -0.002998
      1.74128      3.55499      8.91658         0.004599     -0.000683      0.002998
      1.74128      0.10452      8.91658         0.004599      0.000683      0.002998
      2.32551      1.82976     14.14362        -0.002766     -0.000000      0.006075
      0.54609      5.48927      6.40725         0.002766     -0.000000      0.006075
      1.13032      3.76404      1.18021        -0.004599      0.000683      0.002998
      4.00192      7.21451      6.55615        -0.004599     -0.000683     -0.002998
      3.41769      5.48927      1.32911         0.002766     -0.000000     -0.006075
      5.19710      1.82976      9.06548        -0.002766     -0.000000     -0.006075
      4.61288      3.55499     14.29252         0.004599     -0.000683     -0.002998
      0.05481      0.32198     11.66799        -0.000272      0.008555      0.001049
      2.92641      0.32198     11.54111        -0.000272      0.008555     -0.001049
      5.68838      6.99705      3.80474         0.000272     -0.008555     -0.001049
      2.81678      6.99705      3.93163         0.000272     -0.008555      0.001049
      1.23520      1.82976      6.16832        -0.000958     -0.000000      0.000954
      4.10680      1.82976      1.56805        -0.000958     -0.000000     -0.000954
      4.50800      5.48927      9.30441         0.000958     -0.000000     -0.000954
      1.63640      5.48927     13.90469         0.000958     -0.000000      0.000954
 -----------------------------------------------------------------------------------
    total drift:                                0.000000      0.000000      0.000000
```

The levels, in eV, are:

```
on the mesh  k = 0.0000 0.0000 0.0000  highest filled 1.1531  lowest empty 1.8870
```

The gap is 1.8870 − 1.1531 = 0.7339 eV.

Step 6:

```
point 1
DAV:  12    -0.213042376069E+03    0.62169E-06   -0.69843E-07  1480   0.170E-02
   1 F= -.21304238E+03 E0= -.21304238E+03  d E =-.711658E-28
  in kB      -1.51855   -67.82153     1.91609    -0.00000     0.00000     0.00000
  largest force 18.5 meV/Å
point 2
DAV:  11    -0.213042655214E+03   -0.12938E-05   -0.49673E-07  1408   0.133E-02
   1 F= -.21304266E+03 E0= -.21304266E+03  d E =-.430057E-21
  in kB      -2.11518   -66.78005     1.49170    -0.00000     0.00000     0.00000
  largest force 14.8 meV/Å
point 3
DAV:  10    -0.213043400020E+03   -0.11525E-05   -0.88528E-07  1360   0.162E-02
   1 F= -.21304340E+03 E0= -.21304340E+03  d E =-.575955E-19
  in kB      -2.26235   -67.02545     1.35374     0.00000     0.00000     0.00000
  largest force 8.7 meV/Å
point 4
DAV:   8    -0.213043117989E+03   -0.39802E-06   -0.75711E-07  1576   0.169E-02
   1 F= -.21304312E+03 E0= -.21304312E+03  d E =-.240921E-16
  in kB      -2.08096   -67.25605     1.62723     0.00000     0.00000     0.00000
  largest force 10.5 meV/Å
point 5
DAV:  10    -0.213042190893E+03    0.45519E-06   -0.86647E-06  1952   0.208E-02
   1 F= -.21304219E+03 E0= -.21304219E+03  d E =-.666746E-14
  in kB      -1.89270   -67.45178     1.49377     0.00000     0.00000     0.00000
  largest force 19.5 meV/Å
point 6
DAV:  10    -0.213043014521E+03   -0.45669E-06   -0.91165E-06  1944   0.245E-02
   1 F= -.21304301E+03 E0= -.21304301E+03  d E =-.134161E-11
  in kB      -2.15812   -67.22262     1.53099     0.00000     0.00000     0.00000
  largest force 13.0 meV/Å
point 7
DAV:   8    -0.213043107118E+03    0.12199E-06   -0.13784E-06  1376   0.241E-02
   1 F= -.21304311E+03 E0= -.21304311E+03  d E =-.571943E-11
  in kB      -2.20619   -67.31769     1.30685    -0.00000     0.00000     0.00000
  largest force 7.3 meV/Å
point 8
DAV:   7    -0.213042689814E+03    0.11627E-05   -0.54559E-06  1768   0.315E-02
   1 F= -.21304269E+03 E0= -.21304269E+03  d E =-.456892E-11
  in kB      -2.07461   -67.33882     1.47182    -0.00000     0.00000     0.00000
  largest force 12.0 meV/Å
point 9
DAV:   9    -0.213042952708E+03   -0.33882E-06   -0.93039E-07  1336   0.224E-02
   1 F= -.21304295E+03 E0= -.21304295E+03  d E =-.835088E-11
  in kB      -2.12042   -67.33586     1.47489     0.00000     0.00000     0.00000
  largest force 8.4 meV/Å
point 10
DAV:   7    -0.213042748074E+03    0.76366E-06   -0.74846E-07  1328   0.194E-02
   1 F= -.21304275E+03 E0= -.21304275E+03  d E =-.369152E-11
  in kB      -2.14241   -67.53392     1.47266     0.00000     0.00000     0.00000
  largest force 7.2 meV/Å
```

The last point's cell, positions and forces are:

```
  volume of cell :      666.07
      direct lattice vectors                 reciprocal lattice vectors
     5.734974851  0.000000000  0.000000000     0.174368681  0.000000000  0.000000000
     0.000000000  7.538601300  0.000000000     0.000000000  0.132650602  0.000000000
     0.000000000  0.000000000 15.406360700     0.000000000  0.000000000  0.064908256

 POSITION                                       TOTAL-FORCE (eV/Angst)
 -----------------------------------------------------------------------------------
      1.33039      1.88465     10.44344         0.007155     -0.000000     -0.000060
      1.53710      5.65395      2.74026        -0.007155      0.000000     -0.000060
      4.40459      5.65395      4.96292        -0.007155      0.000000      0.000060
      4.19788      1.88465     12.66610         0.007155     -0.000000      0.000060
      0.01581      3.40176     11.60374         0.000208      0.000671      0.000058
      2.88329      3.40176     11.50580         0.000208      0.000671     -0.000058
      5.71917      4.13685      3.80262        -0.000208     -0.000671     -0.000058
      2.85168      4.13685      3.90056        -0.000208     -0.000671      0.000058
      1.13079      7.40140      1.17366        -0.000783     -0.000150     -0.000045
      3.99828      3.90650      6.52952        -0.000783      0.000150      0.000045
      4.60419      0.13720     14.23270         0.000783      0.000150      0.000045
      1.73670      3.63210      8.87684         0.000783     -0.000150     -0.000045
      1.73670      0.13720      8.87684         0.000783      0.000150     -0.000045
      2.32483      1.88465     14.15004        -0.000409      0.000000     -0.002391
      0.54265      5.65395      6.44686         0.000409     -0.000000     -0.002391
      1.13079      3.90650      1.17366        -0.000783      0.000150     -0.000045
      3.99828      7.40140      6.52952        -0.000783     -0.000150      0.000045
      3.41014      5.65395      1.25632         0.000409      0.000000      0.002391
      5.19232      1.88465      8.95950        -0.000409      0.000000      0.002391
      4.60419      3.63210     14.23270         0.000783     -0.000150      0.000045
      0.01581      0.36754     11.60374         0.000208     -0.000671      0.000058
      2.88329      0.36754     11.50580         0.000208     -0.000671     -0.000058
      5.71917      7.17106      3.80262        -0.000208      0.000671     -0.000058
      2.85168      7.17106      3.90056        -0.000208      0.000671      0.000058
      1.25623      1.88465      6.13607         0.002024      0.000000     -0.000793
      4.12372      1.88465      1.56711         0.002024     -0.000000      0.000793
      4.47874      5.65395      9.27029        -0.002024      0.000000      0.000793
      1.61126      5.65395     13.83925        -0.002024      0.000000     -0.000793
 -----------------------------------------------------------------------------------
    total drift:                               -0.000000      0.000000      0.000000
```

The levels, in eV, are:

```
on the mesh  k = 0.0000 0.0000 0.0000  highest filled 1.1348  lowest empty 1.6799
```

The gap is 1.6799 − 1.1348 = 0.5451 eV.

Step 7:

```
point 1
DAV:  15    -0.212140589440E+03    0.27847E-06   -0.33734E-07  1432   0.132E-02
   1 F= -.21214059E+03 E0= -.21214059E+03  d E =-.191106E-14
  in kB      -4.86177   -78.21060    -1.33859    -0.00000     0.00000     0.00000
  largest force 129.1 meV/Å
point 2
DAV:  12    -0.212173708255E+03    0.74812E-06   -0.17444E-06  1600   0.135E-02
   1 F= -.21217371E+03 E0= -.21217371E+03  d E =-.270106E-13
  in kB      -2.10396   -72.16005     1.48533    -0.00000     0.00000     0.00000
  largest force 28.7 meV/Å
point 3
DAV:  14    -0.212182689088E+03   -0.77872E-06   -0.49616E-07  1360   0.133E-02
   1 F= -.21218269E+03 E0= -.21218269E+03  d E =-.137186E-13
  in kB      -1.82213   -71.64455     1.90934    -0.00000     0.00000     0.00000
  largest force 28.5 meV/Å
point 4
DAV:  22    -0.212195875725E+03    0.36921E-06   -0.57999E-07  1288   0.144E-02
   1 F= -.21219588E+03 E0= -.21219588E+03  d E =-.993609E-12
  in kB      -2.06624   -70.78057     1.26100     0.00000     0.00000     0.00000
  largest force 25.6 meV/Å
point 5
DAV:  18    -0.212207293553E+03   -0.34901E-06   -0.48266E-07  1336   0.167E-02
   1 F= -.21220729E+03 E0= -.21220729E+03  d E =-.431238E-15
  in kB      -2.46011   -66.88915     0.36693     0.00000     0.00000     0.00000
  largest force 36.5 meV/Å
point 6
DAV:  15    -0.212222594579E+03   -0.10863E-05   -0.81958E-07  1408   0.204E-02
   1 F= -.21222259E+03 E0= -.21222259E+03  d E =-.239494E-15
  in kB      -2.64650   -60.89170    -0.18154     0.00000     0.00000     0.00000
  largest force 27.9 meV/Å
point 7
DAV:  12    -0.212219751328E+03   -0.83663E-06   -0.70219E-07  1384   0.164E-02
   1 F= -.21221975E+03 E0= -.21221975E+03  d E =-.107371E-15
  in kB      -2.26425   -60.97459     1.48525    -0.00000     0.00000     0.00000
  largest force 18.3 meV/Å
point 8
DAV:  11    -0.212217984990E+03   -0.18390E-06   -0.46026E-06  2032   0.433E-02
   1 F= -.21221798E+03 E0= -.21221798E+03  d E =-.128188E-13
  in kB      -2.36917   -56.65786     2.92402    -0.00000     0.00000     0.00000
  largest force 39.0 meV/Å
point 9
DAV:  11    -0.212227924553E+03   -0.81782E-07   -0.88122E-07  1384   0.212E-02
   1 F= -.21222792E+03 E0= -.21222792E+03  d E =-.988214E-15
  in kB      -2.14093   -58.19039     1.55352    -0.00000     0.00000     0.00000
  largest force 14.2 meV/Å
point 10
DAV:  12    -0.212229271117E+03    0.45493E-06   -0.65893E-07  1312   0.151E-02
   1 F= -.21222927E+03 E0= -.21222927E+03  d E =-.150462E-13
  in kB      -2.16497   -57.06936     1.53688     0.00000     0.00000     0.00000
  largest force 15.5 meV/Å
point 11
DAV:  25    -0.212231083179E+03    0.27198E-06   -0.53674E-07  1216   0.128E-02
   1 F= -.21223108E+03 E0= -.21223108E+03  d E =-.760597E-14
  in kB      -2.64249   -54.87027     0.54772     0.00000     0.00000     0.00000
  largest force 29.1 meV/Å
point 12
DAV:  15    -0.212231732437E+03   -0.57654E-06   -0.74774E-07  1360   0.183E-02
   1 F= -.21223173E+03 E0= -.21223173E+03  d E =-.323163E-13
  in kB      -2.23332   -56.62426     1.70125    -0.00000     0.00000     0.00000
  largest force 8.4 meV/Å
```

The last point's cell, positions and forces are:

```
  volume of cell :      688.07
      direct lattice vectors                 reciprocal lattice vectors
     5.781329696  0.000000000  0.000000000     0.172970589  0.000000000  0.000000000
     0.000000000  7.764759300  0.000000000     0.000000000  0.128786993  0.000000000
     0.000000000  0.000000000 15.327601095     0.000000000  0.000000000  0.065241781

 POSITION                                       TOTAL-FORCE (eV/Angst)
 -----------------------------------------------------------------------------------
      0.99566      1.94119     10.36201         0.003035     -0.000000      0.002568
      1.89500      5.82357      2.69821        -0.003035     -0.000000      0.002568
      4.78567      5.82357      4.96559        -0.003035     -0.000000     -0.002568
      3.88633      1.94119     12.62939         0.003035     -0.000000     -0.002568
      5.26455      3.44145     11.24683        -0.003684      0.000023     -0.000448
      2.37389      3.44145     11.74458        -0.003684      0.000023      0.000448
      0.51678      4.32331      4.08077         0.003684     -0.000023      0.000448
      3.40744      4.32331      3.58303         0.003684     -0.000023     -0.000448
      1.06042      7.45960      1.24315        -0.006958      0.001845     -0.004293
      3.95108      4.18754      6.42065        -0.006958     -0.001845      0.004293
      4.72091      0.30516     14.08445         0.006958     -0.001845      0.004293
      1.83025      3.57722      8.90695         0.006958      0.001845     -0.004293
      1.83025      0.30516      8.90695         0.006958     -0.001845     -0.004293
      2.33035      1.94119     14.48968        -0.003762     -0.000000     -0.005213
      0.56031      5.82357      6.82588         0.003762     -0.000000     -0.005213
      1.06042      4.18754      1.24315        -0.006958     -0.001845     -0.004293
      3.95108      7.45960      6.42065        -0.006958      0.001845      0.004293
      3.45098      5.82357      0.83792         0.003762     -0.000000      0.005213
      5.22102      1.94119      8.50173        -0.003762     -0.000000      0.005213
      4.72091      3.57722     14.08445         0.006958      0.001845      0.004293
      5.26455      0.44093     11.24683        -0.003684     -0.000023     -0.000448
      2.37389      0.44093     11.74458        -0.003684     -0.000023      0.000448
      0.51678      7.32383      4.08077         0.003684      0.000023      0.000448
      3.40744      7.32383      3.58303         0.003684      0.000023     -0.000448
      1.63433      1.94119      6.13226         0.007506     -0.000000      0.002347
      4.52499      1.94119      1.53154         0.007506     -0.000000     -0.002347
      4.14700      5.82357      9.19534        -0.007506     -0.000000     -0.002347
      1.25634      5.82357     13.79606        -0.007506     -0.000000      0.002347
 -----------------------------------------------------------------------------------
    total drift:                                0.000000     -0.000000     -0.000000
```

The levels, in eV, are:

```
on the mesh  k = 0.0000 0.0000 0.0000  highest filled 1.0340  lowest empty 1.4107
```

The gap is 1.4107 − 1.0340 = 0.3767 eV.

The table follows the longest of each kind of bond that the unstrained crystal has, which are the contacts within 1.2 times an atom's nearest distance and under 1 Å longer than the sum of the covalent radii, or else under 1.1 times that sum, counting only a cation's distances to anions. Together, the steps are:

| strain (%) | stress (GPa) | energy (meV/atom) | volume (Å³/atom) | space group | gap on the mesh (eV) | longest Na–O (Å) | longest Na–Sb (Å) |
| --- | --- | --- | --- | --- | --- | --- | --- |
| 0.00 | -0.020 | 0.00 | 21.221 | Pnma | 1.362 | 2.423 | 3.322 |
| 3.00 | 1.480 | 2.76 | 21.559 | Pnma | 1.285 | 2.422 | 3.339 |
| 6.09 | 2.855 | 11.43 | 21.940 | Pnma | 1.182 | 2.415 | 3.420 |
| 9.27 | 4.047 | 25.51 | 22.352 | Pnma | 1.047 | 2.410 | 3.519 |
| 12.55 | 5.107 | 44.63 | 22.773 | Pnma | 0.901 | 2.402 | 3.624 |
| 15.93 | 6.066 | 68.12 | 23.228 | Pnma | 0.734 | 2.409 | 3.731 |
| 19.41 | 6.739 | 95.72 | 23.788 | Pnma | 0.545 | 2.417 | 3.849 |
| 22.99 | 5.649 | 124.69 | 24.574 | Pnma | 0.377 | 2.462 | 4.087 |

In the relaxed steps the other five stresses stay within 0.030 GPa of the unstrained cell's. The first step's rise in stress over its strain is 50.0 GPa, where the elastic tensor, calculated separately, gives 55.2 for a very small one. The work of a step is the mean of stress times volume at its two ends, times its logarithmic strain, summed over the components. Up to step 6 that comes to 96.1 meV per atom, against a rise in energy of 95.7.

The highest stress is 6.74 GPa, at step 6, so the peak lies at a strain between 15.9 and 23.0%. If the curve bends downwards, no step rises by more than the one before it, so the peak is at most 2 × 6.739 − 6.066 = 7.41 GPa. The strength is then 6.74 to 7.41 GPa. At step 7 the bond that has stretched most in proportion, which need not be the longest, is Na–Sb, from 3.24 Å at rest to 4.09.

### The pull along [1 0 0]

In Cartesian axes the pull is along (1.00, 0.00, 0.00). Each step adds a strain of 3% to the last cell. At step 8 the stress fell when the relaxation started from the guess, so that run is set aside, and from that step on the listings are of runs without one.

Step 1:

```
point 1
DAV:  13    -0.215632832768E+03    0.13376E-05   -0.51570E-07  1408   0.176E-02
   1 F= -.21563283E+03 E0= -.21563283E+03  d E =-.848058E-25
  in kB     -11.96059     0.70945     2.30432     0.00000     0.00000     0.00000
  largest force 22.1 meV/Å
point 2
DAV:  15    -0.215633265453E+03    0.44819E-06   -0.42494E-07  1360   0.148E-02
   1 F= -.21563327E+03 E0= -.21563327E+03  d E =-.198270E-22
  in kB     -13.29221     0.03834     1.67798    -0.00000     0.00000     0.00000
  largest force 19.0 meV/Å
point 3
DAV:  11    -0.215636074650E+03    0.11571E-05   -0.60337E-07  1360   0.170E-02
   1 F= -.21563607E+03 E0= -.21563607E+03  d E =-.314502E-21
  in kB     -13.24847     0.03096     1.20908     0.00000     0.00000     0.00000
  largest force 7.0 meV/Å
point 4
DAV:   9    -0.215636487721E+03    0.10390E-05   -0.31751E-06  1632   0.221E-02
   1 F= -.21563649E+03 E0= -.21563649E+03  d E =-.440826E-21
  in kB     -13.02804     0.18407     1.50796     0.00000     0.00000     0.00000
  largest force 11.2 meV/Å
point 5
DAV:   9    -0.215636362299E+03   -0.54469E-06   -0.93923E-07  1376   0.210E-02
   1 F= -.21563636E+03 E0= -.21563636E+03  d E =-.225395E-19
  in kB     -13.12472     0.08673     1.41732    -0.00000     0.00000     0.00000
  largest force 3.9 meV/Å
point 6
DAV:  16    -0.215621191789E+03    0.68014E-06   -0.43039E-07  1336   0.123E-02
   1 F= -.21562119E+03 E0= -.21562119E+03  d E =-.107894E-19
  in kB     -12.41249    -0.39255     2.98098    -0.00000     0.00000     0.00000
  largest force 37.8 meV/Å
point 7
DAV:  14    -0.215636557998E+03    0.12884E-05   -0.60565E-07  1384   0.149E-02
   1 F= -.21563656E+03 E0= -.21563656E+03  d E =-.971045E-17
  in kB     -13.08451     0.12794     1.48442    -0.00000     0.00000     0.00000
  largest force 6.9 meV/Å
```

The last point's cell, positions and forces are:

```
  volume of cell :      605.07
      direct lattice vectors                 reciprocal lattice vectors
     6.099131600  0.000000000  0.000000000     0.163957767  0.000000000  0.000000000
     0.000000000  6.276106254  0.000000000     0.000000000  0.159334460  0.000000000
     0.000000000  0.000000000 15.806805803     0.000000000  0.000000000  0.063263889

 POSITION                                       TOTAL-FORCE (eV/Angst)
 -----------------------------------------------------------------------------------
      1.49589      1.56903     10.76177        -0.001184      0.000000      0.000507
      1.55367      4.70708      2.85837         0.001184     -0.000000      0.000507
      4.60324      4.70708      5.04504         0.001184     -0.000000     -0.000507
      4.54546      1.56903     12.94844        -0.001184      0.000000     -0.000507
      0.10283      2.96725     11.93330         0.001798      0.002320      0.006186
      3.15240      2.96725     11.77690         0.001798      0.002320     -0.006186
      5.99630      3.30886      3.87350        -0.001798     -0.002320     -0.006186
      2.94673      3.30886      4.02990        -0.001798     -0.002320      0.006186
      1.11265      6.22538      1.23047         0.001349      0.001421     -0.000867
      4.16221      3.18877      6.67293         0.001349     -0.001421      0.000867
      4.98648      0.05072     14.57634        -0.001349     -0.001421      0.000867
      1.93692      3.08733      9.13387        -0.001349      0.001421     -0.000867
      1.93692      0.05072      9.13387        -0.001349     -0.001421     -0.000867
      2.54932      1.56903     14.36750         0.000550     -0.000000      0.000900
      0.50024      4.70708      6.46410        -0.000550     -0.000000      0.000900
      1.11265      3.18877      1.23047         0.001349     -0.001421     -0.000867
      4.16221      6.22538      6.67293         0.001349      0.001421      0.000867
      3.54981      4.70708      1.43930        -0.000550     -0.000000     -0.000900
      5.59889      1.56903      9.34271         0.000550     -0.000000     -0.000900
      4.98648      3.08733     14.57634        -0.001349      0.001421      0.000867
      0.10283      0.17081     11.93330         0.001798     -0.002320      0.006186
      3.15240      0.17081     11.77690         0.001798     -0.002320     -0.006186
      5.99630      6.10530      3.87350        -0.001798      0.002320     -0.006186
      2.94673      6.10530      4.02990        -0.001798      0.002320      0.006186
      1.33378      1.56903      6.33072        -0.006149      0.000000      0.001502
      4.38334      1.56903      1.57269        -0.006149      0.000000     -0.001502
      4.76536      4.70708      9.47609         0.006149     -0.000000     -0.001502
      1.71579      4.70708     14.23412         0.006149     -0.000000      0.001502
 -----------------------------------------------------------------------------------
    total drift:                               -0.000000      0.000000      0.000000
```

The levels, in eV, are:

```
on the mesh  k = 0.0000 0.0000 0.0000  highest filled 1.2112  lowest empty 2.4914
```

The gap is 2.4914 − 1.2112 = 1.2802 eV.

Step 2:

```
point 1
DAV:  11    -0.215435657161E+03    0.13359E-05   -0.42710E-06  1992   0.196E-02
   1 F= -.21543566E+03 E0= -.21543566E+03  d E =-.947685E-20
  in kB     -22.17152     0.09796     1.90327     0.00000     0.00000     0.00000
  largest force 17.0 meV/Å
point 2
DAV:  12    -0.215437234066E+03    0.60243E-06   -0.55045E-07  1384   0.133E-02
   1 F= -.21543723E+03 E0= -.21543723E+03  d E =-.234292E-15
  in kB     -22.39485    -0.10570     1.23278     0.00000     0.00000     0.00000
  largest force 12.4 meV/Å
point 3
DAV:  11    -0.215437702879E+03    0.85133E-06   -0.63479E-07  1384   0.151E-02
   1 F= -.21543770E+03 E0= -.21543770E+03  d E =-.509877E-30
  in kB     -21.78157     0.06796     1.38618    -0.00000     0.00000     0.00000
  largest force 7.7 meV/Å
point 4
DAV:  11    -0.215437444594E+03   -0.15417E-06   -0.86356E-07  1400   0.173E-02
   1 F= -.21543744E+03 E0= -.21543744E+03  d E =-.132618E-21
  in kB     -21.97749     0.17655     1.54135     0.00000     0.00000     0.00000
  largest force 6.8 meV/Å
point 5
DAV:  10    -0.215437463648E+03    0.13272E-05   -0.25639E-06  1656   0.217E-02
   1 F= -.21543746E+03 E0= -.21543746E+03  d E =-.198133E-20
  in kB     -22.35128     0.03797     1.40482    -0.00000     0.00000     0.00000
  largest force 7.0 meV/Å
point 6
DAV:   9    -0.215437747249E+03   -0.97409E-06   -0.75513E-07  1312   0.185E-02
   1 F= -.21543775E+03 E0= -.21543775E+03  d E =-.286404E-20
  in kB     -22.12768     0.01232     1.34704     0.00000     0.00000     0.00000
  largest force 3.9 meV/Å
```

The last point's cell, positions and forces are:

```
  volume of cell :      615.83
      direct lattice vectors                 reciprocal lattice vectors
     6.282105500  0.000000000  0.000000000     0.159182300  0.000000000  0.000000000
     0.000000000  6.236029536  0.000000000     0.000000000  0.160358445  0.000000000
     0.000000000  0.000000000 15.719771837     0.000000000  0.000000000  0.063614155

 POSITION                                       TOTAL-FORCE (eV/Angst)
 -----------------------------------------------------------------------------------
      1.55028      1.55901     10.70785        -0.001294     -0.000000      0.001037
      1.59077      4.67702      2.84796         0.001294     -0.000000      0.001037
      4.73183      4.67702      5.01192         0.001294      0.000000     -0.001037
      4.69133      1.55901     12.87181        -0.001294      0.000000     -0.001037
      0.11582      2.94413     11.86086        -0.001690      0.001486      0.000711
      3.25687      2.94413     11.71879        -0.001690      0.001486     -0.000711
      6.16629      3.29190      3.85891         0.001690     -0.001486     -0.000711
      3.02524      3.29190      4.00098         0.001690     -0.001486      0.000711
      1.10487      6.17579      1.22208         0.001799     -0.000472      0.002250
      4.24592      3.17825      6.63781         0.001799      0.000472     -0.002250
      5.17723      0.06024     14.49770        -0.001799      0.000472     -0.002250
      2.03618      3.05778      9.08196        -0.001799     -0.000472      0.002250
      2.03618      0.06024      9.08196        -0.001799      0.000472      0.002250
      2.69766      1.55901     14.32890        -0.002754     -0.000000     -0.000977
      0.44340      4.67702      6.46901         0.002754     -0.000000     -0.000977
      1.10487      3.17825      1.22208         0.001799      0.000472      0.002250
      4.24592      6.17579      6.63781         0.001799     -0.000472     -0.002250
      3.58445      4.67702      1.39087         0.002754     -0.000000      0.000977
      5.83871      1.55901      9.25076        -0.002754      0.000000      0.000977
      5.17723      3.05778     14.49770        -0.001799     -0.000472     -0.002250
      0.11582      0.17389     11.86086        -0.001690     -0.001486      0.000711
      3.25687      0.17389     11.71879        -0.001690     -0.001486     -0.000711
      6.16629      6.06214      3.85891         0.001690      0.001486     -0.000711
      3.02524      6.06214      4.00098         0.001690      0.001486      0.000711
      1.39864      1.55901      6.29279         0.003499      0.000000     -0.001810
      4.53969      1.55901      1.56710         0.003499     -0.000000      0.001810
      4.88347      4.67702      9.42698        -0.003499     -0.000000      0.001810
      1.74241      4.67702     14.15267        -0.003499     -0.000000     -0.001810
 -----------------------------------------------------------------------------------
    total drift:                                0.000000     -0.000000      0.000000
```

The levels, in eV, are:

```
on the mesh  k = 0.0000 0.0000 0.0000  highest filled 1.1268  lowest empty 2.3353
```

The gap is 2.3353 − 1.1268 = 1.2085 eV.

Step 3:

```
point 1
DAV:  14    -0.215137214793E+03   -0.28286E-06   -0.54102E-07  1408   0.151E-02
   1 F= -.21513721E+03 E0= -.21513721E+03  d E =-.236576E-15
  in kB     -30.16617     0.41237     2.04585     0.00000     0.00000     0.00000
  largest force 16.3 meV/Å
point 2
DAV:  15    -0.215137710653E+03   -0.10542E-05   -0.54396E-07  1384   0.151E-02
   1 F= -.21513771E+03 E0= -.21513771E+03  d E =-.630361E-27
  in kB     -29.75664     0.19467     1.54156    -0.00000     0.00000     0.00000
  largest force 17.6 meV/Å
point 3
DAV:  11    -0.215139736950E+03   -0.11400E-05   -0.94757E-07  1360   0.231E-02
   1 F= -.21513974E+03 E0= -.21513974E+03  d E =-.121354E-22
  in kB     -30.05116     0.14809     1.39582    -0.00000     0.00000     0.00000
  largest force 10.2 meV/Å
point 4
DAV:  11    -0.215139613948E+03    0.48377E-06   -0.66273E-07  1336   0.124E-02
   1 F= -.21513961E+03 E0= -.21513961E+03  d E =-.777732E-22
  in kB     -29.90006     0.06455     1.45847     0.00000     0.00000     0.00000
  largest force 11.5 meV/Å
point 5
DAV:   7    -0.215139566883E+03    0.41792E-06   -0.49953E-06  1600   0.278E-02
   1 F= -.21513957E+03 E0= -.21513957E+03  d E =-.185284E-21
  in kB     -29.95715     0.05017     1.46273     0.00000     0.00000     0.00000
  largest force 7.5 meV/Å
```

The last point's cell, positions and forces are:

```
  volume of cell :      627.49
      direct lattice vectors                 reciprocal lattice vectors
     6.470568700  0.000000000  0.000000000     0.154545921  0.000000000  0.000000000
     0.000000000  6.201832733  0.000000000     0.000000000  0.161242659  0.000000000
     0.000000000  0.000000000 15.636762622     0.000000000  0.000000000  0.063951857

 POSITION                                       TOTAL-FORCE (eV/Angst)
 -----------------------------------------------------------------------------------
      1.61077      1.55046     10.65254         0.003437      0.000000      0.000383
      1.62451      4.65137      2.83416        -0.003437     -0.000000      0.000383
      4.85980      4.65137      4.98422        -0.003437     -0.000000     -0.000383
      4.84606      1.55046     12.80260         0.003437     -0.000000     -0.000383
      0.13485      2.92766     11.77132        -0.005959     -0.001065     -0.002325
      3.37013      2.92766     11.68383        -0.005959     -0.001065      0.002325
      6.33572      3.27418      3.86545         0.005959      0.001065      0.002325
      3.10043      3.27418      3.95294         0.005959      0.001065     -0.002325
      1.08034      6.13176      1.22044        -0.003838     -0.000134      0.002990
      4.31562      3.17099      6.59794        -0.003838      0.000134     -0.002990
      5.39023      0.07007     14.41632         0.003838      0.000134     -0.002990
      2.15495      3.03084      9.03882         0.003838     -0.000134      0.002990
      2.15495      0.07007      9.03882         0.003838      0.000134      0.002990
      2.85259      1.55046     14.31549        -0.007126     -0.000000     -0.002324
      0.38269      4.65137      6.49711         0.007126     -0.000000     -0.002324
      1.08034      3.17099      1.22044        -0.003838      0.000134      0.002990
      4.31562      6.13176      6.59794        -0.003838     -0.000134     -0.002990
      3.61798      4.65137      1.32127         0.007126     -0.000000      0.002324
      6.08788      1.55046      9.13965        -0.007126      0.000000      0.002324
      5.39023      3.03084     14.41632         0.003838     -0.000134     -0.002990
      0.13485      0.17326     11.77132        -0.005959      0.001065     -0.002325
      3.37013      0.17326     11.68383        -0.005959      0.001065      0.002325
      6.33572      6.02857      3.86545         0.005959     -0.001065      0.002325
      3.10043      6.02857      3.95294         0.005959     -0.001065     -0.002325
      1.47397      1.55046      6.25616         0.001659     -0.000000     -0.001209
      4.70925      1.55046      1.56223         0.001659     -0.000000      0.001209
      4.99660      4.65137      9.38061        -0.001659      0.000000      0.001209
      1.76132      4.65137     14.07454        -0.001659      0.000000     -0.001209
 -----------------------------------------------------------------------------------
    total drift:                               -0.000000     -0.000000      0.000000
```

The levels, in eV, are:

```
on the mesh  k = 0.0000 0.0000 0.0000  highest filled 1.0320  lowest empty 2.1728
```

The gap is 2.1728 − 1.0320 = 1.1408 eV.

Step 4:

```
point 1
DAV:  14    -0.214738391604E+03   -0.70858E-06   -0.58028E-07  1408   0.170E-02
   1 F= -.21473839E+03 E0= -.21473839E+03  d E =-.309402E-25
  in kB     -37.52571     0.85780     2.14978     0.00000     0.00000     0.00000
  largest force 25.3 meV/Å
point 2
DAV:  13    -0.214740025837E+03    0.55343E-06   -0.42225E-07  1384   0.161E-02
   1 F= -.21474003E+03 E0= -.21474003E+03  d E =-.353877E-17
  in kB     -37.85216     0.04096     1.31170     0.00000     0.00000     0.00000
  largest force 18.7 meV/Å
point 3
DAV:  22    -0.214740425637E+03    0.47173E-06   -0.63852E-07  1228   0.192E-02
   1 F= -.21474043E+03 E0= -.21474043E+03  d E =-.303732E-30
  in kB     -38.05255    -0.45947     1.13213     0.00000     0.00000     0.00000
  largest force 20.6 meV/Å
point 4
DAV:  11    -0.214740522919E+03    0.23736E-06   -0.41042E-07  1384   0.145E-02
   1 F= -.21474052E+03 E0= -.21474052E+03  d E =-.111522E-11
  in kB     -37.88681     0.16900     1.53501     0.00000     0.00000     0.00000
  largest force 4.8 meV/Å
```

The last point's cell, positions and forces are:

```
  volume of cell :      639.24
      direct lattice vectors                 reciprocal lattice vectors
     6.664685800  0.000000000  0.000000000     0.150044583  0.000000000  0.000000000
     0.000000000  6.170408551  0.000000000     0.000000000  0.162063823  0.000000000
     0.000000000  0.000000000 15.544318725     0.000000000  0.000000000  0.064332186

 POSITION                                       TOTAL-FORCE (eV/Angst)
 -----------------------------------------------------------------------------------
      1.66665      1.54260     10.59286        -0.000046      0.000000     -0.002177
      1.66570      4.62781      2.82070         0.000046     -0.000000     -0.002177
      4.99804      4.62781      4.95146         0.000046     -0.000000      0.002177
      4.99899      1.54260     12.72362        -0.000046      0.000000      0.002177
      0.15605      2.91336     11.68831        -0.003926     -0.001391     -0.002465
      3.48839      2.91336     11.62816        -0.003926     -0.001391      0.002465
      6.50864      3.25705      3.85600         0.003926      0.001391      0.002465
      3.17630      3.25705      3.91616         0.003926      0.001391     -0.002465
      1.07399      6.09359      1.21854         0.001373      0.001051      0.001957
      4.40633      3.16202      6.55362         0.001373     -0.001051     -0.001957
      5.59070      0.07682     14.32578        -0.001373     -0.001051     -0.001957
      2.25836      3.00839      8.99069        -0.001373      0.001051      0.001957
      2.25836      0.07682      8.99069        -0.001373     -0.001051      0.001957
      2.99783      1.54260     14.27557        -0.000895     -0.000000     -0.001975
      0.33452      4.62781      6.50342         0.000895      0.000000     -0.001975
      1.07399      3.16202      1.21854         0.001373     -0.001051      0.001957
      4.40633      6.09359      6.55362         0.001373      0.001051     -0.001957
      3.66686      4.62781      1.26874         0.000895     -0.000000      0.001975
      6.33017      1.54260      9.04090        -0.000895     -0.000000      0.001975
      5.59070      3.00839     14.32578        -0.001373      0.001051     -0.001957
      0.15605      0.17184     11.68831        -0.003926      0.001391     -0.002465
      3.48839      0.17184     11.62816        -0.003926      0.001391      0.002465
      6.50864      5.99857      3.85600         0.003926     -0.001391      0.002465
      3.17630      5.99857      3.91616         0.003926     -0.001391     -0.002465
      1.55092      1.54260      6.21421        -0.001390      0.000000      0.003177
      4.88327      1.54260      1.55795        -0.001390     -0.000000     -0.003177
      5.11376      4.62781      9.33011         0.001390     -0.000000     -0.003177
      1.78142      4.62781     13.98637         0.001390      0.000000      0.003177
 -----------------------------------------------------------------------------------
    total drift:                                0.000000     -0.000000      0.000000
```

The levels, in eV, are:

```
on the mesh  k = 0.0000 0.0000 0.0000  highest filled 0.9466  lowest empty 2.0167
```

The gap is 2.0167 − 0.9466 = 1.0701 eV.

Step 5:

```
point 1
DAV:  14    -0.214246090250E+03   -0.87828E-06   -0.51494E-07  1408   0.159E-02
   1 F= -.21424609E+03 E0= -.21424609E+03  d E =-.144788E-18
  in kB     -44.85797     0.63875     1.91951     0.00000     0.00000     0.00000
  largest force 21.3 meV/Å
point 2
DAV:  18    -0.214249031090E+03   -0.28791E-06   -0.35366E-06  1632   0.195E-02
   1 F= -.21424903E+03 E0= -.21424903E+03  d E =-.183944E-15
  in kB     -44.83056     0.14997     1.48818    -0.00000     0.00000     0.00000
  largest force 14.1 meV/Å
point 3
DAV:  11    -0.214249990950E+03    0.70649E-06   -0.54633E-07  1360   0.175E-02
   1 F= -.21424999E+03 E0= -.21424999E+03  d E =-.450564E-14
  in kB     -45.09304     0.13174     1.42718    -0.00000     0.00000     0.00000
  largest force 9.8 meV/Å
point 4
DAV:   7    -0.214250173821E+03   -0.18207E-06   -0.10839E-06  1360   0.264E-02
   1 F= -.21425017E+03 E0= -.21425017E+03  d E =-.130721E-13
  in kB     -45.08671     0.19433     1.47398     0.00000     0.00000     0.00000
  largest force 9.8 meV/Å
point 5
DAV:   7    -0.214250047559E+03   -0.50898E-06   -0.55708E-06  2088   0.266E-02
   1 F= -.21425005E+03 E0= -.21425005E+03  d E =-.141776E-13
  in kB     -45.07999     0.13786     1.47288     0.00000     0.00000     0.00000
  largest force 10.5 meV/Å
point 6
DAV:   7    -0.214250015191E+03   -0.13590E-05   -0.29209E-06  1712   0.251E-02
   1 F= -.21425002E+03 E0= -.21425002E+03  d E =-.106323E-13
  in kB     -45.20178    -0.01427     1.35517    -0.00000     0.00000     0.00000
  largest force 10.1 meV/Å
point 7
DAV:  11    -0.214249328579E+03   -0.13138E-05   -0.76451E-07  1360   0.195E-02
   1 F= -.21424933E+03 E0= -.21424933E+03  d E =-.448316E-14
  in kB     -45.21557     0.17024     1.57826     0.00000     0.00000     0.00000
  largest force 9.1 meV/Å
point 8
DAV:  19    -0.214249809434E+03    0.76543E-07   -0.49641E-07  1300   0.142E-02
   1 F= -.21424981E+03 E0= -.21424981E+03  d E =-.136082E-13
  in kB     -45.24564     0.17306     1.52226    -0.00000     0.00000     0.00000
  largest force 4.7 meV/Å
```

The last point's cell, positions and forces are:

```
  volume of cell :      651.62
      direct lattice vectors                 reciprocal lattice vectors
     6.864626400  0.000000000  0.000000000     0.145674352  0.000000000  0.000000000
     0.000000000  6.141994766  0.000000000     0.000000000  0.162813555  0.000000000
     0.000000000  0.000000000 15.454912796     0.000000000  0.000000000  0.064704344

 POSITION                                       TOTAL-FORCE (eV/Angst)
 -----------------------------------------------------------------------------------
      1.72748      1.53550     10.53245        -0.004225     -0.000000     -0.002008
      1.70483      4.60650      2.80499         0.004225      0.000000     -0.002008
      5.13714      4.60650      4.92247         0.004225     -0.000000      0.002008
      5.15980      1.53550     12.64992        -0.004225     -0.000000      0.002008
      0.18825      2.90230     11.60482         0.000334     -0.001192     -0.002150
      3.62057      2.90230     11.57755         0.000334     -0.001192      0.002150
      6.67637      3.23969      3.85009        -0.000334      0.001192      0.002150
      3.24406      3.23969      3.87737        -0.000334      0.001192     -0.002150
      1.05695      6.05294      1.21677        -0.001866      0.000617      0.001291
      4.48927      3.16005      6.51068        -0.001866     -0.000617     -0.001291
      5.80767      0.08905     14.23814         0.001866     -0.000617     -0.001291
      2.37536      2.98194      8.94423         0.001866      0.000617      0.001291
      2.37536      0.08905      8.94423         0.001866     -0.000617      0.001291
      3.14585      1.53550     14.24144         0.000638      0.000000      0.001268
      0.28646      4.60650      6.51398        -0.000638     -0.000000      0.001268
      1.05695      3.16005      1.21677        -0.001866     -0.000617      0.001291
      4.48927      6.05294      6.51068        -0.001866      0.000617     -0.001291
      3.71878      4.60650      1.21347        -0.000638      0.000000     -0.001268
      6.57816      1.53550      8.94093         0.000638      0.000000     -0.001268
      5.80767      2.98194     14.23814         0.001866      0.000617     -0.001291
      0.18825      0.16870     11.60482         0.000334      0.001192     -0.002150
      3.62057      0.16870     11.57755         0.000334      0.001192      0.002150
      6.67637      5.97330      3.85009        -0.000334     -0.001192      0.002150
      3.24406      5.97330      3.87737        -0.000334     -0.001192     -0.002150
      1.62488      1.53550      6.17357         0.003074     -0.000000      0.001979
      5.05719      1.53550      1.55389         0.003074     -0.000000     -0.001979
      5.23975      4.60650      9.28135        -0.003074      0.000000     -0.001979
      1.80744      4.60650     13.90102        -0.003074      0.000000      0.001979
 -----------------------------------------------------------------------------------
    total drift:                               -0.000000      0.000000      0.000000
```

The levels, in eV, are:

```
on the mesh  k = 0.0000 0.0000 0.0000  highest filled 0.8624  lowest empty 1.8625
```

The gap is 1.8625 − 0.8624 = 1.0001 eV.

Step 6:

```
point 1
DAV:  14    -0.213663430632E+03   -0.29362E-07   -0.83877E-07  1408   0.183E-02
   1 F= -.21366343E+03 E0= -.21366343E+03  d E =-.575001E-13
  in kB     -51.28982     1.19682     2.48006     0.00000     0.00000     0.00000
  largest force 24.4 meV/Å
point 2
DAV:   9    -0.213668467758E+03   -0.11207E-05   -0.12768E-05  2400   0.295E-02
   1 F= -.21366847E+03 E0= -.21366847E+03  d E =-.809529E-29
  in kB     -50.91112     0.15043     1.51737     0.00000     0.00000     0.00000
  largest force 16.2 meV/Å
point 3
DAV:  14    -0.213668814948E+03   -0.23870E-06   -0.10316E-06  1360   0.239E-02
   1 F= -.21366881E+03 E0= -.21366881E+03  d E =-.191413E-26
  in kB     -50.67040    -0.05474     1.11989    -0.00000     0.00000     0.00000
  largest force 16.2 meV/Å
point 4
DAV:   8    -0.213669176414E+03    0.97583E-06   -0.92810E-06  2200   0.276E-02
   1 F= -.21366918E+03 E0= -.21366918E+03  d E =-.424562E-27
  in kB     -50.44477     0.58080     1.97891     0.00000     0.00000     0.00000
  largest force 30.2 meV/Å
point 5
DAV:  12    -0.213668255933E+03   -0.71438E-06   -0.85165E-07  1408   0.150E-02
   1 F= -.21366826E+03 E0= -.21366826E+03  d E =-.180268E-26
  in kB     -51.55184    -0.27368     1.11105    -0.00000     0.00000     0.00000
  largest force 15.6 meV/Å
point 6
DAV:  11    -0.213669218151E+03   -0.33728E-06   -0.79772E-07  1352   0.114E-02
   1 F= -.21366922E+03 E0= -.21366922E+03  d E =-.128404E-25
  in kB     -51.23722    -0.13862     1.26421     0.00000     0.00000     0.00000
  largest force 8.7 meV/Å
point 7
DAV:  10    -0.213669148131E+03   -0.15566E-06   -0.51370E-07  1288   0.148E-02
   1 F= -.21366915E+03 E0= -.21366915E+03  d E =-.327622E-25
  in kB     -51.26030     0.09565     1.47695     0.00000     0.00000     0.00000
  largest force 11.3 meV/Å
point 8
DAV:   6    -0.213669242379E+03   -0.34316E-06   -0.86832E-06  2032   0.257E-02
   1 F= -.21366924E+03 E0= -.21366924E+03  d E =-.778595E-25
  in kB     -51.10773     0.11457     1.49020     0.00000     0.00000     0.00000
  largest force 9.3 meV/Å
point 9
DAV:   7    -0.213669318782E+03    0.16698E-06   -0.10173E-06  1368   0.247E-02
   1 F= -.21366932E+03 E0= -.21366932E+03  d E =-.938638E-25
  in kB     -51.15463     0.15725     1.49259     0.00000     0.00000     0.00000
  largest force 13.8 meV/Å
```

The last point's cell, positions and forces are:

```
  volume of cell :      665.98
      direct lattice vectors                 reciprocal lattice vectors
     7.070565200  0.000000000  0.000000000     0.141431409  0.000000000  0.000000000
     0.000000000  6.122005293  0.000000000     0.000000000  0.163345171  0.000000000
     0.000000000  0.000000000 15.385473258     0.000000000  0.000000000  0.064996376

 POSITION                                       TOTAL-FORCE (eV/Angst)
 -----------------------------------------------------------------------------------
      1.74100      1.53050     10.45778        -0.013697      0.000000     -0.001679
      1.79428      4.59150      2.76504         0.013697     -0.000000     -0.001679
      5.32956      4.59150      4.92769         0.013697     -0.000000      0.001679
      5.27629      1.53050     12.62043        -0.013697      0.000000      0.001679
      0.21130      2.90880     11.52191         0.007165     -0.000621      0.002884
      3.74658      2.90880     11.55630         0.007165     -0.000621     -0.002884
      6.85927      3.21321      3.86356        -0.007165      0.000621     -0.002884
      3.32399      3.21321      3.82918        -0.007165      0.000621      0.002884
      1.06185      6.02837      1.21090        -0.002536      0.002459     -0.002913
      4.59713      3.15464      6.48184        -0.002536     -0.002459      0.002913
      6.00872      0.09364     14.17457         0.002536     -0.002459      0.002913
      2.47343      2.96736      8.90364         0.002536      0.002459     -0.002913
      2.47343      0.09364      8.90364         0.002536     -0.002459     -0.002913
      3.29104      1.53050     14.21465         0.000432      0.000000      0.003188
      0.24425      4.59150      6.52191        -0.000432      0.000000      0.003188
      1.06185      3.15464      1.21090        -0.002536     -0.002459     -0.002913
      4.59713      6.02837      6.48184        -0.002536      0.002459      0.002913
      3.77953      4.59150      1.17083        -0.000432      0.000000     -0.003188
      6.82632      1.53050      8.86356         0.000432      0.000000     -0.003188
      6.00872      2.96736     14.17457         0.002536      0.002459      0.002913
      0.21130      0.15220     11.52191         0.007165      0.000621      0.002884
      3.74658      0.15220     11.55630         0.007165      0.000621     -0.002884
      6.85927      5.96980      3.86356        -0.007165     -0.000621     -0.002884
      3.32399      5.96980      3.82918        -0.007165     -0.000621      0.002884
      1.71362      1.53050      6.13552         0.002098     -0.000000     -0.000762
      5.24891      1.53050      1.55721         0.002098     -0.000000      0.000762
      5.35694      4.59150      9.24995        -0.002098     -0.000000      0.000762
      1.82166      4.59150     13.82826        -0.002098      0.000000     -0.000762
 -----------------------------------------------------------------------------------
    total drift:                                0.000000     -0.000000     -0.000000
```

The levels, in eV, are:

```
on the mesh  k = 0.0000 0.0000 0.0000  highest filled 0.7753  lowest empty 1.6931
```

The gap is 1.6931 − 0.7753 = 0.9178 eV.

Step 7:

```
point 1
DAV:  15    -0.213019841939E+03    0.49555E-06   -0.34882E-07  1408   0.142E-02
   1 F= -.21301984E+03 E0= -.21301984E+03  d E =-.829540E-19
  in kB     -53.92793     1.22871     2.46731     0.00000     0.00000     0.00000
  largest force 12.5 meV/Å
point 2
DAV:  12    -0.213025145408E+03    0.12166E-05   -0.57868E-07  1408   0.169E-02
   1 F= -.21302515E+03 E0= -.21302515E+03  d E =-.388113E-17
  in kB     -52.67977     0.11437     1.46748     0.00000     0.00000     0.00000
  largest force 7.7 meV/Å
point 3
DAV:  10    -0.213025819373E+03    0.12085E-05   -0.12341E-06  1456   0.223E-02
   1 F= -.21302582E+03 E0= -.21302582E+03  d E =-.102550E-16
  in kB     -52.31555     0.15523     1.50181    -0.00000     0.00000     0.00000
  largest force 4.6 meV/Å
```

The last point's cell, positions and forces are:

```
  volume of cell :      684.40
      direct lattice vectors                 reciprocal lattice vectors
     7.282682200  0.000000000  0.000000000     0.137312047  0.000000000  0.000000000
     0.000000000  6.135127990  0.000000000     0.000000000  0.162995785  0.000000000
     0.000000000  0.000000000 15.317749470     0.000000000  0.000000000  0.065283742

 POSITION                                       TOTAL-FORCE (eV/Angst)
 -----------------------------------------------------------------------------------
      1.71387      1.53378     10.33766         0.003495      0.000000      0.002705
      1.92747      4.60135      2.67879        -0.003495      0.000000      0.002705
      5.56882      4.60135      4.98009        -0.003495      0.000000     -0.002705
      5.35521      1.53378     12.63896         0.003495      0.000000     -0.002705
      0.27647      2.94015     11.43151        -0.002207     -0.003004      0.001034
      3.91781      2.94015     11.54512        -0.002207     -0.003004     -0.001034
      7.00622      3.19498      3.88624         0.002207      0.003004     -0.001034
      3.36487      3.19498      3.77263         0.002207      0.003004      0.001034
      1.06827      6.03499      1.20122        -0.003388      0.001756     -0.002585
      4.70961      3.16770      6.45766        -0.003388     -0.001756      0.002585
      6.21441      0.10013     14.11653         0.003388     -0.001756      0.002585
      2.57307      2.96743      8.86009         0.003388      0.001756     -0.002585
      2.57307      0.10013      8.86009         0.003388     -0.001756     -0.002585
      3.45550      1.53378     14.20190        -0.001286      0.000000     -0.001518
      0.18584      4.60135      6.54302         0.001286      0.000000     -0.001518
      1.06827      3.16770      1.20122        -0.003388     -0.001756     -0.002585
      4.70961      6.03499      6.45766        -0.003388      0.001756      0.002585
      3.82718      4.60135      1.11585         0.001286      0.000000      0.001518
      7.09684      1.53378      8.77473        -0.001286      0.000000      0.001518
      6.21441      2.96743     14.11653         0.003388      0.001756      0.002585
      0.27647      0.12742     11.43151        -0.002207      0.003004      0.001034
      3.91781      0.12742     11.54512        -0.002207      0.003004     -0.001034
      7.00622      6.00771      3.88624         0.002207     -0.003004     -0.001034
      3.36487      6.00771      3.77263         0.002207     -0.003004      0.001034
      1.80365      1.53378      6.08661        -0.004340      0.000000     -0.001515
      5.44499      1.53378      1.57226        -0.004340      0.000000      0.001515
      5.47904      4.60135      9.23114         0.004340      0.000000      0.001515
      1.83769      4.60135     13.74549         0.004340      0.000000     -0.001515
 -----------------------------------------------------------------------------------
    total drift:                               -0.000000     -0.000000      0.000000
```

The levels, in eV, are:

```
on the mesh  k = 0.0000 0.0000 0.0000  highest filled 0.6768  lowest empty 1.4907
```

The gap is 1.4907 − 0.6768 = 0.8139 eV.

Step 8:

```
point 1
DAV:  12    -0.212301276055E+03   -0.11753E-05   -0.39074E-06  1776   0.223E-02
   1 F= -.21230128E+03 E0= -.21230128E+03  d E =-.181029E-20
  in kB     -61.31894    -2.35691    -2.01039     0.00000     0.00000     0.00000
  largest force 102.1 meV/Å
point 2
DAV:  15    -0.212394925282E+03   -0.57576E-06   -0.49209E-06  1872   0.291E-02
   1 F= -.21239493E+03 E0= -.21239493E+03  d E =-.234554E-23
  in kB     -49.22933     0.84687     2.37118     0.00000     0.00000     0.00000
  largest force 68.6 meV/Å
point 3
DAV:  14    -0.212403871407E+03   -0.94200E-06   -0.10162E-06  1312   0.201E-02
   1 F= -.21240387E+03 E0= -.21240387E+03  d E =-.719251E-23
  in kB     -47.99793     0.65707     1.68270     0.00000     0.00000     0.00000
  largest force 32.7 meV/Å
point 4
DAV:  14    -0.212406164783E+03    0.12341E-05   -0.96383E-07  1352   0.192E-02
   1 F= -.21240616E+03 E0= -.21240616E+03  d E =-.200418E-23
  in kB     -48.43396    -0.01261     1.33830    -0.00000     0.00000     0.00000
  largest force 17.1 meV/Å
point 5
DAV:  13    -0.212406630040E+03   -0.96423E-06   -0.70749E-07  1300   0.142E-02
   1 F= -.21240663E+03 E0= -.21240663E+03  d E =-.920441E-23
  in kB     -47.51683     0.30658     1.74155    -0.00000     0.00000     0.00000
  largest force 11.1 meV/Å
point 6
DAV:   8    -0.212406542997E+03    0.21578E-06   -0.10338E-06  1432   0.182E-02
   1 F= -.21240654E+03 E0= -.21240654E+03  d E =-.596771E-23
  in kB     -48.00682     0.26238     1.61432     0.00000     0.00000     0.00000
  largest force 7.2 meV/Å
```

The last point's cell, positions and forces are:

```
  volume of cell :      707.25
      direct lattice vectors                 reciprocal lattice vectors
     7.501162700  0.000000000  0.000000000     0.133312666  0.000000000  0.000000000
     0.000000000  6.168545281  0.000000000     0.000000000  0.162112776  0.000000000
     0.000000000  0.000000000 15.284771964     0.000000000  0.000000000  0.065424594

 POSITION                                       TOTAL-FORCE (eV/Angst)
 -----------------------------------------------------------------------------------
      1.64832      1.54214     10.20008         0.001118      0.000000      0.000823
      2.10226      4.62641      2.55770        -0.001118      0.000000      0.000823
      5.85284      4.62641      5.08469        -0.001118      0.000000     -0.000823
      5.39890      1.54214     12.72708         0.001118      0.000000     -0.000823
      0.38311      2.99842     11.34734        -0.002648      0.001761      0.000945
      4.13369      2.99842     11.57981        -0.002648      0.001761     -0.000945
      7.11805      3.17012      3.93743         0.002648     -0.001761     -0.000945
      3.36747      3.17012      3.70496         0.002648     -0.001761      0.000945
      1.08709      6.05501      1.19308        -0.000908      0.001475     -0.002007
      4.83767      3.19781      6.44930        -0.000908     -0.001475      0.002007
      6.41407      0.11354     14.09169         0.000908     -0.001475      0.002007
      2.66349      2.97074      8.83547         0.000908      0.001475     -0.002007
      2.66349      0.11354      8.83547         0.000908     -0.001475     -0.002007
      3.58336      1.54214     14.22679         0.002574      0.000000     -0.003328
      0.16723      4.62641      6.58440        -0.002574      0.000000     -0.003328
      1.08709      3.19781      1.19308        -0.000908     -0.001475     -0.002007
      4.83767      6.05501      6.44930        -0.000908      0.001475      0.002007
      3.91781      4.62641      1.05799        -0.002574      0.000000      0.003328
      7.33394      1.54214      8.70037         0.002574      0.000000      0.003328
      6.41407      2.97074     14.09169         0.000908      0.001475      0.002007
      0.38311      0.08585     11.34734        -0.002648     -0.001761      0.000945
      4.13369      0.08585     11.57981        -0.002648     -0.001761     -0.000945
      7.11805      6.08270      3.93743         0.002648      0.001761     -0.000945
      3.36747      6.08270      3.70496         0.002648      0.001761      0.000945
      1.89705      1.54214      6.04555         0.007182      0.000000      0.000993
      5.64763      1.54214      1.59683         0.007182      0.000000     -0.000993
      5.60411      4.62641      9.23922        -0.007182      0.000000     -0.000993
      1.85353      4.62641     13.68794        -0.007182      0.000000      0.000993
 -----------------------------------------------------------------------------------
    total drift:                               -0.000000      0.000000     -0.000000
```

The levels, in eV, are:

```
on the mesh  k = 0.0000 0.0000 0.0000  highest filled 0.5618  lowest empty 1.2502
```

The gap is 1.2502 − 0.5618 = 0.6884 eV.

The table follows the longest of each kind of bond that the unstrained crystal has, which are the contacts within 1.2 times an atom's nearest distance and under 1 Å longer than the sum of the covalent radii, or else under 1.1 times that sum, counting only a cation's distances to anions. Together, the steps are:

| strain (%) | stress (GPa) | energy (meV/atom) | volume (Å³/atom) | space group | gap on the mesh (eV) | longest Na–O (Å) | longest Na–Sb (Å) |
| --- | --- | --- | --- | --- | --- | --- | --- |
| 0.00 | 0.212 | 0.00 | 21.221 | Pnma | 1.362 | 2.423 | 3.322 |
| 3.00 | 1.293 | 3.09 | 21.609 | Pnma | 1.280 | 2.449 | 3.336 |
| 6.09 | 2.197 | 10.19 | 21.994 | Pnma | 1.208 | 2.469 | 3.350 |
| 9.27 | 2.981 | 20.84 | 22.410 | Pnma | 1.141 | 2.503 | 3.358 |
| 12.55 | 3.774 | 35.09 | 22.830 | Pnma | 1.070 | 2.532 | 3.378 |
| 15.93 | 4.510 | 52.61 | 23.272 | Pnma | 1.000 | 2.567 | 3.404 |
| 19.41 | 5.101 | 73.35 | 23.785 | Pnma | 0.918 | 2.670 | 3.420 |
| 22.99 | 5.218 | 96.33 | 24.443 | Pnma | 0.814 | 2.880 | 3.498 |
| 26.68 | 4.787 | 118.45 | 25.259 | Pnma | 0.688 | 3.194 | 3.577 |

In the relaxed steps the other five stresses stay within 0.021 GPa of the unstrained cell's. The first step's rise in stress over its strain is 36.0 GPa, where the elastic tensor, calculated separately, gives 38.7 for a very small one. The work of a step is the mean of stress times volume at its two ends, times its logarithmic strain, summed over the components. Up to step 7 that comes to 97.2 meV per atom, against a rise in energy of 96.3.

The highest stress is 5.22 GPa, at step 7, so the peak lies at a strain between 19.4 and 26.7%. If the curve bends downwards, no step rises by more than the one before it, so the peak is at most 2 × 5.101 − 4.510 = 5.69 GPa. The strength is then 5.22 to 5.69 GPa. At step 8 the bond that has stretched most in proportion, which need not be the longest, is Na–O, from 2.37 Å at rest to 3.19.

### The shear on (0 0 −1) along [1 0 0]

In Cartesian axes the plane's normal is (0.00, 0.00, -1.00), and the side that it faces slides along (1.00, 0.00, 0.00). Each step adds a strain of 4% to the last cell. At step 6 the stress fell when the relaxation started from the guess, so that run is set aside, and from that step on the listings are of runs without one.

Step 1:

```
point 1
DAV:  18    -0.215673082717E+03    0.10864E-05   -0.39130E-07  1408   0.136E-02
   1 F= -.21567308E+03 E0= -.21567308E+03  d E =-.101190E-22
  in kB      -2.22810    -0.12167     1.39955     0.00000     0.00000     6.99941
  largest force 16.7 meV/Å
point 2
DAV:  11    -0.215674161656E+03    0.10911E-05   -0.11631E-06  1424   0.206E-02
   1 F= -.21567416E+03 E0= -.21567416E+03  d E =-.183385E-18
  in kB      -2.35354     0.04630     1.33621     0.00000     0.00000     6.90428
  largest force 18.0 meV/Å
point 3
DAV:   7    -0.215674663958E+03    0.11317E-05   -0.10319E-05  2512   0.385E-02
   1 F= -.21567466E+03 E0= -.21567466E+03  d E =-.591016E-20
  in kB      -2.27117     0.19481     1.44482     0.00000     0.00000     6.81858
  largest force 12.5 meV/Å
point 4
DAV:   9    -0.215674956535E+03    0.60466E-06   -0.10749E-06  1384   0.276E-02
   1 F= -.21567496E+03 E0= -.21567496E+03  d E =-.416934E-18
  in kB      -2.35463    -0.05130     1.26543     0.00000     0.00000     6.90758
  largest force 9.6 meV/Å
point 5
DAV:   7    -0.215675073454E+03    0.11918E-05   -0.21238E-06  1568   0.226E-02
   1 F= -.21567507E+03 E0= -.21567507E+03  d E =-.179555E-17
  in kB      -2.35121    -0.06206     1.29822     0.00000     0.00000     6.80547
  largest force 7.3 meV/Å
```

The last point's cell, positions and forces are:

```
  volume of cell :      593.97
      direct lattice vectors                 reciprocal lattice vectors
     5.906952239 -0.000000000 -0.000000000     0.169292041  0.000000000  0.006744472
    -0.000000000  6.316774426  0.000000000     0.000000000  0.158308645  0.000000000
    -0.634186581  0.000000000 15.918627668     0.000000000  0.000000000  0.062819486

 POSITION                                       TOTAL-FORCE (eV/Angst)
 -----------------------------------------------------------------------------------
      0.96498      1.57919     10.83517         0.001587      0.000000      0.000627
      1.38973      4.73758      2.86733         0.002550      0.000000     -0.001687
      4.30778      4.73758      5.08345        -0.001587      0.000000     -0.000627
      3.88303      1.57919     13.05129        -0.002550      0.000000      0.001687
     -0.39681      2.99114     12.04496        -0.002873     -0.000700      0.000684
      2.54810      2.99302     11.85738        -0.001708     -0.001446      0.000057
      5.66958      3.32563      3.87367         0.002873      0.000700     -0.000684
      2.72466      3.32375      4.06124         0.001708      0.001446     -0.000057
      1.05561      6.27902      1.23977         0.000618      0.000035     -0.000162
      3.86154      3.21125      6.73681        -0.006583      0.002262     -0.000348
      4.21716      0.03775     14.67886        -0.000618     -0.000035      0.000162
      1.41123      3.10552      9.18182         0.006583     -0.002262      0.000348
      1.41123      0.05286      9.18182         0.006583      0.002262      0.000348
      1.83274      1.57919     14.44798         0.003675      0.000000      0.005459
      0.37745      4.73758      6.40319         0.000189      0.000000      0.007299
      1.05561      3.19614      1.23977         0.000618     -0.000035     -0.000162
      3.86154      6.26391      6.73681        -0.006583     -0.002262     -0.000348
      3.44003      4.73758      1.47065        -0.003675      0.000000     -0.005459
      4.89532      1.57919      9.51544        -0.000189      0.000000     -0.007299
      4.21716      3.12064     14.67886        -0.000618      0.000035      0.000162
     -0.39681      0.16725     12.04496        -0.002873      0.000700      0.000684
      2.54810      0.16537     11.85738        -0.001708      0.001446      0.000057
      5.66958      6.14953      3.87367         0.002873     -0.000700     -0.000684
      2.72466      6.15141      4.06124         0.001708     -0.001446     -0.000057
      1.06455      1.57919      6.35520        -0.003587      0.000000      0.000114
      4.14904      1.57919      1.56594        -0.002691      0.000000     -0.002073
      4.20822      4.73758      9.56343         0.003587      0.000000     -0.000114
      1.12372      4.73758     14.35269         0.002691      0.000000      0.002073
 -----------------------------------------------------------------------------------
    total drift:                                0.000000      0.000000      0.000000
```

The levels, in eV, are:

```
on the mesh  k = 0.0000 0.0000 0.0000  highest filled 1.3375  lowest empty 2.6544
```

The gap is 2.6544 − 1.3375 = 1.3169 eV.

Step 2:

```
point 1
DAV:  13    -0.215536846853E+03   -0.74277E-06   -0.74257E-07  1456   0.189E-02
   1 F= -.21553685E+03 E0= -.21553685E+03  d E =-.493399E-27
  in kB      -2.23974    -0.11178     1.24834     0.00000     0.00000    12.33653
  largest force 14.7 meV/Å
point 2
DAV:  11    -0.215537226939E+03   -0.24401E-06   -0.78321E-07  1360   0.202E-02
   1 F= -.21553723E+03 E0= -.21553723E+03  d E =-.122012E-24
  in kB      -2.18779     0.05366     1.41002     0.00000     0.00000    12.28115
  largest force 9.8 meV/Å
point 3
DAV:   8    -0.215536766703E+03   -0.11830E-05   -0.11684E-06  1440   0.215E-02
   1 F= -.21553677E+03 E0= -.21553677E+03  d E =-.199840E-24
  in kB      -2.17670     0.09670     1.45711     0.00000     0.00000    12.46101
  largest force 11.3 meV/Å
point 4
DAV:   9    -0.215537140301E+03   -0.32847E-06   -0.73985E-07  1312   0.188E-02
   1 F= -.21553714E+03 E0= -.21553714E+03  d E =-.183015E-23
  in kB      -2.24801     0.06671     1.38389     0.00000     0.00000    12.34684
  largest force 5.2 meV/Å
```

The last point's cell, positions and forces are:

```
  volume of cell :      594.22
      direct lattice vectors                 reciprocal lattice vectors
     5.882332626  0.000000000 -0.000000000     0.170000587  0.000000000  0.013472349
     0.000000000  6.325316600 -0.000000000     0.000000000  0.158094853  0.000000000
    -1.265634545 -0.000000000 15.970386716     0.000000000  0.000000000  0.062615891

 POSITION                                       TOTAL-FORCE (eV/Angst)
 -----------------------------------------------------------------------------------
      0.45609      1.58133     10.87445         0.000206      0.000000      0.000354
      1.28235      4.74399      2.87612         0.000731      0.000000      0.000810
      4.16061      4.74399      5.09594        -0.000206      0.000000     -0.000354
      3.33435      1.58133     13.09427        -0.000731      0.000000     -0.000810
     -0.91027      2.99871     12.09773        -0.001700      0.000493      0.000162
      2.00568      2.99905     11.90573         0.001447     -0.001099      0.000259
      5.52697      3.32661      3.87266         0.001700     -0.000493     -0.000162
      2.61102      3.32627      4.06466        -0.001447      0.001099     -0.000259
      1.00652      6.29482      1.25330        -0.000193     -0.000635      0.005065
      3.66755      3.23235      6.76711        -0.003181     -0.000961     -0.001493
      3.61018      0.03049     14.71709         0.000193      0.000635     -0.005065
      0.94915      3.09297      9.20328         0.003181      0.000961      0.001493
      0.94915      0.06969      9.20328         0.003181     -0.000961      0.001493
      1.23631      1.58133     14.52151         0.002359      0.000000      0.001107
      0.27546      4.74399      6.34423        -0.004110      0.000000      0.001319
      1.00652      3.19315      1.25330        -0.000193      0.000635      0.005065
      3.66755      6.25562      6.76711        -0.003181      0.000961     -0.001493
      3.38039      4.74399      1.44888        -0.002359      0.000000     -0.001107
      4.34124      1.58133      9.62616         0.004110      0.000000     -0.001319
      3.61018      3.13216     14.71709         0.000193     -0.000635     -0.005065
     -0.91027      0.16395     12.09773        -0.001700     -0.000493      0.000162
      2.00568      0.16361     11.90573         0.001447      0.001099      0.000259
      5.52697      6.16136      3.87266         0.001700      0.000493     -0.000162
      2.61102      6.16170      4.06466        -0.001447     -0.001099     -0.000259
      0.88694      1.58133      6.35183         0.001494      0.000000     -0.004205
      4.07054      1.58133      1.55504         0.004590      0.000000      0.002477
      3.72976      4.74399      9.61855        -0.001494      0.000000      0.004205
      0.54616      4.74399     14.41534        -0.004590      0.000000     -0.002477
 -----------------------------------------------------------------------------------
    total drift:                                0.000000     -0.000000     -0.000000
```

The levels, in eV, are:

```
on the mesh  k = 0.0000 0.0000 0.0000  highest filled 1.4123  lowest empty 2.6368
```

The gap is 2.6368 − 1.4123 = 1.2245 eV.

Step 3:

```
point 1
DAV:  13    -0.215327375197E+03    0.87158E-06   -0.70297E-07  1456   0.193E-02
   1 F= -.21532738E+03 E0= -.21532738E+03  d E =-.825650E-16
  in kB      -2.14873     0.11533     1.13137     0.00000     0.00000    16.70283
  largest force 14.9 meV/Å
point 2
DAV:   8    -0.215326478743E+03    0.18391E-06   -0.46529E-06  2024   0.196E-02
   1 F= -.21532648E+03 E0= -.21532648E+03  d E =-.296419E-15
  in kB      -2.40338    -0.01225     1.45746     0.00000     0.00000    16.94784
  largest force 44.6 meV/Å
point 3
DAV:  17    -0.215311538920E+03   -0.74229E-06   -0.48137E-07  1336   0.149E-02
   1 F= -.21531154E+03 E0= -.21531154E+03  d E =-.666553E-16
  in kB      -2.61537    -0.17147     2.00060     0.00000     0.00000    17.87364
  largest force 69.9 meV/Å
point 4
DAV:  15    -0.215326386701E+03    0.55492E-06   -0.49245E-07  1408   0.150E-02
   1 F= -.21532639E+03 E0= -.21532639E+03  d E =-.109473E-14
  in kB      -2.33863    -0.04258     1.57007     0.00000     0.00000    17.16045
  largest force 24.3 meV/Å
point 5
DAV:  10    -0.215326476761E+03   -0.33255E-06   -0.61066E-06  1920   0.235E-02
   1 F= -.21532648E+03 E0= -.21532648E+03  d E =-.108714E-14
  in kB      -2.35054     0.06641     1.49886     0.00000     0.00000    17.30020
  largest force 16.3 meV/Å
point 6
DAV:  11    -0.215327175353E+03   -0.63269E-06   -0.87850E-07  1384   0.232E-02
   1 F= -.21532718E+03 E0= -.21532718E+03  d E =-.409752E-14
  in kB      -2.20127     0.06524     1.28770     0.00000     0.00000    17.04604
  largest force 12.5 meV/Å
point 7
DAV:   8    -0.215327152188E+03   -0.43827E-07   -0.76903E-07  1360   0.192E-02
   1 F= -.21532715E+03 E0= -.21532715E+03  d E =-.402369E-14
  in kB      -2.24456     0.05671     1.32389     0.00000     0.00000    17.11726
  largest force 6.6 meV/Å
```

The last point's cell, positions and forces are:

```
  volume of cell :      594.30
      direct lattice vectors                 reciprocal lattice vectors
     5.851654850 -0.000000000  0.000000000     0.170891829 -0.000000000  0.020210910
     0.000000000  6.340062096  0.000000000     0.000000000  0.157727162  0.000000000
    -1.894517829  0.000000000 16.018953140    -0.000000000  0.000000000  0.062426052

 POSITION                                       TOTAL-FORCE (eV/Angst)
 -----------------------------------------------------------------------------------
     -0.05338      1.58502     10.90696         0.001160      0.000000      0.000461
      1.16854      4.75505      2.88563        -0.000749      0.000000      0.000675
      4.01051      4.75505      5.11199        -0.001160      0.000000     -0.000461
      2.78859      1.58502     13.13332         0.000749      0.000000     -0.000675
     -1.42100      3.00645     12.14487        -0.003098     -0.000008      0.000036
      1.47160      3.00719     11.95002         0.001105      0.000376      0.002117
      5.37813      3.33361      3.87409         0.003098      0.000008     -0.000036
      2.48554      3.33287      4.06893        -0.001105     -0.000376     -0.002117
      0.96053      6.31201      1.26634         0.004249     -0.000695      0.002221
      3.47741      3.25028      6.78938        -0.002058     -0.001563     -0.000914
      2.99661      0.02805     14.75262        -0.004249      0.000695     -0.002221
      0.47973      3.08978      9.22958         0.002058      0.001563      0.000914
      0.47973      0.08025      9.22958         0.002058     -0.001563      0.000914
      0.61038      1.58502     14.58675        -0.003691      0.000000     -0.003175
      0.18227      4.75505      6.31359         0.000221      0.000000     -0.001393
      0.96053      3.19809      1.26634         0.004249      0.000695      0.002221
      3.47741      6.25981      6.78938        -0.002058      0.001563     -0.000914
      3.34675      4.75505      1.43221         0.003691      0.000000      0.003175
      3.77486      1.58502      9.70536        -0.000221      0.000000      0.001393
      2.99661      3.14198     14.75262        -0.004249     -0.000695     -0.002221
     -1.42100      0.16358     12.14487        -0.003098      0.000008      0.000036
      1.47160      0.16284     11.95002         0.001105     -0.000376      0.002117
      5.37813      6.17648      3.87409         0.003098     -0.000008     -0.000036
      2.48554      6.17722      4.06893        -0.001105      0.000376     -0.002117
      0.71432      1.58502      6.35822         0.006559      0.000000     -0.000110
      3.99121      1.58502      1.54754         0.000569      0.000000      0.000449
      3.24282      4.75505      9.66073        -0.006559      0.000000      0.000110
     -0.03408      4.75505     14.47141        -0.000569      0.000000     -0.000449
 -----------------------------------------------------------------------------------
    total drift:                               -0.000000      0.000000     -0.000000
```

The levels, in eV, are:

```
on the mesh  k = 0.0000 0.0000 0.0000  highest filled 1.4957  lowest empty 2.6092
```

The gap is 2.6092 − 1.4957 = 1.1135 eV.

Step 4:

```
point 1
DAV:  15    -0.215053299603E+03    0.40959E-06   -0.42649E-07  1432   0.152E-02
   1 F= -.21505330E+03 E0= -.21505330E+03  d E =-.593745E-20
  in kB      -2.30491     0.19496     1.09111     0.00000     0.00000    21.15784
  largest force 26.8 meV/Å
point 2
DAV:  10    -0.215055206718E+03    0.73594E-06   -0.28622E-06  1800   0.223E-02
   1 F= -.21505521E+03 E0= -.21505521E+03  d E =-.604236E-18
  in kB      -2.19677     0.15767     1.42150     0.00000     0.00000    20.64826
  largest force 16.4 meV/Å
point 3
DAV:  10    -0.215055194621E+03    0.61005E-07   -0.61490E-06  1808   0.238E-02
   1 F= -.21505519E+03 E0= -.21505519E+03  d E =-.415569E-19
  in kB      -2.29520     0.02867     1.35855     0.00000     0.00000    20.55383
  largest force 13.0 meV/Å
point 4
DAV:  11    -0.215055355876E+03   -0.54567E-06   -0.88925E-07  1360   0.219E-02
   1 F= -.21505536E+03 E0= -.21505536E+03  d E =-.126124E-17
  in kB      -2.32757    -0.09894     1.32719     0.00000     0.00000    20.63777
  largest force 10.8 meV/Å
point 5
DAV:  10    -0.215055182709E+03    0.64008E-06   -0.72185E-06  2024   0.179E-02
   1 F= -.21505518E+03 E0= -.21505518E+03  d E =-.632057E-17
  in kB      -2.36778    -0.01258     1.36788     0.00000     0.00000    20.55901
  largest force 15.2 meV/Å
point 6
DAV:   9    -0.215055464427E+03   -0.13561E-05   -0.11736E-06  1384   0.213E-02
   1 F= -.21505546E+03 E0= -.21505546E+03  d E =-.497123E-17
  in kB      -2.30785     0.04910     1.33696     0.00000     0.00000    20.62530
  largest force 15.5 meV/Å
point 7
DAV:   6    -0.215055447947E+03   -0.13617E-05   -0.12750E-05  2368   0.278E-02
   1 F= -.21505545E+03 E0= -.21505545E+03  d E =-.807944E-17
  in kB      -2.29640     0.05389     1.35947     0.00000     0.00000    20.60624
  largest force 8.1 meV/Å
```

The last point's cell, positions and forces are:

```
  volume of cell :      594.40
      direct lattice vectors                 reciprocal lattice vectors
     5.820148058  0.000000000 -0.000000000     0.171816935  0.000000000  0.026995388
    -0.000000000  6.363331900  0.000000000     0.000000000  0.157150376  0.000000000
    -2.521625340 -0.000000000 16.049331688     0.000000000  0.000000000  0.062307890

 POSITION                                       TOTAL-FORCE (eV/Angst)
 -----------------------------------------------------------------------------------
     -0.56873      1.59083     10.90521         0.003244     -0.000000     -0.001283
      1.04845      4.77250      2.91112        -0.002906      0.000000      0.001148
      3.86725      4.77250      5.14412        -0.003244      0.000000      0.001283
      2.25007      1.59083     13.13821         0.002906     -0.000000     -0.001148
      3.87810      3.01555     12.13925         0.000701      0.000195      0.000966
      0.92984      3.01472     11.97425        -0.000255     -0.001852      0.000636
     -0.57958      3.34778      3.91008        -0.000701     -0.000195     -0.000966
      2.36868      3.34861      4.07508         0.000255      0.001852     -0.000636
      0.90991      6.33568      1.30027        -0.002392      0.000331      0.000603
      3.29394      3.26820      6.80151         0.000819     -0.000454      0.000390
      2.38861      0.02765     14.74906         0.002392     -0.000331     -0.000603
      0.00459      3.09513      9.24783        -0.000819      0.000454     -0.000390
      0.00459      0.08653      9.24783        -0.000819     -0.000454     -0.000390
     -0.03779      1.59083     14.65284         0.008057      0.000000     -0.001100
      0.09874      4.77250      6.34181         0.001226     -0.000000      0.000411
      0.90991      3.20932      1.30027        -0.002392     -0.000331      0.000603
      3.29394      6.27680      6.80151         0.000819      0.000454      0.000390
      3.33631      4.77250      1.39649        -0.008057      0.000000      0.001100
      3.19978      1.59083      9.70752        -0.001226     -0.000000     -0.000411
      2.38861      3.15401     14.74906         0.002392      0.000331     -0.000603
      3.87810      0.16612     12.13925         0.000701     -0.000195      0.000966
      0.92984      0.16695     11.97425        -0.000255      0.001852      0.000636
     -0.57958      6.19721      3.91008        -0.000701      0.000195     -0.000966
      2.36868      6.19639      4.07508         0.000255     -0.001852     -0.000636
      0.55334      1.59083      6.38582         0.000880      0.000000     -0.000067
      3.91658      1.59083      1.55191         0.001602      0.000000      0.000650
      2.74518      4.77250      9.66351        -0.000880     -0.000000      0.000067
     -0.61806      4.77250     14.49742        -0.001602     -0.000000     -0.000650
 -----------------------------------------------------------------------------------
    total drift:                                0.000000     -0.000000     -0.000000
```

The levels, in eV, are:

```
on the mesh  k = 0.0000 0.0000 0.0000  highest filled 1.5605  lowest empty 2.5699
```

The gap is 2.5699 − 1.5605 = 1.0094 eV.

Step 5:

```
point 1
DAV:  12    -0.214734778220E+03   -0.85779E-06   -0.69542E-07  1528   0.191E-02
   1 F= -.21473478E+03 E0= -.21473478E+03  d E =-.184215E-25
  in kB      -2.32769    -0.06787     1.49409     0.00000     0.00000    23.02846
  largest force 25.6 meV/Å
point 2
DAV:  11    -0.214736920401E+03    0.63672E-06   -0.10367E-06  1448   0.199E-02
   1 F= -.21473692E+03 E0= -.21473692E+03  d E =-.389382E-28
  in kB      -2.31010    -0.01347     1.58626     0.00000     0.00000    23.03010
  largest force 14.3 meV/Å
point 3
DAV:  13    -0.214737911860E+03    0.10469E-06   -0.91373E-07  1408   0.218E-02
   1 F= -.21473791E+03 E0= -.21473791E+03  d E =-.257008E-29
  in kB      -2.32882    -0.04075     1.30632     0.00000     0.00000    22.92323
  largest force 17.7 meV/Å
point 4
DAV:  10    -0.214738814177E+03   -0.22092E-06   -0.63149E-06  1984   0.204E-02
   1 F= -.21473881E+03 E0= -.21473881E+03  d E =-.349065E-29
  in kB      -2.17756     0.08785     1.41956     0.00000     0.00000    22.71312
  largest force 19.6 meV/Å
point 5
DAV:  17    -0.214735041412E+03   -0.63133E-07   -0.45490E-07  1408   0.132E-02
   1 F= -.21473504E+03 E0= -.21473504E+03  d E =-.195280E-27
  in kB      -2.07869     0.09566     1.55990     0.00000     0.00000    21.25916
  largest force 58.0 meV/Å
point 6
DAV:  13    -0.214739609413E+03   -0.29154E-06   -0.85376E-07  1408   0.227E-02
   1 F= -.21473961E+03 E0= -.21473961E+03  d E =-.789005E-29
  in kB      -2.25844    -0.03437     1.41103     0.00000     0.00000    22.31470
  largest force 13.3 meV/Å
point 7
DAV:  10    -0.214739521113E+03    0.11586E-05   -0.51661E-06  1944   0.226E-02
   1 F= -.21473952E+03 E0= -.21473952E+03  d E =-.936065E-28
  in kB      -2.25441     0.13323     1.45807     0.00000     0.00000    22.44107
  largest force 15.2 meV/Å
point 8
DAV:  20    -0.214739675623E+03    0.45722E-06   -0.40740E-07  1196   0.145E-02
   1 F= -.21473968E+03 E0= -.21473968E+03  d E =-.265174E-27
  in kB      -2.25911     0.07207     1.42178     0.00000     0.00000    22.49410
  largest force 4.7 meV/Å
```

The last point's cell, positions and forces are:

```
  volume of cell :      595.11
      direct lattice vectors                 reciprocal lattice vectors
     5.787946083 -0.000000000  0.000000000     0.172772860  0.000000000  0.033795370
    -0.000000000  6.392666763  0.000000000     0.000000000  0.156429239  0.000000000
    -3.146094889  0.000000000 16.083854308    -0.000000000 -0.000000000  0.062174152

 POSITION                                       TOTAL-FORCE (eV/Angst)
 -----------------------------------------------------------------------------------
     -1.06176      1.59817     10.90186        -0.001287     -0.000000      0.000044
      0.89137      4.79450      2.94077         0.002932     -0.000000      0.000302
      3.70361      4.79450      5.18200         0.001287      0.000000     -0.000044
      1.75048      1.59817     13.14309        -0.002932     -0.000000     -0.000302
      3.33723      3.02400     12.12692        -0.003328      0.000492     -0.003236
      0.40704      3.01781     12.00550        -0.000398     -0.001771     -0.001416
     -0.69538      3.36867      3.95693         0.003328     -0.000492      0.003236
      2.23481      3.37486      4.07835         0.000398      0.001771      0.001416
      0.87545      6.35799      1.33200         0.000460     -0.001514     -0.000985
      3.09354      3.28760      6.80850         0.000361     -0.000745     -0.002226
      1.76640      0.03467     14.75185        -0.000460      0.001514      0.000985
     -0.45169      3.10507      9.27535        -0.000361      0.000745      0.002226
     -0.45169      0.09126      9.27535        -0.000361     -0.000745      0.002226
     -0.75646      1.59817     14.74336        -0.001170      0.000000      0.000584
     -0.01515      4.79450      6.42134         0.003596      0.000000      0.000031
      0.87545      3.23101      1.33200         0.000460      0.001514     -0.000985
      3.09354      6.30141      6.80850         0.000361      0.000745     -0.002226
      3.39831      4.79450      1.34050         0.001170      0.000000     -0.000584
      2.65700      1.59817      9.66251        -0.003596     -0.000000     -0.000031
      1.76640      3.16166     14.75185        -0.000460     -0.001514      0.000985
      3.33723      0.17234     12.12692        -0.003328     -0.000492     -0.003236
      0.40704      0.17853     12.00550        -0.000398      0.001771     -0.001416
     -0.69538      6.22033      3.95693         0.003328      0.000492      0.003236
      2.23481      6.21414      4.07835         0.000398     -0.001771      0.001416
      0.37513      1.59817      6.43029        -0.004021      0.000000      0.000698
      3.83742      1.59817      1.56253         0.003405     -0.000000     -0.000669
      2.26672      4.79450      9.65357         0.004021     -0.000000     -0.000698
     -1.19557      4.79450     14.52133        -0.003405      0.000000      0.000669
 -----------------------------------------------------------------------------------
    total drift:                                0.000000     -0.000000     -0.000000
```

The levels, in eV, are:

```
on the mesh  k = 0.0000 0.3333 0.0000  highest filled 1.6068  lowest empty 3.3932
on the mesh  k = 0.0000 0.0000 0.0000  highest filled 1.5971  lowest empty 2.5111
```

The gap is 2.5111 − 1.6068 = 0.9043 eV.

Step 6:

```
point 1
DAV:  13    -0.214351756835E+03   -0.15774E-06   -0.42942E-07  1456   0.140E-02
   1 F= -.21435176E+03 E0= -.21435176E+03  d E =-.578029E-17
  in kB      -3.39332     2.03125     4.00893     0.00000     0.00000    29.74997
  largest force 201.8 meV/Å
point 2
DAV:  17    -0.214406402275E+03    0.20992E-06   -0.82917E-07  1408   0.144E-02
   1 F= -.21440640E+03 E0= -.21440640E+03  d E =-.519543E-20
  in kB      -2.31769     0.40516     1.87589     0.00000     0.00000    24.64120
  largest force 45.3 meV/Å
point 3
DAV:  17    -0.214418669919E+03   -0.65535E-06   -0.51814E-07  1408   0.151E-02
   1 F= -.21441867E+03 E0= -.21441867E+03  d E =-.118678E-20
  in kB      -2.02498     0.15176     1.07475     0.00000     0.00000    22.78372
  largest force 53.8 meV/Å
point 4
DAV:  14    -0.214423933989E+03    0.47495E-06   -0.61922E-07  1408   0.161E-02
   1 F= -.21442393E+03 E0= -.21442393E+03  d E =-.459297E-20
  in kB      -2.36185    -0.10662     1.16220     0.00000     0.00000    22.15468
  largest force 20.1 meV/Å
point 5
DAV:  19    -0.214429910124E+03    0.60994E-06   -0.41647E-07  1408   0.136E-02
   1 F= -.21442991E+03 E0= -.21442991E+03  d E =-.266287E-20
  in kB      -2.91055    -0.46535     1.44644     0.00000     0.00000    20.97782
  largest force 116.3 meV/Å
point 6
DAV:  18    -0.214443412306E+03   -0.86975E-06   -0.51936E-07  1336   0.148E-02
   1 F= -.21444341E+03 E0= -.21444341E+03  d E =-.349071E-24
  in kB      -2.90253    -0.62148     1.56254     0.00000     0.00000    20.54226
  largest force 140.6 meV/Å
point 7
DAV:  15    -0.214456021948E+03    0.10081E-05   -0.50522E-07  1384   0.130E-02
   1 F= -.21445602E+03 E0= -.21445602E+03  d E =-.448350E-22
  in kB      -2.29016     0.06307     2.51842     0.00000     0.00000    21.00844
  largest force 68.4 meV/Å
point 8
DAV:  17    -0.214435350983E+03   -0.23789E-06   -0.80689E-07  1408   0.194E-02
   1 F= -.21443535E+03 E0= -.21443535E+03  d E =-.708058E-21
  in kB      -3.33041     0.11279     2.52842     0.00000     0.00000    22.41697
  largest force 105.3 meV/Å
point 9
DAV:  18    -0.214469478088E+03    0.56703E-06   -0.62544E-07  1360   0.150E-02
   1 F= -.21446948E+03 E0= -.21446948E+03  d E =-.204837E-19
  in kB      -2.47265    -0.31943     1.41872     0.00000     0.00000    21.04388
  largest force 43.3 meV/Å
point 10
DAV:  11    -0.214472675766E+03   -0.59096E-06   -0.12609E-06  1408   0.219E-02
   1 F= -.21447268E+03 E0= -.21447268E+03  d E =-.167723E-19
  in kB      -1.82217    -0.30056     1.68800     0.00000     0.00000    21.42300
  largest force 54.2 meV/Å
point 11
DAV:  12    -0.214473150598E+03   -0.13786E-05   -0.62787E-07  1408   0.199E-02
   1 F= -.21447315E+03 E0= -.21447315E+03  d E =-.493894E-20
  in kB      -2.34581     0.21791     1.56350     0.00000     0.00000    21.31437
  largest force 21.7 meV/Å
point 12
DAV:  10    -0.214474261892E+03   -0.46636E-06   -0.43060E-06  1840   0.273E-02
   1 F= -.21447426E+03 E0= -.21447426E+03  d E =-.662333E-20
  in kB      -2.35511    -0.01985     1.29463     0.00000     0.00000    21.29472
  largest force 19.7 meV/Å
```

The last point's cell, positions and forces are:

```
  volume of cell :      593.66
      direct lattice vectors                 reciprocal lattice vectors
     5.699467149 -0.000000000  0.000000000     0.175454998  0.000000000  0.040532866
    -0.000000000  6.448493616  0.000000000     0.000000000  0.155074977  0.000000000
    -3.731520696  0.000000000 16.152668909    -0.000000000 -0.000000000  0.061909274

 POSITION                                       TOTAL-FORCE (eV/Angst)
 -----------------------------------------------------------------------------------
     -1.28085      1.61212     10.95071        -0.002079     -0.000000      0.000009
      0.38239      4.83637      2.90171         0.013674      0.000000     -0.006086
      3.24879      4.83637      5.20195         0.002079     -0.000000     -0.000009
      1.58555      1.61212     13.25096        -0.013674      0.000000      0.006086
     -2.67720      3.09465     12.14566         0.000793     -0.001199      0.002619
      0.16467      3.00462     12.07610         0.000613      0.001249      0.002989
      4.64514      3.35384      4.00701        -0.000793      0.001199     -0.002619
      1.80328      3.44388      4.07657        -0.000613     -0.001249     -0.002989
      0.99944      6.36954      1.30798        -0.004656     -0.005717      0.008409
      2.66508      3.31083      6.83540        -0.001193      0.000897      0.001669
      0.96851      0.07895     14.84469         0.004656      0.005717     -0.008409
     -0.69714      3.13767      9.31727         0.001193     -0.000897     -0.001669
     -0.69714      0.08658      9.31727         0.001193      0.000897     -0.001669
     -2.04012      1.61212     14.68040        -0.012335     -0.000000     -0.015376
     -0.41561      4.83637      6.45721        -0.001738      0.000000      0.004742
      0.99944      3.30320      1.30798        -0.004656      0.005717      0.008409
      2.66508      6.36191      6.83540        -0.001193     -0.000897      0.001669
      4.00807      4.83637      1.47227         0.012335     -0.000000      0.015376
      2.38355      1.61212      9.69546         0.001738      0.000000     -0.004742
      0.96851      3.14530     14.84469         0.004656     -0.005717     -0.008409
     -2.67720      0.12960     12.14566         0.000793      0.001199      0.002619
      0.16467      0.21963     12.07610         0.000613     -0.001249      0.002989
      4.64514      6.31890      4.00701        -0.000793     -0.001199     -0.002619
      1.80328      6.22886      4.07657        -0.000613      0.001249     -0.002989
     -0.01233      1.61212      6.48089         0.005101     -0.000000      0.003507
      3.70066      1.61212      1.52828        -0.006656      0.000000      0.008363
      1.98027      4.83637      9.67178        -0.005101      0.000000     -0.003507
     -1.73271      4.83637     14.62439         0.006656     -0.000000     -0.008363
 -----------------------------------------------------------------------------------
    total drift:                               -0.000000     -0.000000      0.000000
```

The levels, in eV, are:

```
on the mesh  k = 0.0000 0.3333 0.0000  highest filled 1.6790  lowest empty 3.3866
on the mesh  k = 0.0000 0.0000 0.0000  highest filled 1.6313  lowest empty 2.4998
```

The gap is 2.4998 − 1.6790 = 0.8208 eV.

The table follows the longest of each kind of bond that the unstrained crystal has, which are the contacts within 1.2 times an atom's nearest distance and under 1 Å longer than the sum of the covalent radii, or else under 1.1 times that sum, counting only a cation's distances to anions. Together, the steps are:

| strain (%) | stress (GPa) | energy (meV/atom) | volume (Å³/atom) | space group | gap on the mesh (eV) | longest Na–O (Å) | longest Na–Sb (Å) |
| --- | --- | --- | --- | --- | --- | --- | --- |
| 0.00 | 0.000 | 0.00 | 21.221 | Pnma | 1.362 | 2.423 | 3.322 |
| 3.99 | 0.681 | 1.71 | 21.213 | P21/m | 1.317 | 2.481 | 3.361 |
| 7.96 | 1.235 | 6.64 | 21.222 | P21/m | 1.224 | 2.537 | 3.387 |
| 11.92 | 1.712 | 14.14 | 21.225 | P21/m | 1.113 | 2.619 | 3.418 |
| 15.87 | 2.061 | 23.84 | 21.228 | P21/m | 1.009 | 2.744 | 3.443 |
| 19.79 | 2.249 | 35.12 | 21.254 | P21/m | 0.904 | 2.974 | 3.485 |
| 23.48 | 2.129 | 44.60 | 21.202 | P21/m | 0.821 | 3.897 | 3.667 |

In the relaxed steps the other five stresses stay within 0.010 GPa of the unstrained cell's. The first step's rise in stress over its strain is 17.1 GPa, where the elastic tensor, calculated separately, gives 17.4 for a very small one. The work of a step is the mean of stress times volume at its two ends, times its logarithmic strain, summed over the components. Up to step 5 that comes to 35.1 meV per atom, against a rise in energy of 35.1.

The highest stress is 2.25 GPa, at step 5, so the peak lies at a strain between 15.9 and 23.5%. If the curve bends downwards, no step rises by more than the one before it, so the peak is at most 2 × 2.249 − 2.061 = 2.44 GPa. The strength is then 2.25 to 2.44 GPa. At step 6 the bond that has stretched most in proportion, which need not be the longest, is Na–O, from 2.42 Å at rest to 3.90. By the last relaxed step a new bond has formed, Na–O, from 4.17 Å at rest to 2.52, so the structure is rearranging and not only stretching. A contact that was no bond at rest counts as a new one once it comes from beyond 1.25 to within 1.15 times its atom's nearest distance at rest, or from beyond 1.5 to within 1.2, if it is then under 1 Å longer than the sum of the covalent radii.

### All the loads

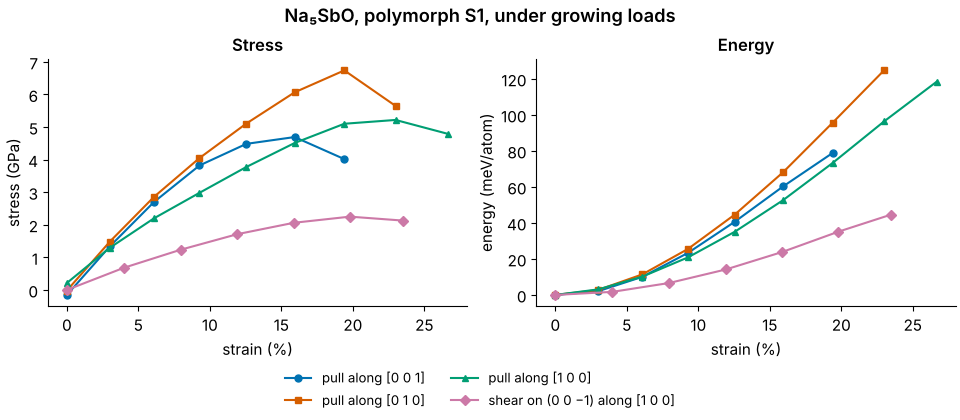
The stress (left) and the energy (right) of polymorph S1 along each load, with the other strains and the atoms relaxed at every step. A curve's peak, which lies near its highest point, is its ideal strength.

These strengths are for a perfect crystal at 0 K, with its symmetry kept, and along these loads alone. The weakest direction may be another, and vibrations and flaws would lower them all. Their ranges come from the steps' size alone, and leave out the k-mesh and the functional's error.

## Vibrations at the zone centre, in DFT: polymorph S1 of Na5SbO

### The relaxed cell

Frequencies are curvatures of the energy at its minimum, and a low one moves a lot with a small error in the structure. So the cell and the atoms were relaxed again with the settings that give the forces: r²SCAN+rVV10 in our DFT code, with projector-augmented waves up to 500 eV and a mesh of 5×5×2 k-points through Γ. All the runs here are without spin polarisation or spin–orbit coupling. Our DFT code's steps follow, between which the energy can also shift slightly as the basis follows the cell. The aim was forces under 0.004 eV/Å and stresses under 0.01 GPa.

| Step | Energy above the lowest (meV/atom) | Largest force component (eV/Å) | Pressure (GPa) |
| --- | --- | --- | --- |
| 1 | 0.297 | 0.0189 | 0.158 |
| 2 | 0.109 | 0.0343 | -0.019 |
| 3 | 0.030 | 0.0078 | -0.003 |
| 4 | 0.018 | 0.0059 | 0.000 |
| 5 | 0.013 | 0.0023 | 0.006 |
| 6 | 0.000 | 0.0023 | 0.007 |

The volume went from 21.221 to 21.322 Å³ per atom. The total energy at rest is -2072.8670 eV per atom, which compares only with runs of the same build and settings. The space group is Pnma and the point group mmm. The gap on this mesh is 1.35 eV. The primitive cell that it returned, averaged over that symmetry, has these vectors, as rows in Å. They fix the Cartesian axes x, y and z of every tensor below:

```
 5.8882   0.0000   0.0000
 0.0000   6.3337   0.0000
 0.0000   0.0000  16.0082
```

These are also the axes a, b and c to which the modes' labels refer.

| Atom | Fractional coordinates in the primitive cell |
| --- | --- |
| O1 | 0.24145 0.25000 0.68004 |
| O2 | 0.25855 0.75000 0.18004 |
| O3 | 0.75855 0.75000 0.31996 |
| O4 | 0.74145 0.25000 0.81996 |
| Na1 | 0.01340 0.47310 0.75557 |
| Na2 | 0.51340 0.47310 0.74443 |
| Na3 | 0.98660 0.52690 0.24443 |
| Na4 | 0.48660 0.52690 0.25557 |
| Na5 | 0.19112 0.99268 0.07771 |
| Na6 | 0.69112 0.50732 0.42229 |
| Na7 | 0.80888 0.00732 0.92229 |
| Na8 | 0.30888 0.49268 0.57771 |
| Na9 | 0.30888 0.00732 0.57771 |
| Na10 | 0.40222 0.25000 0.90599 |
| Na11 | 0.09778 0.75000 0.40599 |
| Na12 | 0.19112 0.50732 0.07771 |
| Na13 | 0.69112 0.99268 0.42229 |
| Na14 | 0.59778 0.75000 0.09401 |
| Na15 | 0.90222 0.25000 0.59401 |
| Na16 | 0.80888 0.49268 0.92229 |
| Na17 | 0.01340 0.02690 0.75557 |
| Na18 | 0.51340 0.02690 0.74443 |
| Na19 | 0.98660 0.97310 0.24443 |
| Na20 | 0.48660 0.97310 0.25557 |
| Sb1 | 0.21644 0.25000 0.40061 |
| Sb2 | 0.71644 0.25000 0.09939 |
| Sb3 | 0.78356 0.75000 0.59939 |
| Sb4 | 0.28356 0.75000 0.90061 |

### Displaced cells and force constants

Each atom that symmetry doesn't relate to an earlier one was moved by 0.015 Å, in as many directions as its site's symmetry needs, and in both senses unless symmetry turns one into the other. That takes 24 cells, where there would be 168 without symmetry. Our DFT code returned these energies in eV (at zero smearing) and forces along x, y and z in eV/Å, with the shifts in Å:

```
at rest; energy -58040.276920
O1 -0.00084 0.00000 -0.00227
O2 0.00084 0.00000 -0.00227
O3 0.00084 0.00000 0.00227
O4 -0.00084 0.00000 0.00227
Na1 -0.00048 -0.00208 0.00201
Na2 -0.00048 -0.00208 -0.00201
Na3 0.00048 0.00208 -0.00201
Na4 0.00048 0.00208 0.00201
Na5 -0.00051 0.00052 -0.00168
Na6 -0.00051 -0.00052 0.00168
Na7 0.00051 -0.00052 0.00168
Na8 0.00051 0.00052 -0.00168
Na9 0.00051 -0.00052 -0.00168
Na10 -0.00168 0.00000 -0.00041
Na11 0.00168 0.00000 -0.00041
Na12 -0.00051 -0.00052 -0.00168
Na13 -0.00051 0.00052 0.00168
Na14 0.00168 0.00000 0.00041
Na15 -0.00168 0.00000 0.00041
Na16 0.00051 0.00052 0.00168
Na17 -0.00048 0.00208 0.00201
Na18 -0.00048 0.00208 -0.00201
Na19 0.00048 -0.00208 -0.00201
Na20 0.00048 -0.00208 0.00201
Sb1 0.00029 0.00000 0.00176
Sb2 0.00029 0.00000 -0.00176
Sb3 -0.00029 0.00000 -0.00176
Sb4 -0.00029 0.00000 0.00176

O1 moved by 0.01021 0.01099 0.00000; energy -58040.276269
O1 -0.05320 -0.06837 0.00527
O2 0.00086 -0.00003 -0.00213
O3 0.00080 -0.00002 0.00244
O4 0.00760 -0.00300 0.00199
Na1 0.00295 0.00328 0.00256
Na2 0.00792 0.00666 0.00097
Na3 0.00047 0.00208 -0.00207
Na4 0.00049 0.00210 0.00193
Na5 -0.00051 0.00053 -0.00183
Na6 -0.00048 -0.00040 0.00146
Na7 0.00040 -0.00061 0.00231
Na8 0.00684 0.01437 -0.01124
Na9 0.00280 0.00907 0.00406
Na10 -0.00148 0.00050 -0.00163
Na11 0.00166 0.00008 -0.00029
Na12 -0.00057 -0.00045 -0.00164
Na13 -0.00038 0.00052 0.00167
Na14 0.00167 0.00010 0.00039
Na15 0.00034 0.00454 0.00094
Na16 0.00054 0.00056 0.00148
Na17 0.01252 0.01583 -0.00576
Na18 0.00324 0.00660 -0.00165
Na19 0.00050 -0.00207 -0.00206
Na20 0.00046 -0.00210 0.00194
Sb1 0.00004 -0.00004 0.00195
Sb2 0.00020 0.00027 -0.00166
Sb3 0.00530 0.00746 -0.00141
Sb4 -0.00100 0.00254 0.00201

O1 moved by -0.01021 -0.01099 0.00000; energy -58040.276286
O1 0.05169 0.06817 -0.01034
O2 0.00083 0.00003 -0.00242
O3 0.00089 0.00002 0.00210
O4 -0.00929 0.00300 0.00260
Na1 -0.00386 -0.00752 0.00137
Na2 -0.00781 -0.00988 -0.00427
Na3 0.00049 0.00208 -0.00194
Na4 0.00048 0.00205 0.00209
Na5 -0.00052 0.00050 -0.00153
Na6 -0.00055 -0.00063 0.00191
Na7 0.00063 -0.00042 0.00105
Na8 -0.00575 -0.01270 0.00706
Na9 -0.00164 -0.01024 -0.00765
Na10 -0.00186 -0.00050 0.00084
Na11 0.00170 -0.00008 -0.00052
Na12 -0.00046 -0.00058 -0.00172
Na13 -0.00064 0.00052 0.00170
Na14 0.00168 -0.00010 0.00043
Na15 -0.00411 -0.00452 -0.00040
Na16 0.00048 0.00047 0.00188
Na17 -0.01461 -0.01286 0.01092
Na18 -0.00423 -0.00243 -0.00239
Na19 0.00047 -0.00208 -0.00196
Na20 0.00051 -0.00205 0.00207
Sb1 0.00054 0.00004 0.00159
Sb2 0.00038 -0.00027 -0.00187
Sb3 -0.00588 -0.00748 -0.00213
Sb4 0.00042 -0.00254 0.00152

O1 moved by 0.00000 0.00000 0.01500; energy -58040.276177
O1 0.01075 0.00000 -0.09664
O2 0.00063 0.00000 0.00218
O3 0.00109 0.00000 0.00501
O4 -0.00039 0.00000 0.00459
Na1 -0.00662 0.00310 0.01732
Na2 0.00165 -0.00163 0.00974
Na3 -0.00015 0.00246 -0.00418
Na4 0.00116 0.00239 -0.00009
Na5 -0.00042 0.00028 -0.00338
Na6 -0.00028 0.00013 0.00103
Na7 0.00077 -0.00027 0.00013
Na8 -0.00204 -0.00996 0.01621
Na9 -0.00204 0.00996 0.01621
Na10 -0.00390 0.00000 -0.00727
Na11 0.00122 0.00000 -0.00110
Na12 -0.00042 -0.00028 -0.00338
Na13 -0.00028 -0.00013 0.00103
Na14 0.00151 0.00000 -0.00129
Na15 -0.00064 0.00000 0.00807
Na16 0.00077 0.00027 0.00013
Na17 -0.00662 -0.00310 0.01732
Na18 0.00165 0.00163 0.00974
Na19 -0.00015 -0.00246 -0.00418
Na20 0.00116 -0.00239 -0.00009
Sb1 0.00060 0.00000 0.00988
Sb2 0.00053 0.00000 0.00344
Sb3 0.00046 0.00000 -0.00640
Sb4 0.00000 0.00000 0.00598

O1 moved by 0.00000 0.00000 -0.01500; energy -58040.276238
O1 -0.01217 0.00000 0.09348
O2 0.00106 0.00000 -0.00672
O3 0.00060 0.00000 -0.00044
O4 -0.00129 0.00000 -0.00009
Na1 0.00521 -0.00679 -0.01302
Na2 -0.00238 -0.00232 -0.01362
Na3 0.00112 0.00169 0.00015
Na4 -0.00020 0.00176 0.00410
Na5 -0.00061 0.00076 0.00002
Na6 -0.00075 -0.00117 0.00232
Na7 0.00026 -0.00076 0.00323
Na8 0.00334 0.01207 -0.02050
Na9 0.00334 -0.01207 -0.02050
Na10 0.00051 0.00000 0.00637
Na11 0.00214 0.00000 0.00027
Na12 -0.00061 -0.00076 0.00002
Na13 -0.00075 0.00117 0.00232
Na14 0.00184 0.00000 0.00210
Na15 -0.00312 0.00000 -0.00752
Na16 0.00026 0.00076 0.00323
Na17 0.00521 0.00679 -0.01302
Na18 -0.00238 0.00232 -0.01362
Na19 0.00112 -0.00169 0.00015
Na20 -0.00020 -0.00176 0.00410
Sb1 -0.00003 0.00000 -0.00637
Sb2 0.00005 0.00000 -0.00696
Sb3 -0.00102 0.00000 0.00294
Sb4 -0.00057 0.00000 -0.00245

Na1 moved by 0.01500 0.00000 0.00000; energy -58040.276513
O1 0.01184 -0.00723 -0.00844
O2 0.00083 0.00002 -0.00295
O3 0.00085 -0.00002 0.00164
O4 0.00736 0.00255 0.00046
Na1 -0.05374 0.00183 0.01389
Na2 0.02781 -0.00204 -0.00192
Na3 0.00044 0.00208 -0.00178
Na4 0.00053 0.00207 0.00224
Na5 -0.00058 0.00057 -0.00148
Na6 -0.00041 -0.00042 0.00181
Na7 0.00037 -0.00036 0.00112
Na8 0.00186 0.00053 -0.00555
Na9 0.00073 -0.00075 -0.00217
Na10 0.00065 -0.00098 0.00162
Na11 0.00149 0.00005 -0.00022
Na12 -0.00060 -0.00063 -0.00153
Na13 -0.00038 0.00048 0.00183
Na14 0.00185 -0.00003 0.00055
Na15 -0.00346 0.00139 0.00337
Na16 0.00084 0.00039 -0.00496
Na17 -0.00495 0.00213 0.00168
Na18 0.00189 0.00202 -0.00227
Na19 0.00043 -0.00208 -0.00178
Na20 0.00054 -0.00206 0.00223
Sb1 0.00045 0.00012 0.00164
Sb2 0.00018 -0.00012 -0.00184
Sb3 0.00141 -0.00062 -0.00066
Sb4 0.00178 0.00115 0.00348

Na1 moved by -0.01500 0.00000 0.00000; energy -58040.276528
O1 -0.01307 0.00664 0.00339
O2 0.00086 -0.00002 -0.00159
O3 0.00084 0.00002 0.00291
O4 -0.00967 -0.00309 0.00449
Na1 0.05281 -0.00493 -0.00978
Na2 -0.02878 -0.00212 -0.00215
Na3 0.00053 0.00207 -0.00223
Na4 0.00044 0.00209 0.00178
Na5 -0.00044 0.00046 -0.00188
Na6 -0.00061 -0.00061 0.00155
Na7 0.00065 -0.00067 0.00223
Na8 -0.00085 0.00049 0.00215
Na9 0.00030 -0.00028 -0.00119
Na10 -0.00400 0.00095 -0.00239
Na11 0.00186 -0.00005 -0.00061
Na12 -0.00042 -0.00040 -0.00183
Na13 -0.00064 0.00056 0.00153
Na14 0.00150 0.00003 0.00027
Na15 0.00016 -0.00137 -0.00251
Na16 0.00024 0.00063 0.00834
Na17 0.00398 0.00210 0.00233
Na18 -0.00286 0.00211 -0.00175
Na19 0.00054 -0.00207 -0.00223
Na20 0.00043 -0.00209 0.00178
Sb1 0.00013 -0.00012 0.00188
Sb2 0.00040 0.00012 -0.00169
Sb3 -0.00203 0.00064 -0.00290
Sb4 -0.00230 -0.00110 0.00011

Na1 moved by 0.00000 0.01500 0.00000; energy -58040.276543
O1 -0.00710 0.01320 0.00239
O2 0.00088 0.00000 -0.00259
O3 0.00084 0.00000 0.00266
O4 0.00167 0.00852 0.00208
Na1 0.00281 -0.04798 -0.00751
Na2 -0.00045 -0.00818 -0.00197
Na3 0.00049 0.00194 -0.00202
Na4 0.00047 0.00194 0.00199
Na5 -0.00056 0.00078 -0.00170
Na6 -0.00047 -0.00082 0.00165
Na7 0.00079 0.00120 0.00075
Na8 0.00063 -0.00115 -0.00177
Na9 0.00031 0.00071 -0.00094
Na10 -0.00306 0.00037 -0.00291
Na11 0.00171 0.00000 -0.00057
Na12 -0.00058 -0.00079 -0.00165
Na13 -0.00046 0.00081 0.00171
Na14 0.00175 0.00000 0.00062
Na15 -0.00040 0.00122 0.00727
Na16 0.00040 -0.00281 0.00209
Na17 -0.00050 0.02565 0.00218
Na18 -0.00044 0.00504 -0.00186
Na19 0.00049 -0.00194 -0.00202
Na20 0.00047 -0.00194 0.00199
Sb1 0.00039 -0.00001 0.00139
Sb2 0.00025 0.00001 -0.00139
Sb3 -0.00119 0.00202 -0.00392
Sb4 0.00085 0.00224 0.00404

Na1 moved by 0.00000 -0.01500 0.00000; energy -58040.276601
O1 0.00604 -0.01376 -0.00752
O2 0.00081 0.00000 -0.00196
O3 0.00085 0.00000 0.00189
O4 -0.00384 -0.00893 0.00278
Na1 -0.00396 0.04486 0.01186
Na2 -0.00052 0.00402 -0.00204
Na3 0.00048 0.00221 -0.00199
Na4 0.00049 0.00222 0.00202
Na5 -0.00047 0.00025 -0.00167
Na6 -0.00055 -0.00021 0.00171
Na7 0.00022 -0.00223 0.00263
Na8 0.00037 0.00217 -0.00156
Na9 0.00072 -0.00174 -0.00243
Na10 -0.00029 -0.00036 0.00209
Na11 0.00164 0.00000 -0.00025
Na12 -0.00045 -0.00024 -0.00171
Na13 -0.00056 0.00023 0.00165
Na14 0.00161 0.00000 0.00020
Na15 -0.00296 -0.00118 -0.00649
Na16 0.00066 0.00383 0.00119
Na17 -0.00047 -0.02174 0.00183
Na18 -0.00053 -0.00088 -0.00216
Na19 0.00048 -0.00221 -0.00200
Na20 0.00049 -0.00222 0.00202
Sb1 0.00019 0.00002 0.00212
Sb2 0.00033 0.00000 -0.00213
Sb3 0.00057 -0.00195 0.00032
Sb4 -0.00137 -0.00215 -0.00043

Na1 moved by 0.00000 0.00000 0.01500; energy -58040.276600
O1 -0.00631 0.00587 0.01275
O2 0.00095 0.00001 -0.00437
O3 0.00076 -0.00001 0.00011
O4 -0.00315 -0.00164 0.01402
Na1 0.01128 -0.01154 -0.04465
Na2 -0.00059 -0.00212 -0.00938
Na3 0.00071 0.00207 -0.00082
Na4 0.00025 0.00209 0.00320
Na5 -0.00052 0.00050 -0.00083
Na6 -0.00056 -0.00050 0.00252
Na7 0.00018 -0.00049 0.00247
Na8 -0.00280 0.00085 0.00332
Na9 0.00036 -0.00063 -0.00122
Na10 0.00045 -0.00126 0.00117
Na11 0.00175 0.00002 0.00050
Na12 -0.00047 -0.00053 -0.00083
Na13 -0.00060 0.00058 0.00255
Na14 0.00159 -0.00003 0.00137
Na15 0.00057 0.00556 0.00858
Na16 -0.00591 0.00072 0.01350
Na17 -0.00081 0.00195 -0.00460
Na18 -0.00023 0.00223 -0.00514
Na19 0.00071 -0.00207 -0.00082
Na20 0.00026 -0.00210 0.00320
Sb1 0.00024 0.00010 -0.00087
Sb2 0.00028 -0.00003 -0.00446
Sb3 0.00060 -0.00086 0.00237
Sb4 0.00100 0.00124 0.00636

Na1 moved by 0.00000 0.00000 -0.01500; energy -58040.276539
O1 0.00506 -0.00632 -0.01758
O2 0.00074 -0.00001 -0.00017
O3 0.00092 0.00001 0.00443
O4 0.00123 0.00143 -0.00934
Na1 -0.01237 0.00783 0.04881
Na2 -0.00037 -0.00205 0.00539
Na3 0.00026 0.00209 -0.00320
Na4 0.00071 0.00206 0.00082
Na5 -0.00050 0.00053 -0.00253
Na6 -0.00047 -0.00053 0.00084
Na7 0.00083 -0.00055 0.00089
Na8 0.00392 0.00019 -0.00677
Na9 0.00067 -0.00041 -0.00214
Na10 -0.00377 0.00123 -0.00198
Na11 0.00160 -0.00002 -0.00132
Na12 -0.00055 -0.00050 -0.00252
Na13 -0.00042 0.00045 0.00081
Na14 0.00176 0.00003 -0.00055
Na15 -0.00399 -0.00571 -0.00790
Na16 0.00676 0.00034 -0.00992
Na17 -0.00016 0.00229 0.00862
Na18 -0.00074 0.00193 0.00113
Na19 0.00026 -0.00209 -0.00319
Na20 0.00071 -0.00206 0.00081
Sb1 0.00034 -0.00010 0.00441
Sb2 0.00031 0.00003 0.00092
Sb3 -0.00129 0.00100 -0.00610
Sb4 -0.00146 -0.00111 -0.00265

Na5 moved by 0.01500 0.00000 0.00000; energy -58040.276695
O1 -0.00088 0.00004 -0.00218
O2 0.00707 -0.00275 0.00040
O3 0.00078 -0.00010 0.00252
O4 -0.00072 0.00006 0.00204
Na1 -0.00055 -0.00212 0.00200
Na2 -0.00035 -0.00203 -0.00192
Na3 0.00035 0.00236 -0.00233
Na4 0.00069 0.00187 0.00216
Na5 -0.02942 0.01337 -0.00314
Na6 -0.00050 -0.00052 0.00163
Na7 0.00355 -0.00077 0.00538
Na8 0.00051 0.00051 -0.00171
Na9 0.00051 -0.00051 -0.00170
Na10 -0.00138 0.00114 -0.00220
Na11 0.00162 0.00002 -0.00039
Na12 -0.00351 -0.00026 -0.00166
Na13 -0.00048 0.00052 0.00164
Na14 0.01460 -0.00763 0.00173
Na15 -0.00169 0.00000 0.00039
Na16 0.00039 0.00052 0.00189
Na17 -0.00057 0.00214 0.00205
Na18 -0.00038 0.00204 -0.00196
Na19 0.00081 -0.00195 -0.00833
Na20 0.00183 -0.00221 0.00539
Sb1 0.00028 0.00001 0.00180
Sb2 0.00630 -0.00301 -0.00235
Sb3 -0.00020 0.00000 -0.00171
Sb4 0.00136 -0.00072 0.00056

Na5 moved by -0.01500 0.00000 0.00000; energy -58040.276710
O1 -0.00081 -0.00004 -0.00237
O2 -0.00544 0.00281 -0.00498
O3 0.00091 0.00010 0.00201
O4 -0.00097 -0.00006 0.00252
Na1 -0.00041 -0.00203 0.00202
Na2 -0.00061 -0.00213 -0.00210
Na3 0.00063 0.00179 -0.00169
Na4 0.00026 0.00228 0.00185
Na5 0.02859 -0.01254 -0.00028
Na6 -0.00052 -0.00051 0.00173
Na7 -0.00253 -0.00025 -0.00210
Na8 0.00051 0.00053 -0.00165
Na9 0.00052 -0.00053 -0.00166
Na10 -0.00200 -0.00113 0.00138
Na11 0.00174 -0.00002 -0.00044
Na12 0.00249 -0.00075 -0.00169
Na13 -0.00055 0.00052 0.00172
Na14 -0.01117 0.00740 -0.00087
Na15 -0.00166 0.00000 0.00043
Na16 0.00064 0.00051 0.00146
Na17 -0.00040 0.00201 0.00197
Na18 -0.00058 0.00212 -0.00205
Na19 0.00023 -0.00220 0.00433
Na20 -0.00089 -0.00195 -0.00134
Sb1 0.00031 -0.00001 0.00174
Sb2 -0.00594 0.00335 -0.00112
Sb3 -0.00038 0.00000 -0.00183
Sb4 -0.00196 0.00074 0.00299

Na5 moved by 0.00000 0.01500 0.00000; energy -58040.276594
O1 -0.00088 0.00005 -0.00251
O2 -0.00187 0.01544 -0.01279
O3 0.00074 -0.00003 0.00252
O4 -0.00093 0.00008 0.00293
Na1 -0.00043 -0.00181 0.00199
Na2 -0.00052 -0.00179 -0.00207
Na3 0.00064 0.00380 -0.00196
Na4 0.00025 0.00331 0.00213
Na5 0.01229 -0.04389 0.01158
Na6 -0.00051 -0.00031 0.00174
Na7 0.00026 -0.00207 0.00101
Na8 0.00052 0.00068 -0.00155
Na9 0.00052 -0.00067 -0.00154
Na10 -0.00030 0.00084 -0.00401
Na11 0.00175 0.00001 -0.00068
Na12 -0.00076 0.02066 -0.00183
Na13 -0.00051 0.00031 0.00173
Na14 -0.00540 0.00294 -0.00057
Na15 -0.00171 0.00000 0.00051
Na16 0.00050 0.00141 0.00120
Na17 -0.00037 0.00180 0.00202
Na18 -0.00058 0.00177 -0.00199
Na19 0.00063 -0.00540 -0.00223
Na20 0.00045 -0.00374 0.00232
Sb1 0.00028 0.00002 0.00105
Sb2 -0.00313 0.00401 -0.00134
Sb3 -0.00026 -0.00001 -0.00219
Sb4 -0.00068 0.00259 0.00455

Na5 moved by 0.00000 -0.01500 0.00000; energy -58040.276575
O1 -0.00081 -0.00006 -0.00203
O2 0.00381 -0.01622 0.00924
O3 0.00095 0.00004 0.00203
O4 -0.00076 -0.00008 0.00162
Na1 -0.00054 -0.00234 0.00202
Na2 -0.00045 -0.00236 -0.00194
Na3 0.00033 0.00036 -0.00202
Na4 0.00073 0.00085 0.00190
Na5 -0.01363 0.04569 -0.01584
Na6 -0.00052 -0.00072 0.00162
Na7 0.00078 0.00103 0.00238
Na8 0.00050 0.00036 -0.00181
Na9 0.00050 -0.00036 -0.00182
Na10 -0.00304 -0.00085 0.00317
Na11 0.00161 -0.00001 -0.00014
Na12 -0.00026 -0.02176 -0.00152
Na13 -0.00051 0.00072 0.00163
Na14 0.00883 -0.00289 0.00140
Na15 -0.00165 0.00000 0.00030
Na16 0.00051 -0.00038 0.00215
Na17 -0.00060 0.00235 0.00199
Na18 -0.00039 0.00238 -0.00203
Na19 0.00038 0.00125 -0.00185
Na20 0.00049 -0.00042 0.00166
Sb1 0.00030 -0.00003 0.00248
Sb2 0.00363 -0.00391 -0.00217
Sb3 -0.00032 0.00001 -0.00133
Sb4 0.00012 -0.00264 -0.00111

Na5 moved by 0.00000 0.00000 0.01500; energy -58040.276549
O1 -0.00093 -0.00013 -0.00398
O2 0.00340 -0.01080 0.01658
O3 0.00117 0.00057 0.00072
O4 -0.00066 -0.00015 0.00163
Na1 -0.00028 -0.00209 0.00285
Na2 -0.00064 -0.00210 -0.00113
Na3 -0.00007 0.00113 -0.00122
Na4 0.00097 0.00133 0.00246
Na5 -0.00206 0.01488 -0.04791
Na6 -0.00046 -0.00046 0.00206
Na7 0.00422 -0.00121 0.00450
Na8 0.00054 0.00065 -0.00112
Na9 0.00053 -0.00066 -0.00118
Na10 -0.00408 -0.00248 0.00247
Na11 0.00155 -0.00004 0.00043
Na12 -0.00050 -0.00035 -0.00563
Na13 -0.00047 0.00047 0.00219
Na14 0.00273 -0.00095 -0.00386
Na15 -0.00175 -0.00001 0.00099
Na16 0.00073 0.00100 0.00077
Na17 -0.00033 0.00205 0.00285
Na18 -0.00062 0.00204 -0.00116
Na19 -0.00625 -0.00254 0.00981
Na20 0.00438 -0.00219 0.00709
Sb1 0.00024 -0.00031 0.00003
Sb2 -0.00030 0.00022 0.00423
Sb3 -0.00024 -0.00002 -0.00338
Sb4 -0.00082 0.00215 0.00891

Na5 moved by 0.00000 0.00000 -0.01500; energy -58040.276603
O1 -0.00076 0.00013 -0.00057
O2 -0.00143 0.00970 -0.02014
O3 0.00053 -0.00056 0.00382
O4 -0.00102 0.00014 0.00292
Na1 -0.00068 -0.00206 0.00116
Na2 -0.00034 -0.00204 -0.00288
Na3 0.00104 0.00302 -0.00280
Na4 -0.00001 0.00282 0.00154
Na5 0.00081 -0.01254 0.04382
Na6 -0.00056 -0.00057 0.00130
Na7 -0.00327 0.00017 -0.00118
Na8 0.00048 0.00039 -0.00223
Na9 0.00049 -0.00038 -0.00218
Na10 0.00078 0.00254 -0.00334
Na11 0.00181 0.00004 -0.00125
Na12 -0.00052 -0.00066 0.00229
Na13 -0.00055 0.00056 0.00118
Na14 0.00056 0.00099 0.00466
Na15 -0.00161 0.00001 -0.00017
Na16 0.00029 0.00004 0.00260
Na17 -0.00064 0.00210 0.00116
Na18 -0.00035 0.00210 -0.00285
Na19 0.00706 -0.00164 -0.01361
Na20 -0.00332 -0.00198 -0.00300
Sb1 0.00034 0.00030 0.00348
Sb2 0.00089 -0.00026 -0.00778
Sb3 -0.00034 0.00002 -0.00015
Sb4 0.00032 -0.00239 -0.00580

Na10 moved by 0.01021 0.01099 0.00000; energy -58040.276645
O1 -0.00066 0.00050 -0.00379
O2 0.00083 0.00008 -0.00196
O3 0.00084 0.00010 0.00216
O4 0.00160 0.00453 0.00130
Na1 0.00041 -0.00276 0.00253
Na2 -0.00073 -0.00034 -0.00771
Na3 0.00058 0.00212 -0.00208
Na4 0.00039 0.00210 0.00194
Na5 0.00053 0.00207 -0.00515
Na6 -0.00052 -0.00050 0.00172
Na7 0.00370 -0.00323 0.00171
Na8 0.00046 0.00048 -0.00162
Na9 0.00049 -0.00046 -0.00156
Na10 -0.02476 -0.02555 0.00430
Na11 0.00170 0.00000 -0.00039
Na12 -0.00113 -0.00084 -0.00151
Na13 -0.00052 0.00050 0.00174
Na14 0.00150 0.00018 0.00034
Na15 -0.00150 0.00001 0.00033
Na16 0.01495 0.00757 0.00315
Na17 0.00180 0.00329 0.00433
Na18 -0.00273 0.00211 0.00059
Na19 0.00063 -0.00212 -0.00204
Na20 0.00032 -0.00210 0.00197
Sb1 0.00025 -0.00001 0.00159
Sb2 0.00016 0.00085 -0.00186
Sb3 -0.00032 -0.00001 -0.00176
Sb4 0.00175 0.01146 0.00175

Na10 moved by -0.01021 -0.01099 0.00000; energy -58040.276680
O1 -0.00103 -0.00050 -0.00079
O2 0.00087 -0.00007 -0.00259
O3 0.00085 -0.00010 0.00239
O4 -0.00286 -0.00453 0.00299
Na1 -0.00135 -0.00140 0.00149
Na2 -0.00027 -0.00385 0.00365
Na3 0.00039 0.00203 -0.00193
Na4 0.00058 0.00206 0.00207
Na5 -0.00155 -0.00104 0.00184
Na6 -0.00050 -0.00054 0.00164
Na7 -0.00283 0.00219 0.00165
Na8 0.00056 0.00055 -0.00174
Na9 0.00054 -0.00057 -0.00180
Na10 0.02095 0.02575 -0.00485
Na11 0.00165 0.00000 -0.00043
Na12 0.00011 -0.00021 -0.00188
Na13 -0.00050 0.00054 0.00162
Na14 0.00185 -0.00018 0.00049
Na15 -0.00185 -0.00001 0.00049
Na16 -0.01361 -0.00639 0.00025
Na17 -0.00279 0.00087 -0.00036
Na18 0.00177 0.00210 -0.00456
Na19 0.00034 -0.00203 -0.00197
Na20 0.00064 -0.00205 0.00205
Sb1 0.00033 0.00001 0.00194
Sb2 0.00045 -0.00084 -0.00166
Sb3 -0.00026 0.00001 -0.00176
Sb4 -0.00248 -0.01179 0.00176

Na10 moved by 0.00000 0.00000 0.01500; energy -58040.276726
O1 -0.00264 0.00000 -0.00905
O2 0.00067 0.00000 -0.00296
O3 0.00081 0.00000 0.00058
O4 -0.00162 0.00000 0.00991
Na1 0.00151 -0.00457 0.00359
Na2 -0.00339 -0.00889 0.00618
Na3 0.00062 0.00228 -0.00105
Na4 0.00029 0.00223 0.00291
Na5 -0.00232 -0.00311 0.00125
Na6 -0.00050 -0.00041 0.00226
Na7 0.00178 -0.00147 -0.00260
Na8 0.00049 0.00025 -0.00084
Na9 0.00049 -0.00025 -0.00084
Na10 0.00483 0.00000 -0.02543
Na11 0.00165 0.00000 0.00022
Na12 -0.00232 0.00311 0.00125
Na13 -0.00050 0.00041 0.00226
Na14 0.00157 0.00000 0.00006
Na15 -0.00156 0.00000 0.00142
Na16 0.00178 0.00147 -0.00260
Na17 0.00151 0.00457 0.00359
Na18 -0.00339 0.00889 0.00618
Na19 0.00062 -0.00228 -0.00105
Na20 0.00029 -0.00223 0.00291
Sb1 0.00024 0.00000 -0.00045
Sb2 -0.00028 0.00000 -0.00172
Sb3 -0.00020 0.00000 -0.00311
Sb4 -0.00043 0.00000 0.00711

Na10 moved by 0.00000 0.00000 -0.01500; energy -58040.276737
O1 0.00100 0.00000 0.00460
O2 0.00102 0.00000 -0.00159
O3 0.00088 0.00000 0.00397
O4 0.00035 0.00000 -0.00568
Na1 -0.00251 0.00043 0.00043
Na2 0.00250 0.00488 -0.01031
Na3 0.00034 0.00187 -0.00297
Na4 0.00068 0.00192 0.00110
Na5 0.00126 0.00408 -0.00456
Na6 -0.00053 -0.00062 0.00110
Na7 -0.00082 0.00050 0.00592
Na8 0.00054 0.00079 -0.00252
Na9 0.00054 -0.00079 -0.00252
Na10 -0.00861 0.00000 0.02486
Na11 0.00170 0.00000 -0.00104
Na12 0.00126 -0.00408 -0.00456
Na13 -0.00053 0.00062 0.00110
Na14 0.00179 0.00000 0.00076
Na15 -0.00180 0.00000 -0.00060
Na16 -0.00082 -0.00050 0.00592
Na17 -0.00251 -0.00043 0.00043
Na18 0.00250 -0.00488 -0.01031
Na19 0.00034 -0.00187 -0.00297
Na20 0.00068 -0.00192 0.00110
Sb1 0.00034 0.00000 0.00398
Sb2 0.00094 0.00000 -0.00165
Sb3 -0.00038 0.00000 -0.00042
Sb4 -0.00012 0.00000 -0.00357

Sb1 moved by 0.01021 0.01099 0.00000; energy -58040.276565
O1 -0.00109 -0.00004 -0.00207
O2 0.00014 0.00255 -0.00247
O3 0.00643 0.00746 0.00276
O4 -0.00093 0.00027 0.00211
Na1 -0.00029 -0.00202 0.00205
Na2 -0.00064 -0.00210 -0.00197
Na3 0.00119 0.00292 -0.00204
Na4 0.00275 0.00450 0.00021
Na5 -0.00052 0.00053 -0.00194
Na6 0.00623 0.00483 0.00230
Na7 0.00057 -0.00050 0.00170
Na8 0.00218 0.00272 0.00041
Na9 0.00111 0.00113 -0.00295
Na10 -0.00172 -0.00001 -0.00044
Na11 0.00372 0.01147 -0.00029
Na12 -0.00053 -0.00049 -0.00149
Na13 0.00121 0.00105 0.00193
Na14 0.00165 -0.00001 0.00047
Na15 -0.00183 0.00085 0.00083
Na16 0.00058 0.00049 0.00173
Na17 -0.00046 0.00200 0.00190
Na18 -0.00047 0.00211 -0.00202
Na19 0.00209 -0.00007 -0.00076
Na20 0.00105 -0.00122 0.00204
Sb1 -0.02561 -0.04120 0.00032
Sb2 0.00124 -0.00030 -0.00182
Sb3 0.00207 0.00317 -0.00223
Sb4 -0.00010 -0.00009 0.00174

Sb1 moved by -0.01021 -0.01099 0.00000; energy -58040.276559
O1 -0.00060 0.00004 -0.00250
O2 0.00155 -0.00254 -0.00209
O3 -0.00474 -0.00748 0.00175
O4 -0.00076 -0.00027 0.00244
Na1 -0.00068 -0.00213 0.00197
Na2 -0.00032 -0.00205 -0.00204
Na3 -0.00023 0.00122 -0.00196
Na4 -0.00167 -0.00022 0.00361
Na5 -0.00050 0.00050 -0.00142
Na6 -0.00676 -0.00557 0.00113
Na7 0.00045 -0.00053 0.00166
Na8 -0.00115 -0.00165 -0.00368
Na9 -0.00008 -0.00215 -0.00040
Na10 -0.00164 0.00001 -0.00038
Na11 -0.00052 -0.01179 -0.00050
Na12 -0.00050 -0.00054 -0.00187
Na13 -0.00246 -0.00015 0.00146
Na14 0.00171 0.00001 0.00035
Na15 -0.00155 -0.00085 0.00000
Na16 0.00045 0.00054 0.00163
Na17 -0.00051 0.00216 0.00212
Na18 -0.00049 0.00204 -0.00200
Na19 -0.00119 -0.00418 -0.00341
Na20 -0.00008 -0.00292 0.00200
Sb1 0.02606 0.04132 0.00333
Sb2 -0.00066 0.00029 -0.00171
Sb3 -0.00266 -0.00318 -0.00128
Sb4 -0.00048 0.00009 0.00180

Sb1 moved by 0.00000 0.00000 0.01500; energy -58040.276534
O1 -0.00059 0.00000 0.00586
O2 0.00049 0.00000 0.00194
O3 0.00137 0.00000 -0.00239
O4 -0.00100 0.00000 0.00747
Na1 -0.00060 -0.00244 -0.00064
Na2 -0.00041 -0.00244 -0.00469
Na3 0.00155 0.00003 0.00214
Na4 -0.00114 -0.00008 0.00643
Na5 -0.00048 -0.00019 -0.00340
Na6 0.00009 -0.00012 0.00768
Na7 0.00057 -0.00095 0.00007
Na8 0.00177 0.00346 0.00587
Na9 0.00177 -0.00346 0.00587
Na10 -0.00193 0.00000 -0.00262
Na11 0.00169 0.00000 0.00493
Na12 -0.00048 0.00019 -0.00340
Na13 0.00009 0.00012 0.00768
Na14 0.00168 0.00000 -0.00093
Na15 -0.00157 0.00000 0.00044
Na16 0.00057 0.00095 0.00007
Na17 -0.00060 0.00244 -0.00064
Na18 -0.00041 0.00244 -0.00469
Na19 0.00155 -0.00003 0.00214
Na20 -0.00114 0.00008 0.00643
Sb1 -0.00197 0.00000 -0.05328
Sb2 0.00038 0.00000 0.00355
Sb3 -0.00098 0.00000 0.00138
Sb4 -0.00025 0.00000 0.00675

Sb1 moved by 0.00000 0.00000 -0.01500; energy -58040.276482
O1 -0.00110 0.00000 -0.01038
O2 0.00121 0.00000 -0.00649
O3 0.00032 0.00000 0.00696
O4 -0.00068 0.00000 -0.00293
Na1 -0.00037 -0.00172 0.00465
Na2 -0.00055 -0.00171 0.00068
Na3 -0.00070 0.00428 -0.00634
Na4 0.00223 0.00438 -0.00257
Na5 -0.00054 0.00123 0.00005
Na6 -0.00114 -0.00094 -0.00434
Na7 0.00045 -0.00008 0.00329
Na8 -0.00066 -0.00219 -0.00884
Na9 -0.00066 0.00219 -0.00884
Na10 -0.00142 0.00000 0.00180
Na11 0.00169 0.00000 -0.00576
Na12 -0.00054 -0.00123 0.00005
Na13 -0.00114 0.00094 -0.00434
Na14 0.00168 0.00000 0.00175
Na15 -0.00187 0.00000 0.00051
Na16 0.00045 0.00008 0.00329
Na17 -0.00037 0.00172 0.00465
Na18 -0.00055 0.00171 0.00068
Na19 -0.00070 -0.00428 -0.00634
Na20 0.00223 -0.00438 -0.00257
Sb1 0.00246 0.00000 0.05659
Sb2 0.00020 0.00000 -0.00709
Sb3 0.00040 0.00000 -0.00491
Sb4 -0.00033 0.00000 -0.00323
```

The force constants are Φ(iα, jβ) = −ΔF(jβ)/Δu(iα), with the forces at rest taken off. In the first cell the force on O1 changes by -0.08572 eV/Å along its shift, so its spring that way is 0.08572/0.015 = 5.715 eV/Å² from this one sense. The two senses are averaged, and symmetry supplies the other atoms.

An exact Φ is symmetric, and each row sums to zero over the atoms, since moving the whole crystal costs nothing. The raw one is asymmetric by 0.0001 eV/Å² in root mean square and 0.00065 at most, and its sums miss zero by up to 0.00037. Both faults were taken out. That repair, weighted by the masses and applied to a mode's eigenvector, measures the mode's noise, which is taken as no less than the root-mean-square asymmetry divided by the mode's mean mass, weighted by the squared displacements. For the lowest mode its size is 2.39e-05 eV/Å²/amu, which is worth 521.47 × √2.39e-05 = 2.6 cm⁻¹. A mode whose frequency is under its own noise can't be told from zero.

Each site's own block of Φ gives the springs that hold it when all other atoms stand still, and the frequencies at which it would rattle alone:

| Site | Atoms | Principal springs (eV/Å²) | Lone frequencies (cm⁻¹) |
| --- | --- | --- | --- |
| O1 | 4 | 4.76 6.21 6.71 | 285 325 338 |
| Na1 | 8 | 2.29 3.06 4.41 | 165 190 228 |
| Na5 | 8 | 1.35 2.47 4.15 | 126 171 222 |
| Na10 | 4 | 1.43 2.34 2.49 | 130 166 171 |
| Sb1 | 4 | 2.51 3.68 3.76 | 75 91 92 |

### The modes

Dividing Φ by the square roots of the two masses gives the dynamical matrix, whose eigenvalues are the squared frequencies. Three are the crystal's rigid translations, which leaves 81 optical modes. The matrix was first split by the point group's representations, so that each mode has a label however close two frequencies lie. By symmetry the optical modes are 12Ag + 9B1g + 12B2g + 9B3g, allowed in Raman spectra alone; 11B1u + 8B2u + 11B3u, allowed in infrared spectra alone; 9Au, allowed in neither.

For the highest mode the eigenvalue is 0.5477 eV/Å²/amu, and 521.47 × √0.5477 = 385.9 cm⁻¹. These are transverse frequencies, without the field of a long polar wave. The number of atoms that take part is the inverse of the sum of the squares of their shares of the kinetic energy.

| Mode | cm⁻¹ | THz | Symmetry | Allowed in | Atoms taking part | Kinetic energy and motion |
| --- | --- | --- | --- | --- | --- | --- |
| 1 | 41.0 | 1.23 | Ag | Raman | 15.7 | Na 48%, Sb 45% |
| 2 | 45.2 | 1.35 | Au | silent | 13.8 | Na 59%, Sb 39% |
| 3 | 51.7 | 1.55 | B1g | Raman | 15.1 | Na 48%, Sb 45% |
| 4 | 52.3 | 1.57 | B1u | infrared | 7.7 | Sb 70%, Na 30% |
| 5 | 60.3 | 1.81 | B2g | Raman | 9.7 | Sb 57%, Na 43% |
| 6 | 62.8 | 1.88 | B2u | infrared | 10.9 | Na 98% |
| 7 | 71.3 | 2.14 | Au | silent | 14.5 | Na 67%, Sb 33% |
| 8 | 75.2 | 2.26 | B3g | Raman | 9.1 | Na 96% |
| 9 | 75.5 | 2.26 | Ag | Raman | 14.1 | Na 89% |
| 10 | 75.8 | 2.27 | B1g | Raman | 9.7 | Na 96% |
| 11 | 76.8 | 2.30 | B3g | Raman | 8.8 | Sb 64%, Na 35% |
| 12 | 78.2 | 2.34 | B3u | infrared | 6.1 | Sb 81%, Na 18% |
| 13 | 79.5 | 2.38 | B2g | Raman | 5.2 | Sb 88% |
| 14 | 89.7 | 2.69 | B3u | infrared | 14.8 | Na 88% |
| 15 | 91.3 | 2.74 | Ag | Raman | 4.5 | Sb 95% |
| 16 | 92.4 | 2.77 | B1u | infrared | 11.0 | Na 62%, Sb 37% |
| 17 | 95.2 | 2.86 | B3u | infrared | 13.3 | Sb 50%, Na 44% |
| 18 | 98.5 | 2.95 | Ag | Raman | 12.8 | Sb 49%, Na 45% |
| 19 | 99.3 | 2.98 | B2g | Raman | 14.2 | Na 61%, Sb 38% |
| 20 | 101.9 | 3.06 | B1g | Raman | 12.3 | Na 79%, Sb 20% |
| 21 | 102.3 | 3.07 | B2u | infrared | 13.1 | Na 82%, Sb 16% |
| 22 | 102.5 | 3.07 | B3g | Raman | 16.3 | Na 85%, Sb 15% |
| 23 | 106.4 | 3.19 | Au | silent | 9.6 | Na 99% |
| 24 | 109.5 | 3.28 | B1u | infrared | 17.7 | Na 68%, Sb 31% |
| 25 | 113.5 | 3.40 | B2g | Raman | 25.6 | Na 73%, O 16% |
| 26 | 115.4 | 3.46 | B2u | infrared | 14.1 | Na 79%, Sb 18% |
| 27 | 119.8 | 3.59 | B1g | Raman | 12.4 | Na 77%, Sb 21% |
| 28 | 121.0 | 3.63 | B3g | Raman | 21.8 | Na 84%, Sb 15% |
| 29 | 123.8 | 3.71 | B3u | infrared | 16.8 | Na 98% |
| 30 | 128.7 | 3.86 | B1u | infrared | 19.9 | Na 82% |
| 31 | 130.0 | 3.90 | Au | silent | 23.1 | Na 74%, Sb 24% |
| 32 | 132.5 | 3.97 | B1g | Raman | 15.0 | Na 95% |
| 33 | 140.4 | 4.21 | B2g | Raman | 8.3 | Na 95% |
| 34 | 142.0 | 4.26 | Ag | Raman | 10.7 | Na 98% |
| 35 | 143.3 | 4.30 | B2u | infrared | 17.8 | Na 99% |
| 36 | 148.1 | 4.44 | B2u | infrared | 17.7 | Na 84%, Sb 16% |
| 37 | 148.2 | 4.44 | Ag | Raman | 20.7 | Na 96% |
| 38 | 155.8 | 4.67 | B3u | infrared | 15.4 | Na 95% |
| 39 | 157.8 | 4.73 | Au | silent | 15.4 | Na 95% |
| 40 | 159.6 | 4.78 | B1g | Raman | 18.0 | Na 92% |
| 41 | 171.2 | 5.13 | B3u | infrared | 15.9 | Na 83% |
| 42 | 171.3 | 5.13 | B2g | Raman | 13.5 | Na 99% |
| 43 | 176.3 | 5.29 | Ag | Raman | 11.5 | Na 96% |
| 44 | 179.3 | 5.38 | Au | silent | 19.1 | Na 99% |
| 45 | 180.0 | 5.40 | B3g | Raman | 15.9 | Na 94% |
| 46 | 185.1 | 5.55 | B1u | infrared | 14.4 | Na 98% |
| 47 | 185.3 | 5.56 | B3g | Raman | 17.9 | Na 100% |
| 48 | 198.8 | 5.96 | Ag | Raman | 19.9 | Na 92% |
| 49 | 198.9 | 5.96 | B2u | infrared | 12.6 | Na 98% |
| 50 | 205.9 | 6.17 | B1g | Raman | 13.5 | Na 98% |
| 51 | 206.9 | 6.20 | B2u | infrared | 15.8 | Na 100% |
| 52 | 210.2 | 6.30 | B3g | Raman | 20.3 | Na 96% |
| 53 | 210.3 | 6.31 | Au | silent | 17.9 | Na 97% |
| 54 | 211.2 | 6.33 | B2g | Raman | 12.8 | Na 97% |
| 55 | 213.6 | 6.40 | B1g | Raman | 18.9 | Na 100% |
| 56 | 214.1 | 6.42 | B3u | infrared | 21.0 | Na 95% |
| 57 | 214.2 | 6.42 | B1u | infrared | 15.3 | Na 96% |
| 58 | 221.2 | 6.63 | B2g | Raman | 19.9 | Na 92% |
| 59 | 227.3 | 6.82 | B1u | infrared | 14.8 | Na 90% |
| 60 | 233.1 | 6.99 | Ag | Raman | 21.1 | Na 94% |
| 61 | 234.5 | 7.03 | B3u | infrared | 19.6 | Na 96% |
| 62 | 239.6 | 7.18 | B1u | infrared | 14.0 | Na 100% |
| 63 | 243.3 | 7.29 | Au | silent | 10.9 | Na 89% |
| 64 | 243.5 | 7.30 | B3g | Raman | 10.9 | Na 89% |
| 65 | 247.4 | 7.42 | B2g | Raman | 15.6 | Na 99% |
| 66 | 259.1 | 7.77 | Ag | Raman | 18.1 | Na 78%, O 22%; stretches Na–O |
| 67 | 263.2 | 7.89 | B3u | infrared | 18.7 | Na 86% |
| 68 | 279.1 | 8.37 | B1u | infrared | 16.5 | Na 97% |
| 69 | 283.3 | 8.49 | B2g | Raman | 17.0 | Na 98% |
| 70 | 293.2 | 8.79 | B3u | infrared | 8.4 | O 66%, Na 34%; stretches Na–O |
| 71 | 294.3 | 8.82 | Ag | Raman | 9.7 | O 61%, Na 39%; stretches Na–O |
| 72 | 306.6 | 9.19 | B1u | infrared | 4.8 | O 91%; stretches Na–O |
| 73 | 315.9 | 9.47 | B2g | Raman | 4.7 | O 93%; stretches Na–O |
| 74 | 341.6 | 10.24 | Au | silent | 6.3 | O 79%, Na 21%; stretches Na–O |
| 75 | 342.4 | 10.26 | B3g | Raman | 6.4 | O 78%, Na 22%; stretches Na–O |
| 76 | 356.1 | 10.68 | B1g | Raman | 5.5 | O 85%; stretches Na–O |
| 77 | 356.3 | 10.68 | B2u | infrared | 5.4 | O 86%; stretches Na–O |
| 78 | 362.5 | 10.87 | Ag | Raman | 6.1 | O 80%, Na 20%; stretches Na–O |
| 79 | 363.2 | 10.89 | B1u | infrared | 6.5 | O 77%, Na 23%; stretches Na–O |
| 80 | 366.2 | 10.98 | B3u | infrared | 5.8 | O 83%, Na 17%; stretches Na–O |
| 81 | 385.9 | 11.57 | B2g | Raman | 6.7 | O 76%, Na 24%; stretches Na–O |

The eigenvectors of the lowest and highest modes follow, weighted by mass and of unit length, with one partner of any degenerate set:

| Atom | 41 cm⁻¹ (Ag) | 45 cm⁻¹ (Au) | 52 cm⁻¹ (B1g) | 366 cm⁻¹ (B3u) | 386 cm⁻¹ (B2g) |
| --- | --- | --- | --- | --- | --- |
| O1 | 0.130 0.000 -0.008 | 0.000 0.071 0.000 | 0.000 -0.131 0.000 | 0.155 0.000 -0.428 | -0.159 0.000 0.406 |
| O2 | -0.130 0.000 -0.008 | 0.000 -0.071 0.000 | 0.000 0.131 0.000 | 0.155 0.000 0.428 | -0.159 0.000 -0.406 |
| O3 | -0.130 0.000 0.008 | 0.000 0.071 0.000 | 0.000 0.131 0.000 | 0.155 0.000 -0.428 | 0.159 0.000 -0.406 |
| O4 | 0.130 0.000 0.008 | 0.000 -0.071 0.000 | 0.000 -0.131 0.000 | 0.155 0.000 0.428 | 0.159 0.000 0.406 |
| Na1 | 0.162 -0.012 -0.005 | -0.015 0.010 0.050 | 0.007 -0.193 0.026 | -0.047 0.034 0.035 | 0.046 -0.042 -0.133 |
| Na2 | 0.162 -0.012 0.005 | 0.015 -0.010 0.050 | 0.007 -0.193 -0.026 | -0.047 0.034 -0.035 | -0.046 0.042 -0.133 |
| Na3 | -0.162 0.012 0.005 | -0.015 0.010 0.050 | -0.007 0.193 -0.026 | -0.047 0.034 0.035 | -0.046 0.042 0.133 |
| Na4 | -0.162 0.012 -0.005 | 0.015 -0.010 0.050 | -0.007 0.193 0.026 | -0.047 0.034 -0.035 | 0.046 -0.042 0.133 |
| Na5 | -0.128 0.014 0.019 | -0.075 -0.226 -0.092 | -0.033 0.104 -0.006 | -0.016 0.067 -0.105 | 0.028 -0.060 0.060 |
| Na6 | -0.128 -0.014 -0.019 | -0.075 0.226 0.092 | 0.033 0.104 -0.006 | -0.016 -0.067 0.105 | -0.028 -0.060 0.060 |
| Na7 | 0.128 -0.014 -0.019 | -0.075 -0.226 -0.092 | 0.033 -0.104 0.006 | -0.016 0.067 -0.105 | -0.028 0.060 -0.060 |
| Na8 | 0.128 0.014 0.019 | -0.075 0.226 0.092 | -0.033 -0.104 0.006 | -0.016 -0.067 0.105 | 0.028 0.060 -0.060 |
| Na9 | 0.128 -0.014 0.019 | 0.075 0.226 -0.092 | 0.033 -0.104 -0.006 | -0.016 0.067 0.105 | 0.028 -0.060 -0.060 |
| Na10 | 0.164 0.000 0.088 | 0.000 -0.109 0.000 | 0.000 -0.143 0.000 | -0.004 0.000 -0.046 | 0.019 0.000 -0.005 |
| Na11 | -0.164 0.000 0.088 | 0.000 0.109 0.000 | 0.000 0.143 0.000 | -0.004 0.000 0.046 | 0.019 0.000 0.005 |
| Na12 | -0.128 -0.014 0.019 | 0.075 -0.226 0.092 | 0.033 0.104 0.006 | -0.016 -0.067 -0.105 | 0.028 0.060 0.060 |
| Na13 | -0.128 0.014 -0.019 | 0.075 0.226 -0.092 | -0.033 0.104 0.006 | -0.016 0.067 0.105 | -0.028 0.060 0.060 |
| Na14 | -0.164 0.000 -0.088 | 0.000 -0.109 0.000 | 0.000 0.143 0.000 | -0.004 0.000 -0.046 | -0.019 0.000 0.005 |
| Na15 | 0.164 0.000 -0.088 | 0.000 0.109 0.000 | 0.000 -0.143 0.000 | -0.004 0.000 0.046 | -0.019 0.000 -0.005 |
| Na16 | 0.128 0.014 -0.019 | 0.075 -0.226 0.092 | -0.033 -0.104 -0.006 | -0.016 -0.067 -0.105 | -0.028 -0.060 -0.060 |
| Na17 | 0.162 0.012 -0.005 | 0.015 0.010 -0.050 | -0.007 -0.193 -0.026 | -0.047 -0.034 0.035 | 0.046 0.042 -0.133 |
| Na18 | 0.162 0.012 0.005 | -0.015 -0.010 -0.050 | -0.007 -0.193 0.026 | -0.047 -0.034 -0.035 | -0.046 -0.042 -0.133 |
| Na19 | -0.162 -0.012 0.005 | 0.015 0.010 -0.050 | 0.007 0.193 0.026 | -0.047 -0.034 0.035 | -0.046 -0.042 0.133 |
| Na20 | -0.162 -0.012 -0.005 | -0.015 -0.010 -0.050 | 0.007 0.193 -0.026 | -0.047 -0.034 -0.035 | 0.046 0.042 0.133 |
| Sb1 | -0.332 0.000 0.040 | 0.000 0.312 0.000 | 0.000 0.336 0.000 | 0.001 0.000 -0.017 | -0.002 0.000 -0.026 |
| Sb2 | -0.332 0.000 -0.040 | 0.000 -0.312 0.000 | 0.000 0.336 0.000 | 0.001 0.000 0.017 | 0.002 0.000 -0.026 |
| Sb3 | 0.332 0.000 -0.040 | 0.000 0.312 0.000 | 0.000 -0.336 0.000 | 0.001 0.000 -0.017 | 0.002 0.000 0.026 |
| Sb4 | 0.332 0.000 0.040 | 0.000 -0.312 0.000 | 0.000 -0.336 0.000 | 0.001 0.000 0.017 | -0.002 0.000 0.026 |

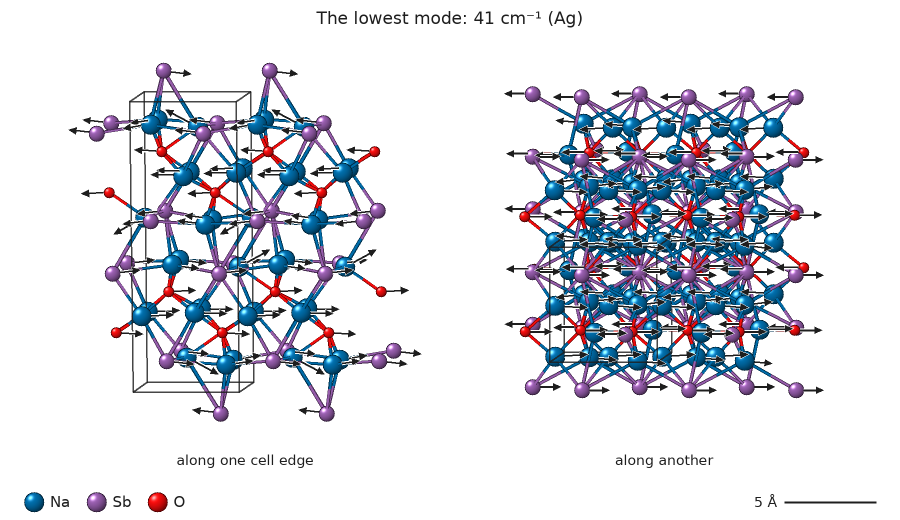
The lowest mode of polymorph S1 of Na5SbO, at 41 cm⁻¹ (Ag). Its kinetic energy and motion: Na 48%, Sb 45%. The arrows give the atoms' displacements, much enlarged and seen along two edges of the cell. Those under 15% of the largest are left out.

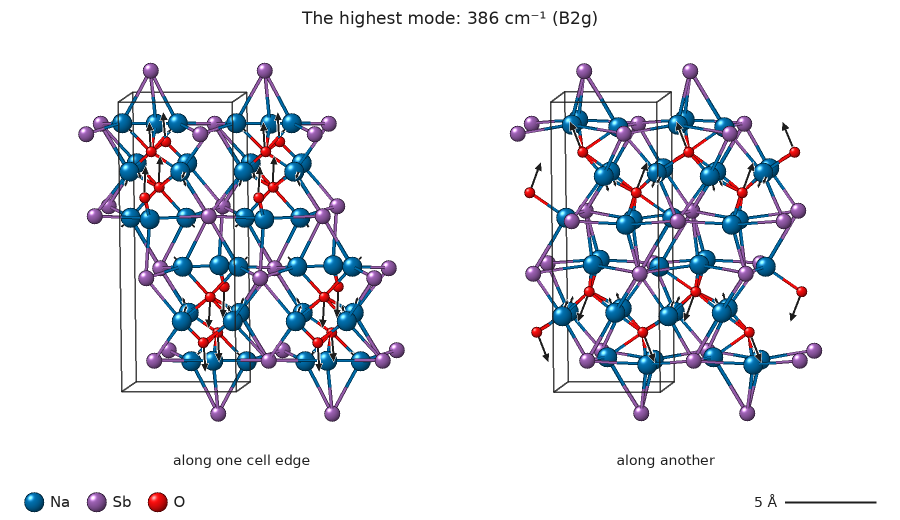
The highest mode of polymorph S1 of Na5SbO, at 386 cm⁻¹ (B2g). Its kinetic energy and motion: O 76%, Na 24%; stretches Na–O. The arrows give the atoms' displacements, much enlarged and seen along two edges of the cell. Those under 15% of the largest are left out.

### Convergence and error bars

To test the settings, a mode was frozen in, by 0.03 Å for the atom that moves most, in both senses. The table has its normal coordinate Q in Å √amu, and the returned forces projected on it, in eV/(Å √amu). The frequency is 521.47 times the root of (F₋ − F₊)/2Q.

| Mode | k-mesh | Cutoff (eV) | Q | F₊ | F₋ | cm⁻¹ |
| --- | --- | --- | --- | --- | --- | --- |
| 92 cm⁻¹ (B1u) | 5×5×2 | 500 | 0.42060 | -0.013233 | 0.013233 | 92.50 |
| 92 cm⁻¹ (B1u) | 8×7×3 | 500 | 0.42060 | -0.013234 | 0.013234 | 92.50 |
| 92 cm⁻¹ (B1u) | 5×5×2 | 650 | 0.42060 | -0.013223 | 0.013223 | 92.46 |
| 386 cm⁻¹ (B2g) | 5×5×2 | 500 | 0.27546 | -0.150988 | 0.150988 | 386.08 |
| 386 cm⁻¹ (B2g) | 8×7×3 | 500 | 0.27546 | -0.150966 | 0.150966 | 386.05 |
| 386 cm⁻¹ (B2g) | 5×5×2 | 650 | 0.27546 | -0.150879 | 0.150879 | 385.94 |

So the mode at 92 cm⁻¹ (B1u) moves by 0.00 for the finer mesh, 0.04 for the higher cutoff, 0.06 for freezing the mode in place of single atoms and 0.02 for the noise in the force constants, which add in quadrature to ±0.1 cm⁻¹.

So the mode at 386 cm⁻¹ (B2g) moves by 0.03 for the finer mesh, 0.14 for the higher cutoff, 0.16 for freezing the mode in place of single atoms and 0.01 for the noise in the force constants, which add in quadrature to ±0.3 cm⁻¹.

The error bars are numerical, and rounded up. They leave out the functional's own error, which is usually the larger, and all effects of temperature.

### Against the learned potential

The search for structures calculated the same modes in its learned interatomic potential, which is neither PET-MAD nor PET-OMat, and returned the frequencies in the last column.

| Place | DFT (cm⁻¹) | Potential (cm⁻¹) |
| --- | --- | --- |
| 1 | 41 | 42 |
| 2 | 45 | 42 |
| 3 | 52 | 52 |
| 4 | 52 | 52 |
| 5 | 60 | 56 |
| 6 | 63 | 61 |
| 7 | 71 | 66 |
| 8 | 75 | 70 |
| 9 | 76 | 70 |
| 10 | 76 | 74 |
| 11 | 77 | 75 |
| 12 | 78 | 77 |
| 13 | 79 | 80 |
| 14 | 90 | 88 |
| 15 | 91 | 90 |
| 16 | 92 | 91 |
| 17 | 95 | 92 |
| 18 | 99 | 96 |
| 19 | 99 | 98 |
| 20 | 102 | 98 |
| 21 | 102 | 98 |
| 22 | 103 | 100 |
| 23 | 106 | 103 |
| 24 | 110 | 106 |
| 25 | 114 | 112 |
| 26 | 115 | 112 |
| 27 | 120 | 116 |
| 28 | 121 | 118 |
| 29 | 124 | 122 |
| 30 | 129 | 127 |
| 31 | 130 | 127 |
| 32 | 132 | 130 |
| 33 | 140 | 138 |
| 34 | 142 | 139 |
| 35 | 143 | 140 |
| 36 | 148 | 144 |
| 37 | 148 | 148 |
| 38 | 156 | 154 |
| 39 | 158 | 155 |
| 40 | 160 | 156 |
| 41 | 171 | 169 |
| 42 | 171 | 171 |
| 43 | 176 | 175 |
| 44 | 179 | 177 |
| 45 | 180 | 178 |
| 46 | 185 | 183 |
| 47 | 185 | 184 |
| 48 | 199 | 196 |
| 49 | 199 | 198 |
| 50 | 206 | 205 |
| 51 | 207 | 205 |
| 52 | 210 | 206 |
| 53 | 210 | 208 |
| 54 | 211 | 211 |
| 55 | 214 | 212 |
| 56 | 214 | 213 |
| 57 | 214 | 214 |
| 58 | 221 | 222 |
| 59 | 227 | 228 |
| 60 | 233 | 234 |
| 61 | 234 | 234 |
| 62 | 240 | 238 |
| 63 | 243 | 243 |
| 64 | 243 | 244 |
| 65 | 247 | 247 |
| 66 | 259 | 257 |
| 67 | 263 | 262 |
| 68 | 279 | 279 |
| 69 | 283 | 283 |
| 70 | 293 | 290 |
| 71 | 294 | 291 |
| 72 | 307 | 303 |
| 73 | 316 | 314 |
| 74 | 342 | 338 |
| 75 | 342 | 338 |
| 76 | 356 | 353 |
| 77 | 356 | 354 |
| 78 | 363 | 362 |
| 79 | 363 | 363 |
| 80 | 366 | 366 |
| 81 | 386 | 387 |

Paired in order of frequency, the learned potential's 81 optical modes differ from DFT's by 2 cm⁻¹ in root mean square, and by 6 at most. Above 100 cm⁻¹ the potential is 0.9% lower at the median. Its lowest is 42 cm⁻¹ and its highest 387. Each method is on its own relaxed cell.

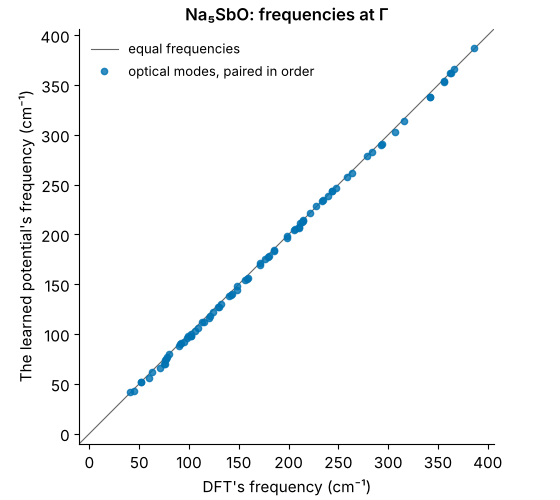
The optical frequencies at Γ of polymorph S1 of Na5SbO, in the learned potential against DFT, paired in order of frequency and not by symmetry. An imaginary frequency is drawn as negative.


```
Our DFT code, r²SCAN+rVV10, a relaxation of the cell and the atoms: 28 atoms (Pnma at rest), 5×5×2 k-points, 500 eV, 11 s on one NVIDIA GB200 GPU
Our DFT code, r²SCAN+rVV10, the forces and stress at rest: 28 atoms (Pnma at rest), 5×5×2 k-points, 500 eV, 3 s on one NVIDIA GB200 GPU
Our DFT code, r²SCAN+rVV10, the forces of a displaced cell: 28 atoms (Pnma at rest), 5×5×2 k-points, 500 eV, 4 s (median of 24 runs) on one NVIDIA GB200 GPU
Our DFT code, r²SCAN+rVV10, the forces of a frozen mode: 28 atoms (Pnma at rest), 5×5×2 k-points, 500 eV, 3 s (median of 4 runs) on one NVIDIA GB200 GPU
Our DFT code, r²SCAN+rVV10, the forces of a frozen mode: 28 atoms (Pnma at rest), 8×7×3 k-points, 500 eV, 4 s (median of 4 runs) on one NVIDIA GB200 GPU
Our DFT code, r²SCAN+rVV10, the forces of a frozen mode: 28 atoms (Pnma at rest), 5×5×2 k-points, 650 eV, 4 s (median of 4 runs) on one NVIDIA GB200 GPU
```

### Limits

Only Γ was calculated, so these modes say nothing of distortions that enlarge the cell. They are harmonic, at 0 K.

## The vibrations under pressure: polymorph S1 of Na5SbO

The modes are from r²SCAN+rVV10, in our DFT code.

Pressure shortens bonds and usually raises their frequencies, and a mode that falls instead may point to a coming distortion. The elastic constants and the atoms' shifts under strain, from strained cells, gave the cell and the atoms for a small pressure of each sign. Each of those cells then had its force constants calculated as the relaxed one had, by displacements of 0.015 Å in r²SCAN+rVV10, in our DFT code.

### The squeezed cell

Its vectors, as rows in Å, are:

```
 5.8576   0.0000   0.0000
 0.0000   6.3136   0.0000
 0.0000   0.0000  15.9501
```

It returned this stress in GPa, positive in tension:

```
-0.3426   0.0000   0.0000
 0.0000  -0.3434   0.0000
 0.0000   0.0000  -0.3375
```

So its pressure is +0.3344 GPa from the relaxed cell's 0.0067, at a volume -1.20% from it. The largest force left on an atom is 2.8 meV/Å. Its displaced cells returned these forces in eV/Å, with the shifts in Å:

```
at rest
O1 -0.00086 0.00000 -0.00250
O2 0.00086 0.00000 -0.00250
O3 0.00086 0.00000 0.00250
O4 -0.00086 0.00000 0.00250
Na1 -0.00044 -0.00202 0.00183
Na2 -0.00044 -0.00202 -0.00183
Na3 0.00044 0.00202 -0.00183
Na4 0.00044 0.00202 0.00183
Na5 -0.00073 0.00038 -0.00156
Na6 -0.00073 -0.00038 0.00156
Na7 0.00073 -0.00038 0.00156
Na8 0.00073 0.00038 -0.00156
Na9 0.00073 -0.00038 -0.00156
Na10 -0.00175 0.00000 -0.00049
Na11 0.00175 0.00000 -0.00049
Na12 -0.00073 -0.00038 -0.00156
Na13 -0.00073 0.00038 0.00156
Na14 0.00175 0.00000 0.00049
Na15 -0.00175 0.00000 0.00049
Na16 0.00073 0.00038 0.00156
Na17 -0.00044 0.00202 0.00183
Na18 -0.00044 0.00202 -0.00183
Na19 0.00044 -0.00202 -0.00183
Na20 0.00044 -0.00202 0.00183
Sb1 0.00065 0.00000 0.00191
Sb2 0.00065 0.00000 -0.00191
Sb3 -0.00065 0.00000 -0.00191
Sb4 -0.00065 0.00000 0.00191

O1 moved by 0.01020 0.01100 0.00000
O1 -0.05438 -0.07004 0.00470
O2 0.00087 -0.00003 -0.00235
O3 0.00081 -0.00002 0.00266
O4 0.00769 -0.00305 0.00221
Na1 0.00288 0.00337 0.00243
Na2 0.00874 0.00741 0.00165
Na3 0.00042 0.00202 -0.00189
Na4 0.00044 0.00204 0.00176
Na5 -0.00073 0.00040 -0.00171
Na6 -0.00070 -0.00026 0.00135
Na7 0.00061 -0.00048 0.00220
Na8 0.00705 0.01452 -0.01146
Na9 0.00296 0.00942 0.00445
Na10 -0.00153 0.00053 -0.00174
Na11 0.00173 0.00007 -0.00037
Na12 -0.00078 -0.00031 -0.00153
Na13 -0.00060 0.00038 0.00154
Na14 0.00174 0.00010 0.00047
Na15 0.00044 0.00456 0.00129
Na16 0.00076 0.00043 0.00136
Na17 0.01292 0.01619 -0.00632
Na18 0.00323 0.00650 -0.00148
Na19 0.00045 -0.00201 -0.00188
Na20 0.00041 -0.00204 0.00177
Sb1 0.00040 -0.00004 0.00210
Sb2 0.00056 0.00027 -0.00181
Sb3 0.00495 0.00754 -0.00155
Sb4 -0.00136 0.00255 0.00217

O1 moved by -0.01020 -0.01100 0.00000
O1 0.05284 0.06982 -0.01024
O2 0.00084 0.00003 -0.00265
O3 0.00090 0.00002 0.00233
O4 -0.00941 0.00305 0.00284
Na1 -0.00370 -0.00749 0.00115
Na2 -0.00848 -0.01047 -0.00457
Na3 0.00045 0.00202 -0.00177
Na4 0.00043 0.00199 0.00191
Na5 -0.00073 0.00036 -0.00141
Na6 -0.00076 -0.00050 0.00178
Na7 0.00085 -0.00029 0.00092
Na8 -0.00552 -0.01311 0.00751
Na9 -0.00135 -0.01034 -0.00781
Na10 -0.00195 -0.00053 0.00078
Na11 0.00177 -0.00007 -0.00060
Na12 -0.00068 -0.00045 -0.00159
Na13 -0.00086 0.00038 0.00158
Na14 0.00176 -0.00010 0.00051
Na15 -0.00437 -0.00454 -0.00059
Na16 0.00070 0.00034 0.00177
Na17 -0.01494 -0.01336 0.01116
Na18 -0.00412 -0.00244 -0.00223
Na19 0.00042 -0.00202 -0.00178
Na20 0.00046 -0.00199 0.00190
Sb1 0.00090 0.00004 0.00175
Sb2 0.00074 -0.00027 -0.00203
Sb3 -0.00625 -0.00756 -0.00229
Sb4 0.00006 -0.00255 0.00168

O1 moved by 0.00000 0.00000 0.01500
O1 0.01026 0.00000 -0.09866
O2 0.00064 0.00000 0.00200
O3 0.00110 0.00000 0.00527
O4 -0.00039 0.00000 0.00487
Na1 -0.00684 0.00344 0.01739
Na2 0.00207 -0.00126 0.01016
Na3 -0.00019 0.00240 -0.00402
Na4 0.00111 0.00233 -0.00028
Na5 -0.00063 0.00014 -0.00328
Na6 -0.00049 0.00027 0.00089
Na7 0.00098 -0.00012 -0.00001
Na8 -0.00186 -0.01050 0.01672
Na9 -0.00186 0.01050 0.01672
Na10 -0.00400 0.00000 -0.00754
Na11 0.00130 0.00000 -0.00121
Na12 -0.00063 -0.00014 -0.00328
Na13 -0.00049 -0.00027 0.00089
Na14 0.00158 0.00000 -0.00123
Na15 -0.00034 0.00000 0.00840
Na16 0.00098 0.00012 -0.00001
Na17 -0.00684 -0.00344 0.01739
Na18 0.00207 0.00126 0.01016
Na19 -0.00019 -0.00240 -0.00402
Na20 0.00111 -0.00233 -0.00028
Sb1 0.00097 0.00000 0.01007
Sb2 0.00090 0.00000 0.00334
Sb3 0.00009 0.00000 -0.00660
Sb4 -0.00036 0.00000 0.00615

O1 moved by 0.00000 0.00000 -0.01500
O1 -0.01169 0.00000 0.09508
O2 0.00107 0.00000 -0.00699
O3 0.00061 0.00000 -0.00024
O4 -0.00131 0.00000 0.00007
Na1 0.00552 -0.00700 -0.01343
Na2 -0.00269 -0.00256 -0.01369
Na3 0.00106 0.00163 0.00034
Na4 -0.00024 0.00170 0.00394
Na5 -0.00083 0.00062 0.00016
Na6 -0.00097 -0.00104 0.00223
Na7 0.00048 -0.00063 0.00313
Na8 0.00359 0.01235 -0.02079
Na9 0.00359 -0.01235 -0.02079
Na10 0.00047 0.00000 0.00648
Na11 0.00220 0.00000 0.00022
Na12 -0.00083 -0.00062 0.00016
Na13 -0.00097 0.00104 0.00223
Na14 0.00191 0.00000 0.00221
Na15 -0.00357 0.00000 -0.00769
Na16 0.00048 0.00063 0.00313
Na17 0.00552 0.00700 -0.01343
Na18 -0.00269 0.00256 -0.01369
Na19 0.00106 -0.00163 0.00034
Na20 -0.00024 -0.00170 0.00394
Sb1 0.00032 0.00000 -0.00625
Sb2 0.00041 0.00000 -0.00716
Sb3 -0.00138 0.00000 0.00283
Sb4 -0.00094 0.00000 -0.00230

Na1 moved by 0.01500 0.00000 0.00000
O1 0.01203 -0.00756 -0.00894
O2 0.00084 0.00002 -0.00317
O3 0.00086 -0.00002 0.00187
O4 0.00784 0.00308 0.00033
Na1 -0.05523 0.00163 0.01392
Na2 0.02845 -0.00197 -0.00175
Na3 0.00039 0.00202 -0.00161
Na4 0.00048 0.00201 0.00206
Na5 -0.00079 0.00043 -0.00137
Na6 -0.00063 -0.00029 0.00169
Na7 0.00060 -0.00024 0.00101
Na8 0.00207 0.00039 -0.00547
Na9 0.00094 -0.00062 -0.00205
Na10 0.00062 -0.00105 0.00165
Na11 0.00157 0.00005 -0.00030
Na12 -0.00082 -0.00050 -0.00141
Na13 -0.00060 0.00035 0.00170
Na14 0.00192 -0.00003 0.00063
Na15 -0.00353 0.00144 0.00354
Na16 0.00108 0.00027 -0.00516
Na17 -0.00489 0.00206 0.00149
Na18 0.00195 0.00195 -0.00211
Na19 0.00038 -0.00202 -0.00161
Na20 0.00049 -0.00200 0.00205
Sb1 0.00081 0.00011 0.00180
Sb2 0.00054 -0.00011 -0.00199
Sb3 0.00110 -0.00072 -0.00067
Sb4 0.00153 0.00132 0.00386

Na1 moved by -0.01500 0.00000 0.00000
O1 -0.01329 0.00696 0.00343
O2 0.00088 -0.00002 -0.00183
O3 0.00085 0.00002 0.00313
O4 -0.01019 -0.00365 0.00509
Na1 0.05441 -0.00458 -0.01017
Na2 -0.02933 -0.00207 -0.00198
Na3 0.00048 0.00201 -0.00206
Na4 0.00039 0.00202 0.00161
Na5 -0.00066 0.00033 -0.00175
Na6 -0.00083 -0.00047 0.00143
Na7 0.00086 -0.00052 0.00210
Na8 -0.00062 0.00037 0.00230
Na9 0.00052 -0.00015 -0.00108
Na10 -0.00411 0.00102 -0.00258
Na11 0.00193 -0.00005 -0.00068
Na12 -0.00064 -0.00027 -0.00171
Na13 -0.00086 0.00042 0.00142
Na14 0.00158 0.00003 0.00035
Na15 0.00007 -0.00142 -0.00253
Na16 0.00044 0.00048 0.00830
Na17 0.00402 0.00204 0.00217
Na18 -0.00282 0.00205 -0.00156
Na19 0.00049 -0.00201 -0.00206
Na20 0.00038 -0.00203 0.00161
Sb1 0.00049 -0.00011 0.00204
Sb2 0.00076 0.00011 -0.00184
Sb3 -0.00244 0.00074 -0.00320
Sb4 -0.00276 -0.00127 0.00004

Na1 moved by 0.00000 0.01500 0.00000
O1 -0.00741 0.01349 0.00243
O2 0.00089 0.00000 -0.00282
O3 0.00085 0.00000 0.00289
O4 0.00218 0.00892 0.00201
Na1 0.00259 -0.04903 -0.00774
Na2 -0.00039 -0.00826 -0.00180
Na3 0.00044 0.00188 -0.00185
Na4 0.00043 0.00187 0.00182
Na5 -0.00077 0.00065 -0.00158
Na6 -0.00069 -0.00069 0.00154
Na7 0.00100 0.00135 0.00065
Na8 0.00085 -0.00130 -0.00166
Na9 0.00053 0.00086 -0.00082
Na10 -0.00322 0.00039 -0.00307
Na11 0.00178 0.00000 -0.00065
Na12 -0.00079 -0.00066 -0.00154
Na13 -0.00068 0.00067 0.00160
Na14 0.00182 0.00000 0.00070
Na15 -0.00043 0.00126 0.00746
Na16 0.00062 -0.00298 0.00198
Na17 -0.00044 0.02578 0.00200
Na18 -0.00039 0.00503 -0.00169
Na19 0.00044 -0.00188 -0.00184
Na20 0.00042 -0.00187 0.00182
Sb1 0.00075 -0.00001 0.00155
Sb2 0.00061 0.00001 -0.00155
Sb3 -0.00165 0.00213 -0.00425
Sb4 0.00067 0.00238 0.00441

Na1 moved by 0.00000 -0.01500 0.00000
O1 0.00634 -0.01406 -0.00802
O2 0.00082 0.00000 -0.00219
O3 0.00086 0.00000 0.00211
O4 -0.00439 -0.00935 0.00331
Na1 -0.00363 0.04605 0.01174
Na2 -0.00048 0.00422 -0.00186
Na3 0.00043 0.00215 -0.00182
Na4 0.00044 0.00216 0.00185
Na5 -0.00069 0.00012 -0.00154
Na6 -0.00077 -0.00008 0.00159
Na7 0.00044 -0.00211 0.00250
Na8 0.00059 0.00205 -0.00143
Na9 0.00094 -0.00162 -0.00231
Na10 -0.00027 -0.00038 0.00210
Na11 0.00172 0.00000 -0.00033
Na12 -0.00067 -0.00011 -0.00159
Na13 -0.00078 0.00009 0.00152
Na14 0.00168 0.00000 0.00028
Na15 -0.00307 -0.00121 -0.00652
Na16 0.00088 0.00373 0.00106
Na17 -0.00043 -0.02199 0.00166
Na18 -0.00049 -0.00100 -0.00199
Na19 0.00043 -0.00215 -0.00182
Na20 0.00045 -0.00216 0.00185
Sb1 0.00055 0.00002 0.00228
Sb2 0.00069 0.00000 -0.00228
Sb3 0.00030 -0.00206 0.00033
Sb4 -0.00190 -0.00230 -0.00049

Na1 moved by 0.00000 0.00000 0.01500
O1 -0.00658 0.00616 0.01277
O2 0.00096 0.00001 -0.00461
O3 0.00078 -0.00001 0.00032
O4 -0.00353 -0.00197 0.01449
Na1 0.01154 -0.01153 -0.04601
Na2 -0.00054 -0.00205 -0.00934
Na3 0.00066 0.00200 -0.00064
Na4 0.00021 0.00203 0.00303
Na5 -0.00073 0.00036 -0.00071
Na6 -0.00077 -0.00036 0.00242
Na7 0.00039 -0.00035 0.00236
Na8 -0.00263 0.00071 0.00354
Na9 0.00056 -0.00049 -0.00110
Na10 0.00048 -0.00135 0.00115
Na11 0.00182 0.00002 0.00043
Na12 -0.00069 -0.00040 -0.00070
Na13 -0.00082 0.00044 0.00244
Na14 0.00166 -0.00002 0.00146
Na15 0.00059 0.00567 0.00873
Na16 -0.00578 0.00058 0.01349
Na17 -0.00077 0.00189 -0.00480
Na18 -0.00016 0.00217 -0.00498
Na19 0.00066 -0.00201 -0.00065
Na20 0.00021 -0.00203 0.00303
Sb1 0.00060 0.00010 -0.00074
Sb2 0.00064 -0.00002 -0.00462
Sb3 0.00038 -0.00103 0.00246
Sb4 0.00088 0.00147 0.00679

Na1 moved by 0.00000 0.00000 -0.01500
O1 0.00531 -0.00662 -0.01806
O2 0.00075 -0.00001 -0.00039
O3 0.00094 0.00001 0.00468
O4 0.00157 0.00175 -0.00936
Na1 -0.01254 0.00795 0.04983
Na2 -0.00032 -0.00199 0.00570
Na3 0.00021 0.00203 -0.00303
Na4 0.00066 0.00200 0.00064
Na5 -0.00072 0.00039 -0.00241
Na6 -0.00069 -0.00039 0.00070
Na7 0.00106 -0.00042 0.00077
Na8 0.00419 0.00005 -0.00675
Na9 0.00090 -0.00027 -0.00203
Na10 -0.00393 0.00132 -0.00212
Na11 0.00167 -0.00002 -0.00142
Na12 -0.00077 -0.00036 -0.00242
Na13 -0.00064 0.00031 0.00069
Na14 0.00183 0.00003 -0.00048
Na15 -0.00415 -0.00581 -0.00789
Na16 0.00707 0.00020 -0.01015
Na17 -0.00009 0.00223 0.00847
Na18 -0.00071 0.00187 0.00131
Na19 0.00021 -0.00203 -0.00302
Na20 0.00066 -0.00200 0.00064
Sb1 0.00070 -0.00010 0.00458
Sb2 0.00067 0.00003 0.00078
Sb3 -0.00179 0.00117 -0.00650
Sb4 -0.00205 -0.00132 -0.00276

Na5 moved by 0.01500 0.00000 0.00000
O1 -0.00090 0.00004 -0.00240
O2 0.00703 -0.00279 0.00020
O3 0.00079 -0.00010 0.00274
O4 -0.00074 0.00007 0.00227
Na1 -0.00050 -0.00206 0.00183
Na2 -0.00031 -0.00197 -0.00175
Na3 0.00032 0.00229 -0.00217
Na4 0.00064 0.00181 0.00200
Na5 -0.03044 0.01326 -0.00302
Na6 -0.00072 -0.00039 0.00152
Na7 0.00389 -0.00063 0.00531
Na8 0.00073 0.00037 -0.00159
Na9 0.00073 -0.00037 -0.00158
Na10 -0.00149 0.00115 -0.00232
Na11 0.00170 0.00002 -0.00047
Na12 -0.00379 -0.00014 -0.00154
Na13 -0.00069 0.00038 0.00152
Na14 0.01482 -0.00766 0.00186
Na15 -0.00176 0.00000 0.00047
Na16 0.00062 0.00038 0.00178
Na17 -0.00052 0.00208 0.00187
Na18 -0.00034 0.00198 -0.00179
Na19 0.00079 -0.00189 -0.00825
Na20 0.00177 -0.00215 0.00526
Sb1 0.00064 0.00001 0.00195
Sb2 0.00731 -0.00294 -0.00249
Sb3 -0.00056 0.00000 -0.00186
Sb4 0.00099 -0.00077 0.00064

Na5 moved by -0.01500 0.00000 0.00000
O1 -0.00082 -0.00004 -0.00260
O2 -0.00538 0.00285 -0.00524
O3 0.00092 0.00010 0.00225
O4 -0.00098 -0.00007 0.00274
Na1 -0.00037 -0.00198 0.00184
Na2 -0.00057 -0.00207 -0.00192
Na3 0.00057 0.00174 -0.00150
Na4 0.00022 0.00222 0.00166
Na5 0.02916 -0.01272 -0.00016
Na6 -0.00074 -0.00038 0.00161
Na7 -0.00243 -0.00012 -0.00228
Na8 0.00073 0.00039 -0.00153
Na9 0.00073 -0.00039 -0.00154
Na10 -0.00204 -0.00115 0.00134
Na11 0.00181 -0.00002 -0.00052
Na12 0.00233 -0.00061 -0.00157
Na13 -0.00077 0.00038 0.00160
Na14 -0.01125 0.00742 -0.00084
Na15 -0.00174 0.00000 0.00051
Na16 0.00084 0.00037 0.00134
Na17 -0.00035 0.00195 0.00179
Na18 -0.00054 0.00206 -0.00188
Na19 0.00015 -0.00214 0.00460
Na20 -0.00092 -0.00188 -0.00155
Sb1 0.00067 -0.00001 0.00189
Sb2 -0.00622 0.00330 -0.00127
Sb3 -0.00074 0.00000 -0.00198
Sb4 -0.00230 0.00078 0.00323

Na5 moved by 0.00000 0.01500 0.00000
O1 -0.00089 0.00006 -0.00274
O2 -0.00190 0.01576 -0.01341
O3 0.00075 -0.00003 0.00275
O4 -0.00095 0.00008 0.00316
Na1 -0.00038 -0.00175 0.00182
Na2 -0.00047 -0.00173 -0.00190
Na3 0.00057 0.00375 -0.00178
Na4 0.00020 0.00326 0.00195
Na5 0.01210 -0.04492 0.01192
Na6 -0.00073 -0.00018 0.00162
Na7 0.00049 -0.00197 0.00090
Na8 0.00074 0.00054 -0.00143
Na9 0.00074 -0.00054 -0.00142
Na10 -0.00035 0.00086 -0.00419
Na11 0.00182 0.00001 -0.00077
Na12 -0.00097 0.02106 -0.00171
Na13 -0.00073 0.00018 0.00161
Na14 -0.00534 0.00299 -0.00055
Na15 -0.00178 0.00000 0.00059
Na16 0.00072 0.00129 0.00108
Na17 -0.00032 0.00174 0.00185
Na18 -0.00053 0.00171 -0.00182
Na19 0.00056 -0.00537 -0.00206
Na20 0.00041 -0.00370 0.00215
Sb1 0.00064 0.00003 0.00120
Sb2 -0.00272 0.00417 -0.00145
Sb3 -0.00062 -0.00001 -0.00235
Sb4 -0.00109 0.00270 0.00497

Na5 moved by 0.00000 -0.01500 0.00000
O1 -0.00083 -0.00006 -0.00226
O2 0.00387 -0.01656 0.00944
O3 0.00096 0.00004 0.00225
O4 -0.00077 -0.00008 0.00184
Na1 -0.00049 -0.00228 0.00185
Na2 -0.00040 -0.00230 -0.00177
Na3 0.00029 0.00029 -0.00186
Na4 0.00067 0.00078 0.00173
Na5 -0.01388 0.04647 -0.01595
Na6 -0.00073 -0.00059 0.00150
Na7 0.00100 0.00120 0.00225
Na8 0.00072 0.00022 -0.00169
Na9 0.00072 -0.00022 -0.00170
Na10 -0.00314 -0.00087 0.00318
Na11 0.00168 -0.00002 -0.00022
Na12 -0.00049 -0.02189 -0.00140
Na13 -0.00073 0.00059 0.00151
Na14 0.00891 -0.00294 0.00155
Na15 -0.00172 0.00000 0.00039
Na16 0.00073 -0.00053 0.00203
Na17 -0.00055 0.00229 0.00182
Na18 -0.00034 0.00232 -0.00185
Na19 0.00035 0.00134 -0.00168
Na20 0.00043 -0.00034 0.00149
Sb1 0.00066 -0.00003 0.00264
Sb2 0.00394 -0.00407 -0.00237
Sb3 -0.00068 0.00001 -0.00148
Sb4 -0.00019 -0.00275 -0.00123

Na5 moved by 0.00000 0.00000 0.01500
O1 -0.00094 -0.00013 -0.00422
O2 0.00346 -0.01121 0.01676
O3 0.00118 0.00058 0.00093
O4 -0.00068 -0.00014 0.00183
Na1 -0.00025 -0.00203 0.00269
Na2 -0.00058 -0.00205 -0.00096
Na3 -0.00011 0.00109 -0.00104
Na4 0.00092 0.00127 0.00230
Na5 -0.00228 0.01499 -0.04896
Na6 -0.00068 -0.00032 0.00195
Na7 0.00449 -0.00106 0.00442
Na8 0.00076 0.00051 -0.00100
Na9 0.00075 -0.00053 -0.00106
Na10 -0.00419 -0.00257 0.00252
Na11 0.00162 -0.00004 0.00036
Na12 -0.00071 -0.00022 -0.00556
Na13 -0.00069 0.00033 0.00207
Na14 0.00285 -0.00101 -0.00382
Na15 -0.00182 -0.00001 0.00108
Na16 0.00095 0.00086 0.00065
Na17 -0.00028 0.00199 0.00269
Na18 -0.00057 0.00199 -0.00098
Na19 -0.00637 -0.00249 0.01009
Na20 0.00437 -0.00214 0.00703
Sb1 0.00060 -0.00031 0.00018
Sb2 0.00006 0.00026 0.00409
Sb3 -0.00060 -0.00002 -0.00355
Sb4 -0.00126 0.00242 0.00951

Na5 moved by 0.00000 0.00000 -0.01500
O1 -0.00077 0.00012 -0.00078
O2 -0.00146 0.01009 -0.02076
O3 0.00054 -0.00057 0.00407
O4 -0.00103 0.00013 0.00317
Na1 -0.00062 -0.00199 0.00098
Na2 -0.00030 -0.00197 -0.00271
Na3 0.00098 0.00294 -0.00263
Na4 -0.00005 0.00276 0.00136
Na5 0.00058 -0.01288 0.04511
Na6 -0.00078 -0.00044 0.00118
Na7 -0.00310 0.00029 -0.00134
Na8 0.00070 0.00025 -0.00212
Na9 0.00071 -0.00024 -0.00206
Na10 0.00074 0.00264 -0.00356
Na11 0.00188 0.00004 -0.00134
Na12 -0.00074 -0.00052 0.00246
Na13 -0.00077 0.00043 0.00105
Na14 0.00059 0.00106 0.00478
Na15 -0.00168 0.00001 -0.00010
Na16 0.00051 -0.00009 0.00248
Na17 -0.00059 0.00204 0.00098
Na18 -0.00031 0.00204 -0.00269
Na19 0.00708 -0.00157 -0.01355
Na20 -0.00341 -0.00191 -0.00327
Sb1 0.00070 0.00030 0.00364
Sb2 0.00125 -0.00030 -0.00795
Sb3 -0.00070 0.00002 -0.00030
Sb4 0.00005 -0.00267 -0.00610

Na10 moved by 0.01020 0.01100 0.00000
O1 -0.00065 0.00053 -0.00403
O2 0.00084 0.00007 -0.00220
O3 0.00085 0.00010 0.00239
O4 0.00177 0.00455 0.00127
Na1 0.00044 -0.00274 0.00235
Na2 -0.00063 -0.00023 -0.00768
Na3 0.00053 0.00206 -0.00191
Na4 0.00034 0.00204 0.00177
Na5 0.00030 0.00197 -0.00512
Na6 -0.00074 -0.00036 0.00160
Na7 0.00399 -0.00306 0.00157
Na8 0.00068 0.00034 -0.00150
Na9 0.00071 -0.00032 -0.00144
Na10 -0.02521 -0.02669 0.00444
Na11 0.00177 0.00000 -0.00047
Na12 -0.00138 -0.00071 -0.00134
Na13 -0.00074 0.00036 0.00162
Na14 0.00158 0.00017 0.00042
Na15 -0.00157 0.00001 0.00041
Na16 0.01528 0.00748 0.00311
Na17 0.00192 0.00330 0.00428
Na18 -0.00271 0.00205 0.00078
Na19 0.00058 -0.00206 -0.00187
Na20 0.00028 -0.00204 0.00180
Sb1 0.00061 -0.00001 0.00174
Sb2 0.00051 0.00084 -0.00199
Sb3 -0.00068 -0.00001 -0.00192
Sb4 0.00135 0.01236 0.00191

Na10 moved by -0.01020 -0.01100 0.00000
O1 -0.00107 -0.00054 -0.00099
O2 0.00088 -0.00007 -0.00281
O3 0.00086 -0.00010 0.00261
O4 -0.00304 -0.00455 0.00346
Na1 -0.00128 -0.00130 0.00132
Na2 -0.00028 -0.00384 0.00396
Na3 0.00034 0.00197 -0.00176
Na4 0.00053 0.00200 0.00190
Na5 -0.00176 -0.00120 0.00205
Na6 -0.00072 -0.00040 0.00152
Na7 -0.00268 0.00229 0.00155
Na8 0.00078 0.00042 -0.00162
Na9 0.00075 -0.00044 -0.00168
Na10 0.02123 0.02690 -0.00514
Na11 0.00173 0.00000 -0.00051
Na12 -0.00007 -0.00008 -0.00181
Na13 -0.00072 0.00040 0.00150
Na14 0.00192 -0.00017 0.00056
Na15 -0.00192 -0.00001 0.00057
Na16 -0.01350 -0.00657 0.00006
Na17 -0.00282 0.00073 -0.00067
Na18 0.00185 0.00203 -0.00441
Na19 0.00029 -0.00197 -0.00179
Na20 0.00059 -0.00199 0.00187
Sb1 0.00069 0.00001 0.00209
Sb2 0.00082 -0.00084 -0.00184
Sb3 -0.00062 0.00001 -0.00192
Sb4 -0.00280 -0.01269 0.00191

Na10 moved by 0.00000 0.00000 0.01500
O1 -0.00268 0.00000 -0.00946
O2 0.00069 0.00000 -0.00321
O3 0.00083 0.00000 0.00078
O4 -0.00203 0.00000 0.01039
Na1 0.00166 -0.00459 0.00347
Na2 -0.00343 -0.00893 0.00641
Na3 0.00057 0.00222 -0.00086
Na4 0.00024 0.00217 0.00276
Na5 -0.00258 -0.00334 0.00151
Na6 -0.00071 -0.00028 0.00215
Na7 0.00205 -0.00140 -0.00276
Na8 0.00071 0.00011 -0.00071
Na9 0.00071 -0.00011 -0.00071
Na10 0.00507 0.00000 -0.02597
Na11 0.00172 0.00000 0.00016
Na12 -0.00258 0.00334 0.00151
Na13 -0.00071 0.00028 0.00215
Na14 0.00165 0.00000 0.00014
Na15 -0.00163 0.00000 0.00152
Na16 0.00205 0.00140 -0.00276
Na17 0.00166 0.00459 0.00347
Na18 -0.00343 0.00893 0.00641
Na19 0.00057 -0.00222 -0.00086
Na20 0.00024 -0.00217 0.00276
Sb1 0.00060 0.00000 -0.00033
Sb2 0.00012 0.00000 -0.00188
Sb3 -0.00056 0.00000 -0.00327
Sb4 -0.00080 0.00000 0.00720

Na10 moved by 0.00000 0.00000 -0.01500
O1 0.00102 0.00000 0.00456
O2 0.00102 0.00000 -0.00179
O3 0.00089 0.00000 0.00422
O4 0.00074 0.00000 -0.00570
Na1 -0.00257 0.00058 0.00020
Na2 0.00264 0.00504 -0.01020
Na3 0.00029 0.00181 -0.00280
Na4 0.00063 0.00186 0.00091
Na5 0.00107 0.00403 -0.00457
Na6 -0.00075 -0.00049 0.00097
Na7 -0.00065 0.00070 0.00584
Na8 0.00075 0.00066 -0.00242
Na9 0.00075 -0.00066 -0.00242
Na10 -0.00901 0.00000 0.02523
Na11 0.00178 0.00000 -0.00114
Na12 0.00107 -0.00403 -0.00457
Na13 -0.00075 0.00049 0.00097
Na14 0.00185 0.00000 0.00084
Na15 -0.00187 0.00000 -0.00054
Na16 -0.00065 -0.00070 0.00584
Na17 -0.00257 -0.00058 0.00020
Na18 0.00264 -0.00504 -0.01020
Na19 0.00029 -0.00181 -0.00280
Na20 0.00063 -0.00186 0.00091
Sb1 0.00070 0.00000 0.00417
Sb2 0.00126 0.00000 -0.00179
Sb3 -0.00075 0.00000 -0.00057
Sb4 -0.00047 0.00000 -0.00335

Sb1 moved by 0.01020 0.01100 0.00000
O1 -0.00111 -0.00004 -0.00229
O2 0.00015 0.00256 -0.00270
O3 0.00646 0.00754 0.00298
O4 -0.00095 0.00027 0.00233
Na1 -0.00024 -0.00196 0.00187
Na2 -0.00059 -0.00204 -0.00181
Na3 0.00110 0.00288 -0.00189
Na4 0.00290 0.00467 -0.00028
Na5 -0.00074 0.00039 -0.00182
Na6 0.00641 0.00505 0.00221
Na7 0.00079 -0.00036 0.00158
Na8 0.00242 0.00270 0.00080
Na9 0.00129 0.00131 -0.00298
Na10 -0.00179 -0.00001 -0.00052
Na11 0.00374 0.01236 -0.00037
Na12 -0.00075 -0.00035 -0.00137
Na13 0.00145 0.00108 0.00178
Na14 0.00172 -0.00001 0.00056
Na15 -0.00192 0.00084 0.00089
Na16 0.00080 0.00035 0.00161
Na17 -0.00041 0.00194 0.00173
Na18 -0.00043 0.00205 -0.00184
Na19 0.00214 0.00013 -0.00037
Na20 0.00094 -0.00116 0.00188
Sb1 -0.02626 -0.04300 0.00051
Sb2 0.00161 -0.00030 -0.00198
Sb3 0.00172 0.00319 -0.00239
Sb4 -0.00046 -0.00009 0.00189

Sb1 moved by -0.01020 -0.01100 0.00000
O1 -0.00061 0.00004 -0.00273
O2 0.00157 -0.00255 -0.00231
O3 -0.00474 -0.00756 0.00199
O4 -0.00077 -0.00027 0.00267
Na1 -0.00063 -0.00207 0.00179
Na2 -0.00027 -0.00199 -0.00186
Na3 -0.00024 0.00114 -0.00175
Na4 -0.00191 -0.00051 0.00375
Na5 -0.00072 0.00037 -0.00130
Na6 -0.00737 -0.00552 0.00098
Na7 0.00067 -0.00040 0.00154
Na8 -0.00096 -0.00190 -0.00382
Na9 0.00019 -0.00207 -0.00014
Na10 -0.00171 0.00001 -0.00046
Na11 -0.00041 -0.01269 -0.00059
Na12 -0.00071 -0.00041 -0.00176
Na13 -0.00317 -0.00045 0.00137
Na14 0.00178 0.00001 0.00043
Na15 -0.00161 -0.00084 0.00011
Na16 0.00066 0.00041 0.00151
Na17 -0.00046 0.00209 0.00194
Na18 -0.00044 0.00198 -0.00182
Na19 -0.00135 -0.00427 -0.00346
Na20 -0.00007 -0.00285 0.00182
Sb1 0.02745 0.04312 0.00345
Sb2 -0.00031 0.00030 -0.00186
Sb3 -0.00302 -0.00320 -0.00143
Sb4 -0.00084 0.00009 0.00195

Sb1 moved by 0.00000 0.00000 0.01500
O1 -0.00060 0.00000 0.00567
O2 0.00050 0.00000 0.00172
O3 0.00140 0.00000 -0.00220
O4 -0.00102 0.00000 0.00775
Na1 -0.00055 -0.00238 -0.00082
Na2 -0.00036 -0.00238 -0.00453
Na3 0.00164 -0.00020 0.00255
Na4 -0.00141 -0.00036 0.00653
Na5 -0.00070 -0.00033 -0.00328
Na6 -0.00013 0.00006 0.00757
Na7 0.00079 -0.00082 -0.00006
Na8 0.00207 0.00361 0.00644
Na9 0.00207 -0.00361 0.00644
Na10 -0.00201 0.00000 -0.00274
Na11 0.00177 0.00000 0.00478
Na12 -0.00070 0.00033 -0.00328
Na13 -0.00013 -0.00006 0.00757
Na14 0.00175 0.00000 -0.00086
Na15 -0.00169 0.00000 0.00051
Na16 0.00079 0.00082 -0.00006
Na17 -0.00055 0.00238 -0.00082
Na18 -0.00036 0.00238 -0.00453
Na19 0.00164 0.00020 0.00255
Na20 -0.00141 0.00036 0.00653
Sb1 -0.00156 0.00000 -0.05506
Sb2 0.00074 0.00000 0.00343
Sb3 -0.00136 0.00000 0.00127
Sb4 -0.00061 0.00000 0.00693

Sb1 moved by 0.00000 0.00000 -0.01500
O1 -0.00112 0.00000 -0.01065
O2 0.00122 0.00000 -0.00673
O3 0.00032 0.00000 0.00722
O4 -0.00070 0.00000 -0.00275
Na1 -0.00032 -0.00166 0.00450
Na2 -0.00051 -0.00165 0.00087
Na3 -0.00090 0.00439 -0.00641
Na4 0.00242 0.00454 -0.00302
Na5 -0.00076 0.00110 0.00017
Na6 -0.00135 -0.00085 -0.00447
Na7 0.00067 0.00006 0.00318
Na8 -0.00052 -0.00259 -0.00917
Na9 -0.00052 0.00259 -0.00917
Na10 -0.00149 0.00000 0.00176
Na11 0.00176 0.00000 -0.00578
Na12 -0.00076 -0.00110 0.00017
Na13 -0.00135 0.00085 -0.00447
Na14 0.00175 0.00000 0.00184
Na15 -0.00190 0.00000 0.00060
Na16 0.00067 -0.00006 0.00318
Na17 -0.00032 0.00166 0.00450
Na18 -0.00051 0.00165 0.00087
Na19 -0.00090 -0.00439 -0.00641
Na20 0.00242 -0.00454 -0.00302
Sb1 0.00277 0.00000 0.05868
Sb2 0.00057 0.00000 -0.00729
Sb3 0.00006 0.00000 -0.00511
Sb4 -0.00069 0.00000 -0.00310
```

### The stretched cell

Its vectors, as rows in Å, are:

```
 5.9188   0.0000   0.0000
 0.0000   6.3538   0.0000
 0.0000   0.0000  16.0663
```

It returned this stress in GPa, positive in tension:

```
0.3089  0.0000  0.0000
0.0000  0.3077  0.0000
0.0000  0.0000  0.3139
```

So its pressure is -0.3169 GPa from the relaxed cell's 0.0067, at a volume +1.20% from it. The largest force left on an atom is 2.8 meV/Å. Its displaced cells returned these forces in eV/Å, with the shifts in Å:

```
at rest
O1 -0.00085 0.00000 -0.00247
O2 0.00085 0.00000 -0.00247
O3 0.00085 0.00000 0.00247
O4 -0.00085 0.00000 0.00247
Na1 -0.00044 -0.00201 0.00184
Na2 -0.00044 -0.00201 -0.00184
Na3 0.00044 0.00201 -0.00184
Na4 0.00044 0.00201 0.00184
Na5 -0.00072 0.00039 -0.00157
Na6 -0.00072 -0.00039 0.00157
Na7 0.00072 -0.00039 0.00157
Na8 0.00072 0.00039 -0.00157
Na9 0.00072 -0.00039 -0.00157
Na10 -0.00176 0.00000 -0.00048
Na11 0.00176 0.00000 -0.00048
Na12 -0.00072 -0.00039 -0.00157
Na13 -0.00072 0.00039 0.00157
Na14 0.00176 0.00000 0.00048
Na15 -0.00176 0.00000 0.00048
Na16 0.00072 0.00039 0.00157
Na17 -0.00044 0.00201 0.00184
Na18 -0.00044 0.00201 -0.00184
Na19 0.00044 -0.00201 -0.00184
Na20 0.00044 -0.00201 0.00184
Sb1 0.00066 0.00000 0.00188
Sb2 0.00066 0.00000 -0.00188
Sb3 -0.00066 0.00000 -0.00188
Sb4 -0.00066 0.00000 0.00188

O1 moved by 0.01022 0.01098 0.00000
O1 -0.05206 -0.06674 0.00540
O2 0.00086 -0.00003 -0.00233
O3 0.00080 -0.00002 0.00264
O4 0.00750 -0.00294 0.00220
Na1 0.00311 0.00333 0.00235
Na2 0.00724 0.00607 0.00066
Na3 0.00043 0.00201 -0.00190
Na4 0.00044 0.00204 0.00176
Na5 -0.00071 0.00040 -0.00172
Na6 -0.00068 -0.00028 0.00133
Na7 0.00060 -0.00048 0.00219
Na8 0.00706 0.01396 -0.01079
Na9 0.00307 0.00898 0.00391
Na10 -0.00159 0.00047 -0.00168
Na11 0.00174 0.00008 -0.00036
Na12 -0.00077 -0.00032 -0.00152
Na13 -0.00058 0.00039 0.00155
Na14 0.00175 0.00010 0.00046
Na15 0.00009 0.00451 0.00075
Na16 0.00075 0.00043 0.00138
Na17 0.01221 0.01536 -0.00556
Na18 0.00334 0.00658 -0.00149
Na19 0.00045 -0.00201 -0.00189
Na20 0.00041 -0.00204 0.00177
Sb1 0.00041 -0.00005 0.00207
Sb2 0.00057 0.00027 -0.00178
Sb3 0.00492 0.00739 -0.00154
Sb4 -0.00136 0.00253 0.00213

O1 moved by -0.01022 -0.01098 0.00000
O1 0.05055 0.06656 -0.01085
O2 0.00084 0.00003 -0.00262
O3 0.00090 0.00002 0.00231
O4 -0.00920 0.00294 0.00280
Na1 -0.00393 -0.00743 0.00124
Na2 -0.00707 -0.00920 -0.00365
Na3 0.00045 0.00201 -0.00178
Na4 0.00043 0.00199 0.00192
Na5 -0.00072 0.00037 -0.00141
Na6 -0.00076 -0.00050 0.00181
Na7 0.00083 -0.00029 0.00094
Na8 -0.00554 -0.01255 0.00685
Na9 -0.00150 -0.00989 -0.00727
Na10 -0.00192 -0.00046 0.00075
Na11 0.00178 -0.00008 -0.00060
Na12 -0.00066 -0.00045 -0.00160
Na13 -0.00085 0.00038 0.00158
Na14 0.00177 -0.00010 0.00050
Na15 -0.00402 -0.00450 -0.00006
Na16 0.00068 0.00034 0.00175
Na17 -0.01419 -0.01250 0.01035
Na18 -0.00423 -0.00255 -0.00222
Na19 0.00042 -0.00202 -0.00179
Na20 0.00046 -0.00199 0.00190
Sb1 0.00090 0.00004 0.00172
Sb2 0.00074 -0.00027 -0.00200
Sb3 -0.00622 -0.00741 -0.00224
Sb4 0.00005 -0.00253 0.00165

O1 moved by 0.00000 0.00000 0.01500
O1 0.01119 0.00000 -0.09506
O2 0.00064 0.00000 0.00194
O3 0.00109 0.00000 0.00518
O4 -0.00041 0.00000 0.00474
Na1 -0.00631 0.00289 0.01691
Na2 0.00134 -0.00186 0.00967
Na3 -0.00021 0.00240 -0.00400
Na4 0.00112 0.00233 -0.00025
Na5 -0.00062 0.00015 -0.00325
Na6 -0.00048 0.00026 0.00093
Na7 0.00098 -0.00015 0.00003
Na8 -0.00180 -0.00969 0.01593
Na9 -0.00180 0.00969 0.01593
Na10 -0.00395 0.00000 -0.00716
Na11 0.00130 0.00000 -0.00114
Na12 -0.00062 -0.00015 -0.00325
Na13 -0.00048 -0.00026 0.00093
Na14 0.00160 0.00000 -0.00119
Na15 -0.00109 0.00000 0.00788
Na16 0.00098 0.00015 0.00003
Na17 -0.00631 -0.00289 0.01691
Na18 0.00134 0.00186 0.00967
Na19 -0.00021 -0.00240 -0.00400
Na20 0.00112 -0.00233 -0.00025
Sb1 0.00096 0.00000 0.00996
Sb2 0.00090 0.00000 0.00327
Sb3 0.00009 0.00000 -0.00649
Sb4 -0.00037 0.00000 0.00610

O1 moved by 0.00000 0.00000 -0.01500
O1 -0.01263 0.00000 0.09147
O2 0.00106 0.00000 -0.00689
O3 0.00061 0.00000 -0.00020
O4 -0.00128 0.00000 0.00017
Na1 0.00500 -0.00646 -0.01295
Na2 -0.00198 -0.00197 -0.01321
Na3 0.00108 0.00162 0.00031
Na4 -0.00025 0.00170 0.00392
Na5 -0.00081 0.00063 0.00012
Na6 -0.00096 -0.00104 0.00218
Na7 0.00046 -0.00062 0.00309
Na8 0.00351 0.01152 -0.01998
Na9 0.00351 -0.01152 -0.01998
Na10 0.00039 0.00000 0.00612
Na11 0.00223 0.00000 0.00017
Na12 -0.00081 -0.00063 0.00012
Na13 -0.00096 0.00104 0.00218
Na14 0.00193 0.00000 0.00214
Na15 -0.00284 0.00000 -0.00720
Na16 0.00046 0.00062 0.00309
Na17 0.00500 0.00646 -0.01295
Na18 -0.00198 0.00197 -0.01321
Na19 0.00108 -0.00162 0.00031
Na20 -0.00025 -0.00170 0.00392
Sb1 0.00035 0.00000 -0.00621
Sb2 0.00041 0.00000 -0.00703
Sb3 -0.00139 0.00000 0.00278
Sb4 -0.00093 0.00000 -0.00232

Na1 moved by 0.01500 0.00000 0.00000
O1 0.01164 -0.00690 -0.00838
O2 0.00083 0.00002 -0.00316
O3 0.00085 -0.00002 0.00183
O4 0.00687 0.00204 0.00101
Na1 -0.05218 0.00213 0.01350
Na2 0.02728 -0.00199 -0.00175
Na3 0.00039 0.00202 -0.00161
Na4 0.00048 0.00200 0.00207
Na5 -0.00079 0.00044 -0.00136
Na6 -0.00062 -0.00029 0.00170
Na7 0.00056 -0.00021 0.00100
Na8 0.00208 0.00041 -0.00540
Na9 0.00094 -0.00063 -0.00206
Na10 0.00052 -0.00092 0.00144
Na11 0.00157 0.00005 -0.00028
Na12 -0.00080 -0.00051 -0.00141
Na13 -0.00059 0.00034 0.00172
Na14 0.00194 -0.00004 0.00063
Na15 -0.00357 0.00134 0.00335
Na16 0.00101 0.00024 -0.00501
Na17 -0.00491 0.00207 0.00152
Na18 0.00193 0.00196 -0.00208
Na19 0.00038 -0.00202 -0.00161
Na20 0.00049 -0.00200 0.00206
Sb1 0.00081 0.00012 0.00177
Sb2 0.00055 -0.00012 -0.00196
Sb3 0.00100 -0.00053 -0.00093
Sb4 0.00132 0.00098 0.00340

Na1 moved by -0.01500 0.00000 0.00000
O1 -0.01288 0.00632 0.00293
O2 0.00087 -0.00002 -0.00179
O3 0.00085 0.00002 0.00312
O4 -0.00917 -0.00256 0.00433
Na1 0.05135 -0.00514 -0.00972
Na2 -0.02815 -0.00205 -0.00198
Na3 0.00048 0.00201 -0.00207
Na4 0.00039 0.00202 0.00160
Na5 -0.00064 0.00033 -0.00177
Na6 -0.00082 -0.00048 0.00143
Na7 0.00087 -0.00056 0.00213
Na8 -0.00066 0.00035 0.00223
Na9 0.00050 -0.00014 -0.00107
Na10 -0.00404 0.00089 -0.00236
Na11 0.00195 -0.00005 -0.00068
Na12 -0.00063 -0.00026 -0.00172
Na13 -0.00085 0.00043 0.00140
Na14 0.00158 0.00004 0.00033
Na15 0.00009 -0.00132 -0.00235
Na16 0.00048 0.00052 0.00815
Na17 0.00403 0.00203 0.00215
Na18 -0.00281 0.00204 -0.00160
Na19 0.00049 -0.00201 -0.00207
Na20 0.00038 -0.00203 0.00161
Sb1 0.00050 -0.00012 0.00201
Sb2 0.00077 0.00012 -0.00182
Sb3 -0.00235 0.00055 -0.00289
Sb4 -0.00257 -0.00094 0.00045

Na1 moved by 0.00000 0.01500 0.00000
O1 -0.00681 0.01291 0.00192
O2 0.00088 0.00000 -0.00279
O3 0.00084 0.00000 0.00286
O4 0.00117 0.00813 0.00257
Na1 0.00311 -0.04685 -0.00762
Na2 -0.00041 -0.00798 -0.00180
Na3 0.00044 0.00188 -0.00185
Na4 0.00043 0.00187 0.00182
Na5 -0.00077 0.00065 -0.00158
Na6 -0.00068 -0.00069 0.00153
Na7 0.00100 0.00132 0.00062
Na8 0.00084 -0.00127 -0.00164
Na9 0.00051 0.00083 -0.00082
Na10 -0.00306 0.00035 -0.00290
Na11 0.00180 0.00000 -0.00064
Na12 -0.00078 -0.00066 -0.00154
Na13 -0.00067 0.00067 0.00159
Na14 0.00183 0.00000 0.00069
Na15 -0.00052 0.00119 0.00724
Na16 0.00060 -0.00291 0.00197
Na17 -0.00045 0.02540 0.00201
Na18 -0.00039 0.00492 -0.00169
Na19 0.00044 -0.00188 -0.00185
Na20 0.00042 -0.00187 0.00182
Sb1 0.00076 -0.00002 0.00153
Sb2 0.00061 0.00000 -0.00152
Sb3 -0.00147 0.00192 -0.00389
Sb4 0.00032 0.00209 0.00396

Na1 moved by 0.00000 -0.01500 0.00000
O1 0.00574 -0.01346 -0.00744
O2 0.00081 0.00000 -0.00216
O3 0.00086 0.00000 0.00209
O4 -0.00333 -0.00853 0.00268
Na1 -0.00417 0.04383 0.01164
Na2 -0.00047 0.00394 -0.00187
Na3 0.00043 0.00215 -0.00182
Na4 0.00045 0.00215 0.00185
Na5 -0.00067 0.00012 -0.00155
Na6 -0.00076 -0.00008 0.00159
Na7 0.00042 -0.00208 0.00253
Na8 0.00058 0.00202 -0.00145
Na9 0.00093 -0.00160 -0.00232
Na10 -0.00045 -0.00034 0.00194
Na11 0.00172 0.00000 -0.00033
Na12 -0.00065 -0.00011 -0.00159
Na13 -0.00077 0.00010 0.00154
Na14 0.00169 0.00000 0.00027
Na15 -0.00301 -0.00114 -0.00632
Na16 0.00086 0.00367 0.00108
Na17 -0.00042 -0.02162 0.00166
Na18 -0.00048 -0.00089 -0.00199
Na19 0.00043 -0.00215 -0.00183
Na20 0.00045 -0.00215 0.00185
Sb1 0.00056 0.00002 0.00225
Sb2 0.00070 0.00000 -0.00226
Sb3 0.00011 -0.00185 0.00003
Sb4 -0.00158 -0.00201 -0.00009

Na1 moved by 0.00000 0.00000 0.01500
O1 -0.00606 0.00559 0.01231
O2 0.00095 0.00001 -0.00456
O3 0.00077 -0.00001 0.00032
O4 -0.00280 -0.00132 0.01398
Na1 0.01111 -0.01142 -0.04366
Na2 -0.00055 -0.00205 -0.00907
Na3 0.00067 0.00200 -0.00065
Na4 0.00020 0.00203 0.00303
Na5 -0.00073 0.00037 -0.00073
Na6 -0.00077 -0.00037 0.00240
Na7 0.00040 -0.00037 0.00235
Na8 -0.00255 0.00072 0.00333
Na9 0.00058 -0.00051 -0.00111
Na10 0.00027 -0.00118 0.00105
Na11 0.00184 0.00002 0.00041
Na12 -0.00068 -0.00040 -0.00074
Na13 -0.00081 0.00045 0.00244
Na14 0.00168 -0.00003 0.00143
Na15 0.00039 0.00546 0.00859
Na16 -0.00562 0.00059 0.01328
Na17 -0.00075 0.00188 -0.00475
Na18 -0.00020 0.00216 -0.00496
Na19 0.00066 -0.00200 -0.00066
Na20 0.00021 -0.00203 0.00303
Sb1 0.00060 0.00011 -0.00075
Sb2 0.00064 -0.00003 -0.00456
Sb3 0.00010 -0.00070 0.00203
Sb4 0.00042 0.00103 0.00620

Na1 moved by 0.00000 0.00000 -0.01500
O1 0.00479 -0.00603 -0.01755
O2 0.00074 -0.00001 -0.00039
O3 0.00093 0.00001 0.00463
O4 0.00087 0.00112 -0.00890
Na1 -0.01210 0.00784 0.04747
Na2 -0.00032 -0.00198 0.00542
Na3 0.00021 0.00202 -0.00303
Na4 0.00067 0.00200 0.00065
Na5 -0.00070 0.00040 -0.00240
Na6 -0.00067 -0.00041 0.00073
Na7 0.00103 -0.00042 0.00078
Na8 0.00408 0.00006 -0.00656
Na9 0.00087 -0.00027 -0.00202
Na10 -0.00376 0.00115 -0.00200
Na11 0.00169 -0.00002 -0.00137
Na12 -0.00076 -0.00037 -0.00240
Na13 -0.00063 0.00032 0.00070
Na14 0.00185 0.00003 -0.00047
Na15 -0.00399 -0.00560 -0.00777
Na16 0.00689 0.00021 -0.00993
Na17 -0.00012 0.00223 0.00842
Na18 -0.00068 0.00187 0.00129
Na19 0.00021 -0.00202 -0.00302
Na20 0.00066 -0.00200 0.00065
Sb1 0.00071 -0.00010 0.00452
Sb2 0.00068 0.00004 0.00079
Sb3 -0.00152 0.00083 -0.00599
Sb4 -0.00161 -0.00090 -0.00226

Na5 moved by 0.01500 0.00000 0.00000
O1 -0.00089 0.00004 -0.00238
O2 0.00712 -0.00272 0.00016
O3 0.00079 -0.00010 0.00273
O4 -0.00072 0.00006 0.00224
Na1 -0.00051 -0.00206 0.00182
Na2 -0.00031 -0.00196 -0.00175
Na3 0.00030 0.00230 -0.00215
Na4 0.00065 0.00180 0.00198
Na5 -0.02887 0.01320 -0.00302
Na6 -0.00071 -0.00039 0.00152
Na7 0.00364 -0.00065 0.00521
Na8 0.00072 0.00038 -0.00159
Na9 0.00071 -0.00038 -0.00159
Na10 -0.00144 0.00112 -0.00223
Na11 0.00171 0.00002 -0.00045
Na12 -0.00366 -0.00012 -0.00155
Na13 -0.00068 0.00039 0.00152
Na14 0.01453 -0.00761 0.00174
Na15 -0.00178 0.00000 0.00046
Na16 0.00058 0.00039 0.00178
Na17 -0.00052 0.00208 0.00187
Na18 -0.00034 0.00197 -0.00179
Na19 0.00074 -0.00188 -0.00808
Na20 0.00179 -0.00214 0.00517
Sb1 0.00064 0.00000 0.00192
Sb2 0.00604 -0.00306 -0.00247
Sb3 -0.00057 0.00000 -0.00183
Sb4 0.00101 -0.00068 0.00076

Na5 moved by -0.01500 0.00000 0.00000
O1 -0.00081 -0.00004 -0.00257
O2 -0.00548 0.00276 -0.00514
O3 0.00091 0.00010 0.00221
O4 -0.00097 -0.00006 0.00272
Na1 -0.00036 -0.00196 0.00185
Na2 -0.00057 -0.00206 -0.00193
Na3 0.00060 0.00172 -0.00153
Na4 0.00021 0.00222 0.00169
Na5 0.02762 -0.01261 -0.00016
Na6 -0.00073 -0.00039 0.00162
Na7 -0.00221 -0.00012 -0.00216
Na8 0.00072 0.00040 -0.00154
Na9 0.00072 -0.00040 -0.00154
Na10 -0.00211 -0.00112 0.00127
Na11 0.00182 -0.00002 -0.00051
Na12 0.00223 -0.00064 -0.00157
Na13 -0.00076 0.00039 0.00161
Na14 -0.01093 0.00738 -0.00074
Na15 -0.00175 0.00000 0.00050
Na16 0.00086 0.00039 0.00135
Na17 -0.00035 0.00195 0.00180
Na18 -0.00054 0.00205 -0.00189
Na19 0.00020 -0.00214 0.00442
Na20 -0.00094 -0.00188 -0.00146
Sb1 0.00067 0.00000 0.00186
Sb2 -0.00496 0.00338 -0.00124
Sb3 -0.00074 0.00000 -0.00195
Sb4 -0.00233 0.00069 0.00303

Na5 moved by 0.00000 0.01500 0.00000
O1 -0.00088 0.00005 -0.00271
O2 -0.00182 0.01512 -0.01259
O3 0.00075 -0.00003 0.00271
O4 -0.00093 0.00007 0.00313
Na1 -0.00038 -0.00175 0.00182
Na2 -0.00048 -0.00173 -0.00190
Na3 0.00061 0.00372 -0.00180
Na4 0.00019 0.00323 0.00196
Na5 0.01203 -0.04314 0.01148
Na6 -0.00071 -0.00018 0.00162
Na7 0.00046 -0.00190 0.00088
Na8 0.00073 0.00054 -0.00143
Na9 0.00073 -0.00054 -0.00142
Na10 -0.00041 0.00082 -0.00400
Na11 0.00183 0.00001 -0.00075
Na12 -0.00097 0.02053 -0.00171
Na13 -0.00072 0.00018 0.00161
Na14 -0.00530 0.00289 -0.00043
Na15 -0.00179 0.00000 0.00058
Na16 0.00071 0.00126 0.00108
Na17 -0.00032 0.00174 0.00185
Na18 -0.00053 0.00171 -0.00182
Na19 0.00060 -0.00530 -0.00206
Na20 0.00039 -0.00366 0.00216
Sb1 0.00065 0.00002 0.00118
Sb2 -0.00280 0.00385 -0.00152
Sb3 -0.00062 0.00000 -0.00232
Sb4 -0.00101 0.00249 0.00442

Na5 moved by 0.00000 -0.01500 0.00000
O1 -0.00082 -0.00006 -0.00224
O2 0.00377 -0.01589 0.00862
O3 0.00096 0.00004 0.00225
O4 -0.00077 -0.00008 0.00183
Na1 -0.00049 -0.00227 0.00185
Na2 -0.00039 -0.00230 -0.00178
Na3 0.00026 0.00031 -0.00185
Na4 0.00069 0.00080 0.00173
Na5 -0.01378 0.04467 -0.01548
Na6 -0.00072 -0.00059 0.00151
Na7 0.00099 0.00112 0.00228
Na8 0.00071 0.00023 -0.00170
Na9 0.00071 -0.00023 -0.00171
Na10 -0.00310 -0.00083 0.00301
Na11 0.00169 -0.00001 -0.00022
Na12 -0.00046 -0.02138 -0.00140
Na13 -0.00072 0.00059 0.00152
Na14 0.00890 -0.00283 0.00141
Na15 -0.00173 0.00000 0.00038
Na16 0.00071 -0.00049 0.00204
Na17 -0.00056 0.00228 0.00182
Na18 -0.00034 0.00231 -0.00186
Na19 0.00032 0.00128 -0.00168
Na20 0.00046 -0.00037 0.00149
Sb1 0.00066 -0.00002 0.00259
Sb2 0.00402 -0.00375 -0.00224
Sb3 -0.00069 0.00001 -0.00146
Sb4 -0.00028 -0.00254 -0.00073

Na5 moved by 0.00000 0.00000 0.01500
O1 -0.00094 -0.00014 -0.00417
O2 0.00336 -0.01039 0.01597
O3 0.00118 0.00056 0.00095
O4 -0.00067 -0.00016 0.00186
Na1 -0.00023 -0.00202 0.00267
Na2 -0.00060 -0.00203 -0.00097
Na3 -0.00012 0.00105 -0.00106
Na4 0.00093 0.00126 0.00229
Na5 -0.00226 0.01450 -0.04664
Na6 -0.00067 -0.00033 0.00195
Na7 0.00437 -0.00109 0.00435
Na8 0.00075 0.00052 -0.00101
Na9 0.00074 -0.00053 -0.00107
Na10 -0.00414 -0.00239 0.00227
Na11 0.00163 -0.00004 0.00035
Na12 -0.00071 -0.00022 -0.00547
Na13 -0.00067 0.00034 0.00207
Na14 0.00277 -0.00088 -0.00375
Na15 -0.00183 -0.00001 0.00105
Na16 0.00093 0.00087 0.00065
Na17 -0.00028 0.00198 0.00267
Na18 -0.00057 0.00198 -0.00101
Na19 -0.00622 -0.00247 0.00987
Na20 0.00429 -0.00212 0.00682
Sb1 0.00060 -0.00031 0.00016
Sb2 0.00007 0.00018 0.00409
Sb3 -0.00060 -0.00002 -0.00349
Sb4 -0.00110 0.00189 0.00861

Na5 moved by 0.00000 0.00000 -0.01500
O1 -0.00076 0.00013 -0.00079
O2 -0.00137 0.00931 -0.01995
O3 0.00053 -0.00055 0.00401
O4 -0.00103 0.00015 0.00310
Na1 -0.00064 -0.00200 0.00100
Na2 -0.00028 -0.00199 -0.00271
Na3 0.00100 0.00297 -0.00262
Na4 -0.00006 0.00276 0.00138
Na5 0.00060 -0.01246 0.04280
Na6 -0.00077 -0.00044 0.00118
Na7 -0.00301 0.00031 -0.00126
Na8 0.00069 0.00026 -0.00212
Na9 0.00069 -0.00024 -0.00206
Na10 0.00066 0.00245 -0.00328
Na11 0.00190 0.00004 -0.00131
Na12 -0.00072 -0.00053 0.00236
Na13 -0.00076 0.00043 0.00106
Na14 0.00069 0.00093 0.00469
Na15 -0.00169 0.00001 -0.00009
Na16 0.00050 -0.00009 0.00248
Na17 -0.00059 0.00204 0.00101
Na18 -0.00030 0.00204 -0.00267
Na19 0.00693 -0.00159 -0.01334
Na20 -0.00333 -0.00193 -0.00307
Sb1 0.00071 0.00030 0.00360
Sb2 0.00126 -0.00021 -0.00789
Sb3 -0.00071 0.00002 -0.00029
Sb4 -0.00013 -0.00212 -0.00523

Na10 moved by 0.01022 0.01098 0.00000
O1 -0.00069 0.00046 -0.00397
O2 0.00083 0.00008 -0.00216
O3 0.00084 0.00010 0.00237
O4 0.00141 0.00451 0.00176
Na1 0.00047 -0.00265 0.00236
Na2 -0.00073 -0.00032 -0.00740
Na3 0.00053 0.00206 -0.00192
Na4 0.00034 0.00203 0.00177
Na5 0.00033 0.00191 -0.00495
Na6 -0.00072 -0.00037 0.00160
Na7 0.00384 -0.00313 0.00161
Na8 0.00066 0.00035 -0.00150
Na9 0.00069 -0.00033 -0.00144
Na10 -0.02449 -0.02446 0.00402
Na11 0.00178 0.00000 -0.00046
Na12 -0.00130 -0.00071 -0.00144
Na13 -0.00073 0.00037 0.00162
Na14 0.00158 0.00019 0.00040
Na15 -0.00159 0.00001 0.00040
Na16 0.01504 0.00739 0.00296
Na17 0.00177 0.00315 0.00404
Na18 -0.00265 0.00204 0.00073
Na19 0.00059 -0.00206 -0.00187
Na20 0.00027 -0.00204 0.00180
Sb1 0.00061 -0.00001 0.00171
Sb2 0.00054 0.00086 -0.00202
Sb3 -0.00068 0.00000 -0.00188
Sb4 0.00143 0.01060 0.00187

Na10 moved by -0.01022 -0.01098 0.00000
O1 -0.00102 -0.00047 -0.00101
O2 0.00087 -0.00008 -0.00280
O3 0.00086 -0.00010 0.00259
O4 -0.00270 -0.00450 0.00295
Na1 -0.00132 -0.00138 0.00132
Na2 -0.00018 -0.00373 0.00368
Na3 0.00034 0.00196 -0.00176
Na4 0.00053 0.00199 0.00191
Na5 -0.00177 -0.00113 0.00187
Na6 -0.00071 -0.00041 0.00153
Na7 -0.00255 0.00236 0.00152
Na8 0.00077 0.00042 -0.00163
Na9 0.00074 -0.00044 -0.00168
Na10 0.02050 0.02465 -0.00472
Na11 0.00174 0.00000 -0.00050
Na12 -0.00012 -0.00008 -0.00171
Na13 -0.00071 0.00041 0.00151
Na14 0.00194 -0.00018 0.00057
Na15 -0.00193 -0.00001 0.00056
Na16 -0.01329 -0.00648 0.00021
Na17 -0.00266 0.00087 -0.00041
Na18 0.00179 0.00203 -0.00437
Na19 0.00029 -0.00196 -0.00180
Na20 0.00060 -0.00198 0.00188
Sb1 0.00069 0.00001 0.00206
Sb2 0.00079 -0.00085 -0.00175
Sb3 -0.00062 0.00000 -0.00189
Sb4 -0.00288 -0.01092 0.00188

Na10 moved by 0.00000 0.00000 0.01500
O1 -0.00261 0.00000 -0.00907
O2 0.00067 0.00000 -0.00313
O3 0.00082 0.00000 0.00081
O4 -0.00124 0.00000 0.00986
Na1 0.00145 -0.00442 0.00337
Na2 -0.00325 -0.00872 0.00628
Na3 0.00058 0.00222 -0.00089
Na4 0.00024 0.00217 0.00273
Na5 -0.00249 -0.00315 0.00123
Na6 -0.00070 -0.00028 0.00214
Na7 0.00193 -0.00127 -0.00267
Na8 0.00069 0.00012 -0.00074
Na9 0.00069 -0.00012 -0.00074
Na10 0.00444 0.00000 -0.02505
Na11 0.00173 0.00000 0.00014
Na12 -0.00249 0.00315 0.00123
Na13 -0.00070 0.00028 0.00214
Na14 0.00164 0.00000 0.00013
Na15 -0.00164 0.00000 0.00147
Na16 0.00193 0.00127 -0.00267
Na17 0.00145 0.00442 0.00337
Na18 -0.00325 0.00872 0.00628
Na19 0.00058 -0.00222 -0.00089
Na20 0.00024 -0.00217 0.00273
Sb1 0.00061 0.00000 -0.00028
Sb2 0.00004 0.00000 -0.00184
Sb3 -0.00057 0.00000 -0.00322
Sb4 -0.00079 0.00000 0.00730

Na10 moved by 0.00000 0.00000 -0.01500
O1 0.00096 0.00000 0.00421
O2 0.00102 0.00000 -0.00182
O3 0.00088 0.00000 0.00415
O4 -0.00005 0.00000 -0.00522
Na1 -0.00236 0.00042 0.00032
Na2 0.00245 0.00484 -0.01007
Na3 0.00029 0.00180 -0.00279
Na4 0.00064 0.00186 0.00095
Na5 0.00101 0.00386 -0.00431
Na6 -0.00073 -0.00049 0.00099
Na7 -0.00056 0.00056 0.00577
Na8 0.00074 0.00066 -0.00240
Na9 0.00074 -0.00066 -0.00240
Na10 -0.00838 0.00000 0.02434
Na11 0.00179 0.00000 -0.00110
Na12 0.00101 -0.00386 -0.00431
Na13 -0.00073 0.00049 0.00099
Na14 0.00189 0.00000 0.00083
Na15 -0.00189 0.00000 -0.00052
Na16 -0.00056 -0.00056 0.00577
Na17 -0.00236 -0.00042 0.00032
Na18 0.00245 -0.00484 -0.01007
Na19 0.00029 -0.00180 -0.00279
Na20 0.00064 -0.00186 0.00095
Sb1 0.00070 0.00000 0.00407
Sb2 0.00134 0.00000 -0.00178
Sb3 -0.00075 0.00000 -0.00055
Sb4 -0.00049 0.00000 -0.00351

Sb1 moved by 0.01022 0.01098 0.00000
O1 -0.00110 -0.00005 -0.00228
O2 0.00014 0.00254 -0.00267
O3 0.00642 0.00739 0.00297
O4 -0.00094 0.00027 0.00232
Na1 -0.00024 -0.00196 0.00188
Na2 -0.00060 -0.00204 -0.00180
Na3 0.00119 0.00284 -0.00184
Na4 0.00252 0.00422 0.00035
Na5 -0.00073 0.00040 -0.00182
Na6 0.00563 0.00486 0.00215
Na7 0.00077 -0.00037 0.00159
Na8 0.00236 0.00249 0.00028
Na9 0.00136 0.00121 -0.00270
Na10 -0.00180 -0.00001 -0.00051
Na11 0.00384 0.01060 -0.00037
Na12 -0.00073 -0.00036 -0.00138
Na13 0.00057 0.00079 0.00184
Na14 0.00173 0.00000 0.00054
Na15 -0.00190 0.00085 0.00093
Na16 0.00078 0.00036 0.00161
Na17 -0.00042 0.00193 0.00173
Na18 -0.00042 0.00204 -0.00185
Na19 0.00194 -0.00014 -0.00081
Na20 0.00105 -0.00115 0.00186
Sb1 -0.02428 -0.03947 0.00041
Sb2 0.00159 -0.00029 -0.00195
Sb3 0.00170 0.00316 -0.00234
Sb4 -0.00046 -0.00009 0.00186

Sb1 moved by -0.01022 -0.01098 0.00000
O1 -0.00060 0.00005 -0.00269
O2 0.00156 -0.00253 -0.00229
O3 -0.00472 -0.00741 0.00196
O4 -0.00076 -0.00027 0.00264
Na1 -0.00063 -0.00206 0.00180
Na2 -0.00027 -0.00198 -0.00188
Na3 -0.00032 0.00117 -0.00182
Na4 -0.00154 -0.00008 0.00315
Na5 -0.00071 0.00037 -0.00131
Na6 -0.00658 -0.00535 0.00105
Na7 0.00066 -0.00041 0.00154
Na8 -0.00092 -0.00168 -0.00332
Na9 0.00008 -0.00198 -0.00043
Na10 -0.00172 0.00001 -0.00045
Na11 -0.00047 -0.01091 -0.00057
Na12 -0.00070 -0.00041 -0.00175
Na13 -0.00222 -0.00013 0.00132
Na14 0.00179 0.00000 0.00042
Na15 -0.00165 -0.00085 0.00004
Na16 0.00065 0.00041 0.00151
Na17 -0.00046 0.00209 0.00195
Na18 -0.00045 0.00198 -0.00183
Na19 -0.00114 -0.00398 -0.00303
Na20 -0.00018 -0.00286 0.00184
Sb1 0.02545 0.03958 0.00348
Sb2 -0.00029 0.00029 -0.00183
Sb3 -0.00301 -0.00316 -0.00141
Sb4 -0.00085 0.00009 0.00192

Sb1 moved by 0.00000 0.00000 0.01500
O1 -0.00059 0.00000 0.00561
O2 0.00049 0.00000 0.00173
O3 0.00137 0.00000 -0.00214
O4 -0.00101 0.00000 0.00763
Na1 -0.00055 -0.00237 -0.00079
Na2 -0.00037 -0.00238 -0.00451
Na3 0.00136 0.00013 0.00209
Na4 -0.00097 0.00005 0.00600
Na5 -0.00069 -0.00032 -0.00328
Na6 -0.00012 -0.00003 0.00754
Na7 0.00078 -0.00081 -0.00004
Na8 0.00189 0.00307 0.00554
Na9 0.00189 -0.00307 0.00554
Na10 -0.00202 0.00000 -0.00266
Na11 0.00178 0.00000 0.00491
Na12 -0.00069 0.00032 -0.00328
Na13 -0.00012 0.00003 0.00754
Na14 0.00176 0.00000 -0.00085
Na15 -0.00161 0.00000 0.00052
Na16 0.00078 0.00081 -0.00004
Na17 -0.00055 0.00237 -0.00079
Na18 -0.00037 0.00238 -0.00451
Na19 0.00136 -0.00013 0.00209
Na20 -0.00097 -0.00005 0.00600
Sb1 -0.00163 0.00000 -0.05129
Sb2 0.00074 0.00000 0.00339
Sb3 -0.00133 0.00000 0.00122
Sb4 -0.00061 0.00000 0.00684

Sb1 moved by 0.00000 0.00000 -0.01500
O1 -0.00110 0.00000 -0.01055
O2 0.00121 0.00000 -0.00669
O3 0.00034 0.00000 0.00712
O4 -0.00069 0.00000 -0.00268
Na1 -0.00032 -0.00165 0.00447
Na2 -0.00051 -0.00164 0.00084
Na3 -0.00060 0.00405 -0.00594
Na4 0.00197 0.00411 -0.00247
Na5 -0.00074 0.00110 0.00016
Na6 -0.00134 -0.00076 -0.00443
Na7 0.00065 0.00004 0.00317
Na8 -0.00038 -0.00207 -0.00830
Na9 -0.00038 0.00207 -0.00830
Na10 -0.00151 0.00000 0.00170
Na11 0.00177 0.00000 -0.00589
Na12 -0.00074 -0.00110 0.00016
Na13 -0.00134 0.00076 -0.00443
Na14 0.00176 0.00000 0.00181
Na15 -0.00200 0.00000 0.00057
Na16 0.00065 -0.00004 0.00317
Na17 -0.00032 0.00165 0.00447
Na18 -0.00051 0.00164 0.00084
Na19 -0.00060 -0.00405 -0.00594
Na20 0.00197 -0.00411 -0.00247
Sb1 0.00286 0.00000 0.05484
Sb2 0.00056 0.00000 -0.00717
Sb3 0.00003 0.00000 -0.00499
Sb4 -0.00070 0.00000 -0.00308
```

### The modes' shifts

Each relaxed mode's eigenvector was applied to the two cells' dynamical matrices, which gives its frequency in each to first order and keeps the modes paired. The bulk modulus from the two cells is 0.6513/0.02400 = 27.1 GPa. For the highest mode the slope is (389.17 − 382.65)/0.6513 = 10.00 cm⁻¹ per GPa, and its Grüneisen parameter, the modulus times the slope over the frequency, is 27.1 × 10.00/385.9 = 0.70. An error bar is half the difference between the slopes from squeezing and from stretching, so it holds both the noise and the curvature.

| cm⁻¹ | Symmetry | Squeezed | Stretched | Slope (cm⁻¹ per GPa) | Grüneisen parameter | Kinetic energy and motion |
| --- | --- | --- | --- | --- | --- | --- |
| 40.95 | Ag | 41.08 | 40.88 | 0.30 ± 0.09 | 0.20 | Na 48%, Sb 45% |
| 45.19 | Au | 46.70 | 43.73 | 4.55 ± 0.06 | 2.73 | Na 59%, Sb 39% |
| 51.74 | B1g | 52.50 | 51.01 | 2.28 ± 0.03 | 1.19 | Na 48%, Sb 45% |
| 52.26 | B1u | 52.77 | 51.77 | 1.53 ± 0.01 | 0.80 | Sb 70%, Na 30% |
| 60.32 | B2g | 60.58 | 60.08 | 0.76 ± 0.02 | 0.34 | Sb 57%, Na 43% |
| 62.78 | B2u | 66.21 | 59.46 | 10.35 ± 0.12 | 4.48 | Na 98% |
| 71.34 | Au | 74.38 | 68.41 | 9.17 ± 0.08 | 3.49 | Na 67%, Sb 33% |
| 75.22 | B3g | 77.90 | 72.64 | 8.07 ± 0.07 | 2.91 | Na 96% |
| 75.51 | Ag | 77.21 | 73.87 | 5.12 ± 0.06 | 1.84 | Na 89% |
| 75.83 | B1g | 79.06 | 72.72 | 9.72 ± 0.09 | 3.48 | Na 96% |
| 76.83 | B3g | 78.88 | 74.84 | 6.20 ± 0.07 | 2.19 | Sb 64%, Na 35% |
| 78.16 | B3u | 79.37 | 76.98 | 3.67 ± 0.05 | 1.27 | Sb 81%, Na 18% |
| 79.47 | B2g | 80.65 | 78.31 | 3.60 ± 0.08 | 1.23 | Sb 88% |
| 89.74 | B3u | 91.14 | 88.41 | 4.19 ± 0.02 | 1.27 | Na 88% |
| 91.25 | Ag | 92.59 | 89.94 | 4.06 ± 0.07 | 1.21 | Sb 95% |
| 92.43 | B1u | 93.95 | 90.95 | 4.61 ± 0.07 | 1.35 | Na 62%, Sb 37% |
| 95.25 | B3u | 97.27 | 93.28 | 6.11 ± 0.08 | 1.74 | Sb 50%, Na 44% |
| 98.51 | Ag | 100.45 | 96.64 | 5.84 ± 0.05 | 1.61 | Sb 49%, Na 45% |
| 99.29 | B2g | 100.97 | 97.68 | 5.05 ± 0.03 | 1.38 | Na 61%, Sb 38% |
| 101.95 | B1g | 104.01 | 99.92 | 6.29 ± 0.12 | 1.67 | Na 79%, Sb 20% |
| 102.33 | B2u | 104.51 | 100.19 | 6.64 ± 0.12 | 1.76 | Na 82%, Sb 16% |
| 102.51 | B3g | 105.26 | 99.81 | 8.36 ± 0.17 | 2.21 | Na 85%, Sb 15% |
| 106.41 | Au | 109.62 | 103.25 | 9.78 ± 0.20 | 2.49 | Na 99% |
| 109.52 | B1u | 111.86 | 107.24 | 7.08 ± 0.10 | 1.75 | Na 68%, Sb 31% |
| 113.55 | B2g | 115.26 | 111.86 | 5.22 ± 0.11 | 1.25 | Na 73%, O 16% |
| 115.39 | B2u | 118.27 | 112.57 | 8.75 ± 0.17 | 2.06 | Na 79%, Sb 18% |
| 119.75 | B1g | 122.97 | 116.58 | 9.80 ± 0.20 | 2.22 | Na 77%, Sb 21% |
| 121.02 | B3g | 124.06 | 118.03 | 9.25 ± 0.19 | 2.08 | Na 84%, Sb 15% |
| 123.76 | B3u | 125.03 | 122.54 | 3.81 ± 0.04 | 0.84 | Na 98% |
| 128.66 | B1u | 130.71 | 126.66 | 6.21 ± 0.09 | 1.31 | Na 82% |
| 130.01 | Au | 132.88 | 127.16 | 8.78 ± 0.19 | 1.83 | Na 74%, Sb 24% |
| 132.49 | B1g | 135.11 | 129.92 | 7.97 ± 0.16 | 1.63 | Na 95% |
| 140.41 | B2g | 142.39 | 138.43 | 6.08 ± 0.15 | 1.18 | Na 95% |
| 142.01 | Ag | 144.04 | 139.95 | 6.27 ± 0.21 | 1.20 | Na 98% |
| 143.28 | B2u | 146.04 | 140.56 | 8.42 ± 0.19 | 1.60 | Na 99% |
| 148.11 | B2u | 151.33 | 144.93 | 9.81 ± 0.22 | 1.80 | Na 84%, Sb 16% |
| 148.23 | Ag | 149.42 | 147.09 | 3.57 ± 0.02 | 0.65 | Na 96% |
| 155.81 | B3u | 157.37 | 154.28 | 4.74 ± 0.11 | 0.83 | Na 95% |
| 157.82 | Au | 160.19 | 155.46 | 7.26 ± 0.16 | 1.25 | Na 95% |
| 159.60 | B1g | 163.09 | 156.14 | 10.66 ± 0.24 | 1.81 | Na 92% |
| 171.17 | B3u | 173.03 | 169.34 | 5.68 ± 0.10 | 0.90 | Na 83% |
| 171.27 | B2g | 173.52 | 169.10 | 6.78 ± 0.06 | 1.07 | Na 99% |
| 176.32 | Ag | 178.64 | 174.05 | 7.03 ± 0.11 | 1.08 | Na 96% |
| 179.33 | Au | 181.36 | 177.33 | 6.18 ± 0.13 | 0.94 | Na 99% |
| 180.04 | B3g | 183.08 | 177.04 | 9.26 ± 0.20 | 1.40 | Na 94% |
| 185.09 | B1u | 187.15 | 183.07 | 6.27 ± 0.12 | 0.92 | Na 98% |
| 185.30 | B3g | 187.48 | 183.15 | 6.65 ± 0.13 | 0.97 | Na 100% |
| 198.78 | Ag | 200.39 | 197.24 | 4.84 ± 0.04 | 0.66 | Na 92% |
| 198.89 | B2u | 201.61 | 196.19 | 8.32 ± 0.19 | 1.14 | Na 98% |
| 205.89 | B1g | 208.10 | 203.70 | 6.75 ± 0.16 | 0.89 | Na 98% |
| 206.90 | B2u | 209.17 | 204.66 | 6.92 ± 0.17 | 0.91 | Na 100% |
| 210.23 | B3g | 212.98 | 207.52 | 8.38 ± 0.16 | 1.08 | Na 96% |
| 210.33 | Au | 213.67 | 207.05 | 10.15 ± 0.19 | 1.31 | Na 97% |
| 211.19 | B2g | 212.68 | 209.74 | 4.50 ± 0.05 | 0.58 | Na 97% |
| 213.56 | B1g | 215.92 | 211.21 | 7.23 ± 0.18 | 0.92 | Na 100% |
| 214.09 | B3u | 216.04 | 212.17 | 5.94 ± 0.11 | 0.75 | Na 95% |
| 214.24 | B1u | 215.69 | 212.83 | 4.38 ± 0.06 | 0.56 | Na 96% |
| 221.19 | B2g | 222.73 | 219.68 | 4.69 ± 0.09 | 0.58 | Na 92% |
| 227.33 | B1u | 228.73 | 225.96 | 4.25 ± 0.09 | 0.51 | Na 90% |
| 233.11 | Ag | 234.72 | 231.53 | 4.89 ± 0.10 | 0.57 | Na 94% |
| 234.45 | B3u | 236.54 | 232.41 | 6.34 ± 0.11 | 0.73 | Na 96% |
| 239.55 | B1u | 242.31 | 236.84 | 8.39 ± 0.17 | 0.95 | Na 100% |
| 243.30 | Au | 245.18 | 241.41 | 5.78 ± 0.17 | 0.64 | Na 89% |
| 243.47 | B3g | 245.36 | 241.58 | 5.80 ± 0.17 | 0.65 | Na 89% |
| 247.37 | B2g | 250.34 | 244.45 | 9.04 ± 0.19 | 0.99 | Na 99% |
| 259.14 | Ag | 262.47 | 255.88 | 10.11 ± 0.17 | 1.06 | Na 78%, O 22%; stretches Na–O |
| 263.21 | B3u | 266.09 | 260.40 | 8.73 ± 0.13 | 0.90 | Na 86% |
| 279.09 | B1u | 281.68 | 276.53 | 7.91 ± 0.18 | 0.77 | Na 97% |
| 283.28 | B2g | 285.96 | 280.62 | 8.20 ± 0.20 | 0.79 | Na 98% |
| 293.21 | B3u | 297.64 | 288.82 | 13.54 ± 0.33 | 1.25 | O 66%, Na 34%; stretches Na–O |
| 294.30 | Ag | 298.62 | 290.00 | 13.24 ± 0.33 | 1.22 | O 61%, Na 39%; stretches Na–O |
| 306.65 | B1u | 311.63 | 301.72 | 15.22 ± 0.33 | 1.35 | O 91%; stretches Na–O |
| 315.92 | B2g | 320.35 | 311.55 | 13.51 ± 0.29 | 1.16 | O 93%; stretches Na–O |
| 341.64 | Au | 346.50 | 336.82 | 14.86 ± 0.33 | 1.18 | O 79%, Na 21%; stretches Na–O |
| 342.38 | B3g | 347.23 | 337.57 | 14.84 ± 0.33 | 1.18 | O 78%, Na 22%; stretches Na–O |
| 356.12 | B1g | 360.35 | 351.94 | 12.91 ± 0.28 | 0.98 | O 85%; stretches Na–O |
| 356.33 | B2u | 360.54 | 352.17 | 12.85 ± 0.27 | 0.98 | O 86%; stretches Na–O |
| 362.53 | Ag | 365.78 | 359.26 | 10.01 ± 0.30 | 0.75 | O 80%, Na 20%; stretches Na–O |
| 363.16 | B1u | 366.21 | 360.09 | 9.40 ± 0.28 | 0.70 | O 77%, Na 23%; stretches Na–O |
| 366.23 | B3u | 369.41 | 363.04 | 9.78 ± 0.29 | 0.72 | O 83%, Na 17%; stretches Na–O |
| 385.92 | B2g | 389.17 | 382.65 | 10.00 ± 0.29 | 0.70 | O 76%, Na 24%; stretches Na–O |

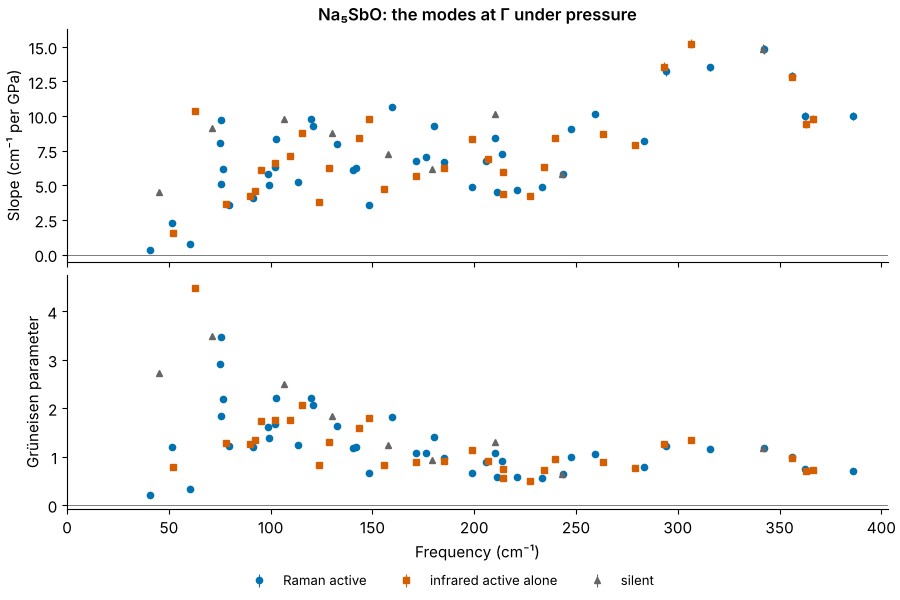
The slope with pressure (top) and the Grüneisen parameter (bottom) of each mode at Γ of polymorph S1 of Na5SbO. An error bar is half the difference between the slopes from squeezing and from stretching.

The error bars are numerical, and rounded up. They leave out the functional's own error, which is usually the larger, and all effects of temperature.


```
Our DFT code, r²SCAN+rVV10, the forces in the squeezed cell: 28 atoms (Pnma at rest), 5×5×2 k-points, 500 eV, 4 s (median of 25 runs) on one NVIDIA GB200 GPU
Our DFT code, r²SCAN+rVV10, the forces in the stretched cell: 28 atoms (Pnma at rest), 5×5×2 k-points, 500 eV, 4 s (median of 25 runs) on one NVIDIA GB200 GPU
```

## Optical properties of Na5SbO in polymorph S1

It is one ordered structure, in space group Pnma.

#### Set-up

The cell has 28 atoms, and these vectors in Å, which fix the axes x, y and z and all fractional coordinates: a₁ = (5.9215, 0.0000, 0.0000); a₂ = (0.0000, 6.3135, 0.0000); a₃ = (0.0000, 0.0000, 15.8937). The ground state is that of r²SCAN+rVV10 in VASP, at 600 eV on a 4×4×2 mesh, with 224 valence electrons.

```
       N       E                     dE             d eps       ncg     rms          rms(c)
DAV:   1    -0.215867069388E+03   -0.21587E+03   -0.50425E+00  7875   0.127E+01    0.169E+00
DAV:   2    -0.215785276388E+03    0.81793E-01   -0.46401E-01  9960   0.605E+00    0.758E-01
DAV:   3    -0.215773429743E+03    0.11847E-01   -0.87994E-02  8205   0.142E+00    0.506E-01
DAV:   4    -0.215774605281E+03   -0.11755E-02   -0.41287E-02  9780   0.166E+00    0.375E-01
DAV:   5    -0.215768651921E+03    0.59534E-02   -0.84998E-03  8370   0.488E-01    0.114E-01
DAV:   6    -0.215768216735E+03    0.43519E-03   -0.52552E-03  9750   0.253E-01    0.854E-02
DAV:   7    -0.215767656150E+03    0.56058E-03   -0.61896E-04  8205   0.115E-01    0.144E-02
DAV:   8    -0.215767489496E+03    0.16665E-03   -0.14074E-04  6570   0.654E-02    0.202E-02
DAV:   9    -0.215767467835E+03    0.21661E-04   -0.18955E-05  4410   0.385E-02    0.372E-03
DAV:  10    -0.215767438238E+03    0.29597E-04   -0.39728E-06  3540   0.226E-02    0.701E-04
DAV:  11    -0.215767444312E+03   -0.60738E-05   -0.16796E-06  3510   0.274E-02
   1 F= -.21576744E+03 E0= -.21576744E+03  d E =-.153300E-12
```

Its density was then held while many empty bands were found on other meshes. ε₂ is the sum of the squared dipoles of all the vertical transitions at each energy, integrated by tetrahedra, and ε₁ follows from it by the Kramers–Kronig relation. This treats electrons and holes as independent, so it has no excitons, no local fields and no transitions that need a phonon. These are the optical run's main settings.

```
ENCUT = 600
NBANDS = 286
ISMEAR = -5
SIGMA = 0.03
METAGGA = R2SCAN
LUSE_VDW = True
BPARAM = 11.95
CPARAM = 0.0093
ICHARG = 11
LOPTICS = True
OMEGAMAX = 120
NEDOS = 12001
CSHIFT = 1e-06
```

#### Convergence

On the 6×6×3 mesh VASP's real part begins with the static tensor:

```
  frequency dependent      REAL DIELECTRIC FUNCTION (independent particle, no local field effects) density-density
     E(ev)        X           Y           Z          XY          YZ          ZX
    0.000000    6.482054    5.854867    6.022638   -0.000000    0.000000    0.000000
```

On the 9×8×3 mesh VASP's real part begins with the static tensor:

```
  frequency dependent      REAL DIELECTRIC FUNCTION (independent particle, no local field effects) density-density
     E(ev)        X           Y           Z          XY          YZ          ZX
    0.000000    6.492699    5.874058    6.039960    0.000000    0.000000    0.000000
```

| Mesh | Distinct points | Bands | Complete to (eV) | Least direct gap (eV) | ε₁(0) along x | Along y | Along z | Mean |
| --- | --- | --- | --- | --- | --- | --- | --- | --- |
| 6×6×3 | 32 | 300 | 24.96 | 1.366 | 6.482 | 5.855 | 6.023 | 6.120 |
| 9×8×3 | 50 | 300 | 24.75 | 1.366 | 6.493 | 5.874 | 6.040 | 6.136 |

A run is complete up to its top band's lowest level, measured from the valence top. VASP rounds the number of bands up to suit its processors, so two meshes can have unlike numbers. The finer mesh is the one used from here on. As a check, the static limit was also summed directly from the dipoles at the mesh's points, as ε = 1 + (8π e²/V) Σ w r²/ΔE, where r² is the squared dipole as a mean over x, y and z, with e² = 14.400 eV Å, V = 594.19 Å³ and w each point's weight with its spins. That gives 6.174, against 6.136 from VASP. Up to 22 eV, where both runs are complete, this sum is 6.147 on the coarser mesh and 6.122 on the finer. The table shows how this sum and the oscillator strengths build up with the transitions' energy.

| Up to (eV) | ε₁(0) so far | Electrons' worth of strength |
| --- | --- | --- |
| 2 | 1.266 | 0.35 |
| 3 | 2.402 | 3.79 |
| 4 | 4.104 | 12.53 |
| 5 | 5.006 | 20.28 |
| 6 | 5.505 | 26.60 |
| 7 | 5.711 | 30.32 |
| 8 | 5.853 | 33.71 |
| 9 | 5.925 | 35.93 |
| 10 | 5.973 | 37.76 |
| 12 | 6.032 | 40.82 |
| 14 | 6.065 | 43.23 |
| 16 | 6.086 | 45.18 |
| 18 | 6.101 | 47.07 |
| 20 | 6.113 | 48.92 |
| 22 | 6.122 | 50.64 |
| 24 | 6.128 | 52.01 |
| 26 | 6.133 | 53.33 |
| 28 | 6.136 | 54.26 |
| 30 | 6.138 | 55.23 |
| all | 6.174 | 80.68 |

A complete set of bands would give about the cell's 224 electrons, so 143 are missing, all in transitions above 24.75 eV. One electron's strength at the energy ΔE adds (4π e² ħ²/mV)/ΔE² = 2.32 eV²/ΔE² to the static permittivity. So the permittivity here is too low, by at most 143 × 2.32/24.75² = 0.54, and by less as far as those transitions lie higher.

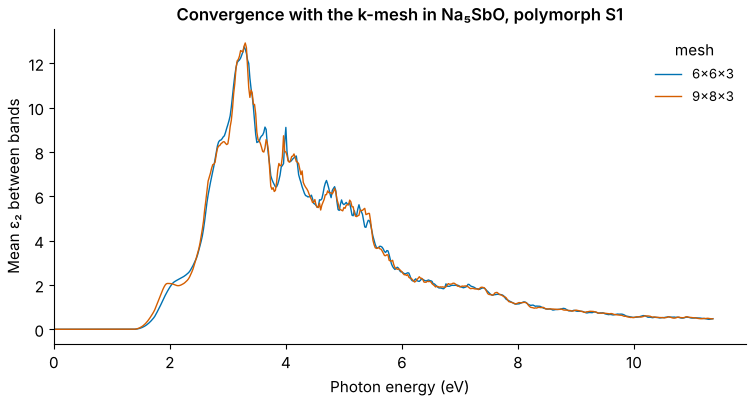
The mean ε₂ of transitions between bands on each k-mesh, as calculated, with no shift and no further smoothing.

#### The gap

The band edges were sought on the finer mesh and in a further run at the held density, at Γ and at the band edges' own points. These are VASP's levels in eV round the gap, where the edges and the least direct gap lie.

```
 k-point     1 :       0.0000    0.0000    0.0000
  band No.  band energies     occupation
    111       1.2551      2.00000
    112       1.2879      2.00000
    113       2.6542      0.00000
    114       3.2425      0.00000
```

So r²SCAN+rVV10 has the valence top at Γ and the conduction bottom at Γ, and its gap is 2.6542 − 1.2879 = 1.366 eV. The least direct gap is 1.366 eV, at Γ.

A semilocal functional tends to make gaps too narrow, so the levels were calculated again in the hybrid HSE06. A gap needs fewer k-points than a spectrum does. It was run at 500 eV on a 3×3×1 mesh, with the band edges' own points added at no weight where the mesh lacks them. r²SCAN was run first with the same settings and no rVV10, to give the starting orbitals and a gap to compare with.

```
 k-point     1 :       0.0000    0.0000    0.0000
  band No.  band energies     occupation
    111       1.2841      2.00000
    112       1.3164      2.00000
    113       2.7127      0.00000
    114       3.3018      0.00000
```

Its gap is 2.7127 − 1.3164 = 1.396 eV, and its least direct gap among these few points 1.396 eV. The hybrid then took these settings and cycles.

```
ENCUT = 500
NBANDS = 135
GGA = PE
LHFCALC = True
HFSCREEN = 0.20787
PRECFOCK = Fast
```

```
       N       E                     dE             d eps       ncg     rms          rms(c)
DAV:   1    -0.982412515645E+02   -0.98241E+02   -0.23509E+00  1530   0.822E+00    0.598E-01
DAV:   2    -0.982755836392E+02   -0.34332E-01   -0.28791E-01  1905   0.319E+00    0.509E-01
DAV:   3    -0.982740564041E+02    0.15272E-02   -0.13029E-02  1290   0.666E-01    0.361E-01
DAV:   4    -0.982719835150E+02    0.20729E-02   -0.12704E-03   975   0.354E-01    0.261E-01
DAV:   5    -0.982711016069E+02    0.88191E-03   -0.12330E-03   915   0.467E-01    0.190E-01
DAV:   6    -0.982708703088E+02    0.23130E-03   -0.15750E-03   885   0.439E-01    0.141E-01
DAV:   7    -0.982707843495E+02    0.85959E-04   -0.48889E-04   630   0.457E-01
   1 F= -.98270784E+02 E0= -.98270784E+02  d E =-.629275E-24
```

These are its levels at every point that was run.

```
 k-point     1 :       0.0000    0.0000    0.0000
  band No.  band energies     occupation
    111       1.0670      2.00000
    112       1.0740      2.00000
    113       2.5571      0.00000
    114       3.2519      0.00000
 k-point     2 :       0.3333    0.0000    0.0000
  band No.  band energies     occupation
    111       0.7922      2.00000
    112       0.9013      2.00000
    113       3.7502      0.00000
    114       3.7961      0.00000
 k-point     3 :       0.0000    0.3333    0.0000
  band No.  band energies     occupation
    111       0.9004      2.00000
    112       1.0261      2.00000
    113       3.6048      0.00000
    114       3.6910      0.00000
 k-point     4 :       0.3333    0.3333    0.0000
  band No.  band energies     occupation
    111       0.7776      2.00000
    112       0.8017      2.00000
    113       4.1547      0.00000
    114       4.4112      0.00000
```

The valence top lies at Γ and the conduction bottom at Γ, so the gap is 2.5571 − 1.0740 = 1.483 eV. Among these points the least direct gap is 1.483 eV, at Γ. At the same settings the hybrid thus changes the gap by +0.087 eV. Those settings, with no rVV10, a lower cutoff and fewer points, take the gap from r²SCAN+rVV10's 1.366 to 1.396 eV, which no error bar here covers. Against the gap of the spectrum's own bands, HSE06's lies 1.4831 − 1.3663 = 0.1168 eV higher. Moving all their empty levels up by that puts their least direct gap at 1.366 + 0.117 = 1.48 eV.

For an error bar both were run again on a 2×2×1 mesh. First r²SCAN, then HSE06:

```
 k-point     1 :       0.0000    0.0000    0.0000
  band No.  band energies     occupation
    111       1.3124      2.00000
    112       1.3371      2.00000
    113       2.7218      0.00000
    114       3.3124      0.00000
```

```
 k-point     1 :       0.0000    0.0000    0.0000
  band No.  band energies     occupation
    111       1.0803      2.00000
    112       1.0949      2.00000
    113       2.5850      0.00000
    114       3.2776      0.00000
```

Here the gaps are 2.7218 − 1.3371 = 1.385 eV and 2.5850 − 1.0949 = 1.490 eV, so the hybrid's change is +0.105 eV. HSE06's gaps on the two meshes differ by |1.4831 − 1.4901| = 0.0070 eV.

Heavy atoms' orbitals make up part of the band edges, so r²SCAN was also run with spinors and spin–orbit coupling, self-consistently on a 2×2×1 mesh with the band edges' own points added. Without the coupling it gave edges that are already printed above. These are the edges with it, where each level holds one electron.

```
 k-point     1 :       0.0000    0.0000    0.0000
  band No.  band energies     occupation
    221       1.3740      1.00000
    222       1.3740      1.00000
    223       1.4655      1.00000
    224       1.4655      1.00000
    225       2.7238      0.00000
    226       2.7238      0.00000
    227       3.3129      0.00000
    228       3.3129      0.00000
```

The gap goes from 2.7218 − 1.3371 = 1.385 eV to 2.7238 − 1.4655 = 1.258 eV, a change of -0.126 eV. Added to HSE06's gap, that gives 1.36 eV. The spectrum below leaves the coupling out.

#### Which transitions are allowed

A transition's oscillator strength along an axis is f = ΔE |r|² / (ħ²/2m), with r the dipole between its two states, read from VASP's file WAVEDER. It is added up over degenerate levels, for one spin. ħ²/2m is 3.810 eV Å². Here and below, physical constants are CODATA's. V1 is the highest filled band and C1 the lowest empty one. Here a transition counts as allowed if f reaches 0.05 along some axis, as forbidden if it stays under 0.001, and as weak in between. These are the lowest at the points of the further run, among those from at most the 11 highest filled bands to at most the 7 lowest empty ones, with r²SCAN+rVV10's own energies.

At Γ:

| ΔE (eV) | From | To | r² along x, y, z (Å²) | f along x | f along y | f along z | Kind |
| --- | --- | --- | --- | --- | --- | --- | --- |
| 1.366 | V1 (Sb p 73% and O p 22%) | C1 (Na s 48% and Sb s 44%) | 0.0000, 0.0000, 13.2569 | 0.0000 | 0.0000 | 4.7541 | allowed |
| 1.399 | V2 (Sb p 87%) | C1 (Na s 48% and Sb s 44%) | 16.4615, 0.0000, 0.0000 | 6.0450 | 0.0000 | 0.0000 | allowed |
| 1.530 | V3 (Sb p 70% and O p 26%) | C1 (Na s 48% and Sb s 44%) | 0.0000, 11.8939, 0.0000 | 0.0000 | 4.7776 | 0.0000 | allowed |
| 1.571 | V4 (Sb p 81% and O p 14%) | C1 (Na s 48% and Sb s 44%) | 0.0000, 0.0000, 0.5777 | 0.0000 | 0.0000 | 0.2383 | allowed |
| 1.586 | V5 (Sb p 84%) | C1 (Na s 48% and Sb s 44%) | 0.0000, 0.0000, 0.0000 | 0.0000 | 0.0000 | 0.0000 | forbidden |
| 1.859 | V6 (Sb p 60% and O p 35%) | C1 (Na s 48% and Sb s 44%) | 0.0000, 0.0000, 0.0000 | 0.0000 | 0.0000 | 0.0000 | forbidden |
| 1.955 | V1 (Sb p 73% and O p 22%) | C2 (Na s 49%, Na p 32% and Sb d 13%) | 0.0000, 0.0000, 0.0000 | 0.0000 | 0.0000 | 0.0000 | forbidden |
| 1.959 | V7 (Sb p 63% and O p 29%) | C1 (Na s 48% and Sb s 44%) | 0.0000, 0.0000, 0.0000 | 0.0000 | 0.0000 | 0.0000 | forbidden |
| 1.987 | V2 (Sb p 87%) | C2 (Na s 49%, Na p 32% and Sb d 13%) | 0.0000, 0.0000, 0.0000 | 0.0000 | 0.0000 | 0.0000 | forbidden |
| 2.027 | V8 (Sb p 48% and O p 45%) | C1 (Na s 48% and Sb s 44%) | 0.0000, 0.0000, 0.0000 | 0.0000 | 0.0000 | 0.0000 | forbidden |
| 2.095 | V1 (Sb p 73% and O p 22%) | C3 (Na s 52%, Na p 28% and Sb d 13%) | 0.0000, 0.0000, 0.0000 | 0.0000 | 0.0000 | 0.0000 | forbidden |
| 2.119 | V3 (Sb p 70% and O p 26%) | C2 (Na s 49%, Na p 32% and Sb d 13%) | 0.0000, 0.0000, 0.0000 | 0.0000 | 0.0000 | 0.0000 | forbidden |

The lowest transition, at Γ, goes from Sb p 73% and O p 22% to Na s 48% and Sb s 44%. It is allowed, with f = 4.754 along z.

#### The spectrum

These are rows of VASP's imaginary part, every 0.1 eV and then every 0.5, on the 9×8×3 mesh, from just under the gap, before any shift.

```
  frequency dependent IMAGINARY DIELECTRIC FUNCTION (independent particle, no local field effects) density-density
     E(ev)      X         Y         Z        XY        YZ        ZX
    1.100000    0.000000    0.000000    0.000000    0.000000    0.000000    0.000000
    1.200000    0.000000    0.000000    0.000000    0.000000    0.000000    0.000000
    1.300000    0.000000    0.000000    0.000000    0.000000    0.000000    0.000000
    1.400000    0.002566    0.000226    0.010090   -0.000000    0.000000    0.000000
    1.500000    0.103409    0.014620    0.158420    0.000000    0.000000    0.000000
    1.600000    0.373396    0.081802    0.485215    0.000000    0.000000    0.000000
    1.700000    0.820552    0.289371    0.953860   -0.000000    0.000000    0.000000
    1.800000    1.724612    0.688120    1.393129    0.000000    0.000000    0.000000
    1.900000    2.549607    1.434230    1.737528    0.000000    0.000000    0.000000
    2.000000    2.406953    1.861557    1.923481   -0.000000    0.000000    0.000000
    2.100000    2.185558    1.775132    2.011733    0.000000    0.000000    0.000000
    2.200000    2.330874    1.554975    2.135408    0.000000    0.000000    0.000000
    2.300000    2.656853    1.669829    2.282135    0.000000    0.000000    0.000000
    2.400000    3.513960    1.970232    2.670930    0.000000    0.000000    0.000000
    2.500000    4.703728    2.805706    3.362665    0.000000    0.000000    0.000000
    2.600000    6.943561    3.801997    5.397453   -0.000000    0.000000    0.000000
    2.700000    9.139344    4.880388    7.075862    0.000000    0.000000    0.000000
    2.800000   11.599319    5.923555    6.180312    0.000000    0.000000    0.000000
    2.900000   12.362166    6.887938    5.983155    0.000000    0.000000    0.000000
    3.000000   11.175011    7.937463    5.969016   -0.000000    0.000000    0.000000
    3.100000   12.334094   11.844802    7.606912   -0.000000    0.000000    0.000000
    3.200000   15.183553   12.726151    9.056237    0.000000    0.000000    0.000000
    3.300000   14.357005    9.611021   14.706116    0.000000    0.000000    0.000000
    3.400000   10.895376    8.448420   12.971894    0.000000    0.000000    0.000000
    3.500000    8.822862    8.158282    9.546653   -0.000000    0.000000    0.000000
    3.600000    8.878734    8.027281    6.917692   -0.000000    0.000000    0.000000
    3.700000    8.221925    9.347022    7.155697    0.000000    0.000000    0.000000
    3.800000    5.929652    6.531117    6.127678    0.000000    0.000000    0.000000
    3.900000    6.824590    7.322327    7.909319    0.000000    0.000000    0.000000
    4.000000    7.137365    7.979630    9.336061    0.000000    0.000000    0.000000
    4.100000    7.167218    8.000719    8.185646    0.000000    0.000000    0.000000
    4.200000    5.635505    8.350373    8.616478   -0.000000    0.000000    0.000000
    4.300000    4.636849    7.809587    7.383736   -0.000000    0.000000    0.000000
    4.400000    4.434738    6.947143    6.787995    0.000000    0.000000    0.000000
    4.500000    4.218237    6.897048    6.589070   -0.000000    0.000000    0.000000
    4.600000    4.553640    6.287926    5.265179    0.000000    0.000000    0.000000
    4.700000    4.885504    7.847507    5.448671   -0.000000    0.000000    0.000000
    4.800000    5.189531    6.944397    6.101805    0.000000    0.000000    0.000000
    4.900000    5.084772    6.078210    6.027206    0.000000    0.000000    0.000000
    5.000000    4.614600    5.226847    6.518009    0.000000    0.000000    0.000000
    5.100000    5.470334    5.471265    6.850940    0.000000    0.000000    0.000000
    5.200000    4.783394    4.807718    5.583789   -0.000000    0.000000    0.000000
    5.300000    5.015950    5.385354    5.562316    0.000000    0.000000    0.000000
    5.400000    6.130465    4.530108    4.822654    0.000000    0.000000    0.000000
    5.500000    4.454274    3.647532    3.920421   -0.000000    0.000000    0.000000
    5.600000    4.027719    3.473340    3.750942    0.000000    0.000000    0.000000
    5.700000    3.751591    3.050333    3.087395   -0.000000    0.000000    0.000000
    5.800000    3.373072    2.918549    3.004420    0.000000    0.000000    0.000000
    5.900000    2.667977    2.576502    2.977251   -0.000000    0.000000    0.000000
    6.000000    2.285667    2.576204    2.953413   -0.000000    0.000000    0.000000
    6.100000    2.185391    2.673999    2.575193   -0.000000    0.000000    0.000000
    6.200000    1.892150    2.295188    2.319687    0.000000    0.000000    0.000000
    6.300000    1.869666    2.463471    2.868105   -0.000000    0.000000    0.000000
    6.400000    1.733928    2.309807    2.344173    0.000000    0.000000    0.000000
    6.500000    1.877439    2.431056    2.069699    0.000000    0.000000    0.000000
    6.600000    1.653906    2.234591    1.802308   -0.000000    0.000000    0.000000
    6.700000    1.808172    2.025006    1.903419   -0.000000    0.000000    0.000000
    6.800000    1.899760    2.338236    1.988054    0.000000    0.000000    0.000000
    6.900000    1.712661    2.422336    2.086853    0.000000    0.000000    0.000000
    7.000000    1.617441    2.263853    1.777132   -0.000000    0.000000    0.000000
    7.100000    1.588322    2.577296    1.674906    0.000000    0.000000    0.000000
    7.200000    1.456861    2.272439    1.784950    0.000000    0.000000    0.000000
    7.300000    1.332224    2.464729    1.686426   -0.000000    0.000000    0.000000
    7.400000    1.420331    2.431107    1.817627   -0.000000    0.000000    0.000000
    7.500000    1.173543    2.011668    1.527878   -0.000000    0.000000    0.000000
    7.600000    1.425119    1.953165    1.574370    0.000000    0.000000    0.000000
    7.700000    1.317816    1.779678    1.574045   -0.000000    0.000000    0.000000
    7.800000    1.153565    1.471895    1.620176   -0.000000    0.000000    0.000000
    7.900000    0.998221    1.245188    1.372276   -0.000000    0.000000    0.000000
    8.000000    1.011642    1.271782    1.253295    0.000000    0.000000    0.000000
    8.100000    1.075841    1.352407    1.243942    0.000000    0.000000    0.000000
    8.200000    0.903422    1.150998    1.025057    0.000000    0.000000    0.000000
    8.300000    0.911714    1.006940    1.014598    0.000000    0.000000    0.000000
    8.400000    0.971220    0.977124    0.969626   -0.000000    0.000000    0.000000
    8.500000    0.924979    0.885234    0.960962   -0.000000    0.000000    0.000000
    8.600000    0.922552    0.898869    0.936621    0.000000    0.000000    0.000000
    8.700000    0.926538    0.863657    0.903402    0.000000    0.000000    0.000000
    8.800000    0.900400    0.860838    0.856227    0.000000    0.000000    0.000000
    8.900000    0.978081    0.811405    0.790781   -0.000000    0.000000    0.000000
    9.000000    0.883439    0.933195    0.780173    0.000000    0.000000    0.000000
    9.100000    0.928505    0.822585    0.689802   -0.000000    0.000000    0.000000
    9.200000    0.954060    0.760178    0.658010    0.000000    0.000000    0.000000
    9.300000    0.988513    0.775644    0.660144   -0.000000    0.000000    0.000000
    9.400000    0.830778    0.739480    0.623556   -0.000000    0.000000    0.000000
    9.500000    0.827181    0.760058    0.585997    0.000000    0.000000    0.000000
    9.600000    0.878681    0.720625    0.529723   -0.000000    0.000000    0.000000
    9.700000    0.773900    0.652430    0.536840    0.000000    0.000000    0.000000
    9.800000    0.722113    0.578495    0.561691   -0.000000    0.000000    0.000000
    9.900000    0.599998    0.561498    0.491126    0.000000    0.000000    0.000000
   10.000000    0.557249    0.506025    0.515206   -0.000000    0.000000    0.000000
   10.100000    0.632170    0.516491    0.512036   -0.000000    0.000000    0.000000
   10.200000    0.679994    0.569496    0.553962    0.000000    0.000000    0.000000
   10.300000    0.685995    0.511172    0.493149    0.000000    0.000000    0.000000
   10.400000    0.621593    0.521847    0.456475    0.000000    0.000000    0.000000
   10.500000    0.634235    0.530259    0.423476    0.000000    0.000000    0.000000
   10.600000    0.682449    0.575445    0.443617    0.000000    0.000000    0.000000
   10.700000    0.551882    0.529525    0.424179   -0.000000    0.000000    0.000000
   10.800000    0.578408    0.500330    0.496862    0.000000    0.000000    0.000000
   10.900000    0.624161    0.474779    0.602721    0.000000    0.000000    0.000000
   11.000000    0.594612    0.440844    0.547130   -0.000000    0.000000    0.000000
   11.100000    0.553619    0.421905    0.495878   -0.000000    0.000000    0.000000
   11.200000    0.559643    0.404412    0.498831   -0.000000    0.000000    0.000000
   11.300000    0.598096    0.385161    0.463589   -0.000000    0.000000    0.000000
   11.500000    0.553647    0.438703    0.433343   -0.000000    0.000000    0.000000
   12.000000    0.522773    0.358059    0.454897    0.000000    0.000000    0.000000
   12.500000    0.414523    0.294810    0.354156    0.000000    0.000000    0.000000
   13.000000    0.366712    0.302432    0.342686    0.000000    0.000000    0.000000
   13.500000    0.306975    0.265581    0.314033   -0.000000    0.000000    0.000000
   14.000000    0.265229    0.250559    0.251593    0.000000    0.000000    0.000000
   14.500000    0.248358    0.243888    0.237228   -0.000000    0.000000    0.000000
   15.000000    0.241255    0.238177    0.215531    0.000000    0.000000    0.000000
   15.500000    0.197427    0.234117    0.210405    0.000000    0.000000    0.000000
   16.000000    0.200656    0.197287    0.200161    0.000000    0.000000    0.000000
   16.500000    0.176184    0.185831    0.235531    0.000000    0.000000    0.000000
   17.000000    0.177544    0.192173    0.232809   -0.000000    0.000000    0.000000
   17.500000    0.191024    0.188726    0.209402    0.000000    0.000000    0.000000
   18.000000    0.181975    0.199020    0.200511    0.000000    0.000000    0.000000
   18.500000    0.161063    0.197450    0.184930    0.000000    0.000000    0.000000
   19.000000    0.170080    0.199356    0.185583    0.000000    0.000000    0.000000
   19.500000    0.139621    0.179679    0.162984    0.000000    0.000000    0.000000
   20.000000    0.142539    0.180526    0.170333   -0.000000    0.000000    0.000000
   20.500000    0.149198    0.174496    0.161100    0.000000    0.000000    0.000000
   21.000000    0.145676    0.159546    0.149305   -0.000000    0.000000    0.000000
   21.500000    0.132884    0.145415    0.142821    0.000000    0.000000    0.000000
   22.000000    0.112514    0.130483    0.131392    0.000000    0.000000    0.000000
   22.500000    0.099454    0.116347    0.113315   -0.000000    0.000000    0.000000
   23.000000    0.107880    0.098990    0.100908    0.000000    0.000000    0.000000
   23.500000    0.112843    0.117425    0.118490    0.000000    0.000000    0.000000
   24.000000    0.119625    0.110933    0.111297    0.000000    0.000000    0.000000
   24.500000    0.115087    0.106500    0.116411   -0.000000    0.000000    0.000000
```

Every transition under 30 eV was moved up by the 0.117 eV that brings the gap to HSE06's, with its dipole kept, and ε₁ was found again. That takes the mean static permittivity from 6.14 to 5.98, with principal values from 5.73 to 6.31.

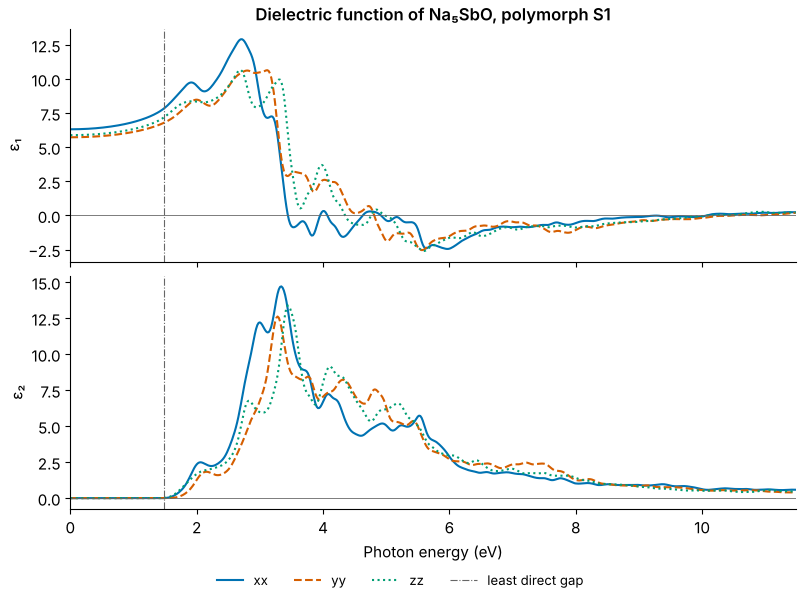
The real (top) and imaginary (bottom) diagonal parts of the dielectric tensor from independent transitions in r²SCAN+rVV10, moved up by 0.12 eV to HSE06's gap, smoothed by 0.05 eV.

The table gives the tensor that results, in the axes above, each value as a mean over 0.02 eV. The complex index is n + ik = √ε, the absorption coefficient is α = 4πk/λ, and the reflectance face on is |(√ε − 1)/(√ε + 1)|². In the table n, k and α are those of the mean of the tensor's diagonal, and R is the mean over its three principal polarisations.

| Energy (eV) | ε₁ xx | ε₁ yy | ε₁ zz | ε₂ xx | ε₂ yy | ε₂ zz | n | k | α (1/µm) | R (%) |
| --- | --- | --- | --- | --- | --- | --- | --- | --- | --- | --- |
| 0.0 | 6.31 | 5.73 | 5.88 | 0.00 | 0.00 | 0.00 | 2.444 | 0.000 | 0.00 | 17.6 |
| 0.5 | 6.43 | 5.82 | 5.98 | 0.00 | 0.00 | 0.00 | 2.465 | 0.000 | 0.00 | 17.9 |
| 0.6 | 6.49 | 5.86 | 6.03 | 0.00 | 0.00 | 0.00 | 2.475 | 0.000 | 0.00 | 18.0 |
| 0.7 | 6.56 | 5.91 | 6.09 | 0.00 | 0.00 | 0.00 | 2.487 | 0.000 | 0.00 | 18.2 |
| 0.8 | 6.64 | 5.97 | 6.15 | 0.00 | 0.00 | 0.00 | 2.501 | 0.000 | 0.00 | 18.4 |
| 0.9 | 6.73 | 6.04 | 6.23 | 0.00 | 0.00 | 0.00 | 2.517 | 0.000 | 0.00 | 18.6 |
| 1.0 | 6.85 | 6.12 | 6.33 | 0.00 | 0.00 | 0.00 | 2.536 | 0.000 | 0.00 | 18.9 |
| 1.1 | 6.98 | 6.22 | 6.44 | 0.00 | 0.00 | 0.00 | 2.559 | 0.000 | 0.00 | 19.2 |
| 1.2 | 7.14 | 6.33 | 6.58 | 0.00 | 0.00 | 0.00 | 2.585 | 0.000 | 0.00 | 19.5 |
| 1.3 | 7.33 | 6.47 | 6.74 | 0.00 | 0.00 | 0.00 | 2.617 | 0.000 | 0.00 | 20.0 |
| 1.4 | 7.57 | 6.63 | 6.95 | 0.00 | 0.00 | 0.00 | 2.655 | 0.000 | 0.00 | 20.5 |
| 1.5 | 7.89 | 6.82 | 7.23 | 0.00 | 0.00 | 0.00 | 2.705 | 0.000 | 0.00 | 21.1 |
| 1.6 | 8.34 | 7.08 | 7.63 | 0.08 | 0.01 | 0.12 | 2.772 | 0.013 | 0.20 | 22.0 |
| 1.7 | 8.85 | 7.43 | 8.03 | 0.32 | 0.06 | 0.42 | 2.847 | 0.047 | 0.81 | 23.0 |
| 1.8 | 9.37 | 7.85 | 8.29 | 0.73 | 0.24 | 0.88 | 2.918 | 0.106 | 1.93 | 24.0 |
| 1.9 | 9.84 | 8.28 | 8.38 | 1.55 | 0.61 | 1.32 | 2.978 | 0.195 | 3.75 | 24.9 |
| 2.0 | 9.56 | 8.57 | 8.35 | 2.45 | 1.30 | 1.69 | 2.987 | 0.303 | 6.15 | 25.3 |
| 2.1 | 9.01 | 8.27 | 8.25 | 2.46 | 1.82 | 1.92 | 2.938 | 0.352 | 7.48 | 24.8 |
| 2.2 | 9.22 | 7.97 | 8.34 | 2.21 | 1.82 | 1.99 | 2.937 | 0.342 | 7.63 | 24.7 |
| 2.3 | 9.85 | 8.19 | 8.54 | 2.28 | 1.57 | 2.11 | 2.995 | 0.332 | 7.74 | 25.4 |
| 2.4 | 10.54 | 8.75 | 8.89 | 2.59 | 1.64 | 2.26 | 3.085 | 0.350 | 8.52 | 26.5 |
| 2.5 | 11.54 | 9.38 | 9.43 | 3.32 | 1.91 | 2.60 | 3.207 | 0.407 | 10.31 | 28.1 |
| 2.6 | 12.27 | 10.11 | 10.11 | 4.52 | 2.66 | 3.25 | 3.332 | 0.522 | 13.75 | 29.9 |
| 2.7 | 13.15 | 10.43 | 11.03 | 6.41 | 3.65 | 4.79 | 3.471 | 0.714 | 19.53 | 32.1 |
| 2.8 | 12.32 | 10.71 | 9.28 | 8.88 | 4.70 | 7.10 | 3.432 | 1.005 | 28.51 | 33.5 |
| 2.9 | 11.76 | 10.38 | 7.81 | 10.66 | 5.80 | 6.32 | 3.356 | 1.132 | 33.26 | 33.5 |
| 3.0 | 8.38 | 10.55 | 8.03 | 12.51 | 6.68 | 5.94 | 3.261 | 1.284 | 39.05 | 34.2 |
| 3.1 | 6.90 | 10.50 | 8.51 | 11.34 | 7.77 | 5.91 | 3.213 | 1.298 | 40.78 | 34.2 |
| 3.2 | 7.62 | 10.05 | 9.76 | 11.70 | 11.33 | 7.13 | 3.372 | 1.491 | 48.36 | 36.9 |
| 3.3 | 5.16 | 5.28 | 10.21 | 15.08 | 13.16 | 8.35 | 3.232 | 1.887 | 63.12 | 40.4 |
| 3.4 | 1.33 | 2.63 | 9.00 | 14.58 | 10.08 | 13.75 | 2.986 | 2.144 | 73.87 | 42.3 |
| 3.5 | -0.90 | 3.26 | 3.86 | 10.99 | 8.27 | 12.29 | 2.529 | 2.079 | 73.74 | 40.0 |
| 3.6 | -0.89 | 3.00 | -0.05 | 9.38 | 8.42 | 10.97 | 2.269 | 2.113 | 77.09 | 40.4 |
| 3.7 | -0.26 | 3.01 | 0.78 | 9.00 | 8.12 | 7.44 | 2.173 | 1.884 | 70.65 | 36.5 |
| 3.8 | -1.73 | 2.04 | 1.67 | 8.78 | 8.78 | 7.46 | 2.125 | 1.963 | 75.62 | 38.1 |
| 3.9 | -0.67 | 1.81 | 3.08 | 6.09 | 6.74 | 6.26 | 1.990 | 1.598 | 63.17 | 31.9 |
| 4.0 | 0.54 | 2.70 | 3.52 | 6.68 | 7.30 | 8.41 | 2.242 | 1.665 | 67.50 | 33.0 |
| 4.1 | -0.82 | 2.36 | 2.10 | 7.41 | 7.51 | 9.10 | 2.158 | 1.855 | 77.09 | 36.3 |
| 4.2 | -0.50 | 2.67 | 0.99 | 6.99 | 7.74 | 8.19 | 2.094 | 1.825 | 77.67 | 35.7 |
| 4.3 | -1.78 | 1.66 | 0.57 | 5.81 | 8.33 | 8.55 | 1.964 | 1.925 | 83.90 | 38.4 |
| 4.4 | -1.38 | 0.57 | -0.52 | 4.86 | 8.52 | 7.80 | 1.821 | 1.939 | 86.48 | 38.6 |
| 4.5 | -0.65 | 0.11 | -0.72 | 4.46 | 7.22 | 6.98 | 1.705 | 1.824 | 83.20 | 36.0 |
| 4.6 | -0.20 | 0.35 | -0.49 | 4.29 | 6.71 | 6.28 | 1.680 | 1.714 | 79.93 | 33.6 |
| 4.7 | 0.26 | 0.67 | -0.62 | 4.75 | 6.70 | 5.47 | 1.694 | 1.664 | 79.24 | 32.5 |
| 4.8 | 0.28 | 0.16 | 0.58 | 4.94 | 8.04 | 5.24 | 1.792 | 1.694 | 82.44 | 32.4 |
| 4.9 | 0.11 | -1.00 | 0.27 | 5.18 | 7.15 | 6.10 | 1.723 | 1.782 | 88.50 | 34.7 |
| 5.0 | -0.47 | -2.38 | -0.11 | 5.16 | 6.35 | 6.00 | 1.571 | 1.859 | 94.19 | 37.6 |
| 5.1 | -0.24 | -1.28 | -0.27 | 4.56 | 5.17 | 6.37 | 1.550 | 1.732 | 89.51 | 34.8 |
| 5.2 | 0.02 | -1.23 | -0.98 | 5.10 | 5.19 | 6.63 | 1.574 | 1.792 | 94.45 | 36.0 |
| 5.3 | -0.61 | -1.42 | -2.11 | 4.91 | 4.99 | 5.81 | 1.420 | 1.844 | 99.03 | 38.5 |
| 5.4 | -0.48 | -1.17 | -1.84 | 5.06 | 5.42 | 5.64 | 1.472 | 1.825 | 99.87 | 37.6 |
| 5.5 | -0.60 | -2.69 | -2.40 | 5.75 | 4.87 | 4.90 | 1.345 | 1.925 | 107.28 | 42.2 |
| 5.6 | -2.82 | -2.67 | -2.92 | 4.96 | 3.89 | 4.29 | 1.096 | 2.000 | 113.53 | 47.9 |
| 5.7 | -2.11 | -1.88 | -2.18 | 4.00 | 3.30 | 3.69 | 1.035 | 1.769 | 102.21 | 43.1 |
| 5.8 | -2.25 | -1.76 | -2.14 | 3.97 | 3.09 | 3.19 | 0.983 | 1.738 | 102.15 | 43.5 |
| 5.9 | -2.43 | -1.73 | -1.87 | 3.37 | 2.92 | 3.02 | 0.919 | 1.689 | 101.01 | 43.6 |
| 6.0 | -2.53 | -1.57 | -1.59 | 2.76 | 2.60 | 2.97 | 0.856 | 1.621 | 98.60 | 43.5 |
| 6.1 | -2.23 | -1.23 | -1.65 | 2.35 | 2.58 | 2.98 | 0.847 | 1.556 | 96.22 | 42.1 |
| 6.2 | -1.80 | -1.06 | -1.67 | 2.12 | 2.60 | 2.57 | 0.823 | 1.479 | 92.92 | 40.6 |
| 6.3 | -1.61 | -1.15 | -1.40 | 1.93 | 2.37 | 2.38 | 0.787 | 1.417 | 90.45 | 39.8 |
| 6.4 | -1.41 | -0.70 | -1.15 | 1.90 | 2.28 | 2.76 | 0.857 | 1.349 | 87.49 | 35.5 |
| 6.5 | -1.12 | -0.81 | -1.62 | 1.70 | 2.27 | 2.40 | 0.791 | 1.345 | 88.62 | 37.1 |
| 6.6 | -1.03 | -0.78 | -1.44 | 1.88 | 2.48 | 2.10 | 0.815 | 1.322 | 88.45 | 35.7 |
| 6.7 | -0.92 | -0.87 | -1.18 | 1.63 | 2.27 | 1.84 | 0.763 | 1.253 | 85.11 | 35.1 |
| 6.8 | -0.82 | -0.70 | -0.96 | 1.78 | 2.04 | 1.90 | 0.792 | 1.204 | 83.01 | 32.2 |
| 6.9 | -0.78 | -0.35 | -0.83 | 1.86 | 2.19 | 1.99 | 0.855 | 1.176 | 82.27 | 29.4 |
| 7.0 | -0.87 | -0.42 | -0.94 | 1.72 | 2.44 | 2.07 | 0.855 | 1.214 | 86.16 | 31.1 |
| 7.1 | -0.81 | -0.50 | -1.08 | 1.66 | 2.31 | 1.85 | 0.807 | 1.202 | 86.53 | 32.1 |
| 7.2 | -0.89 | -0.54 | -0.85 | 1.65 | 2.53 | 1.67 | 0.817 | 1.194 | 87.15 | 31.9 |
| 7.3 | -0.84 | -0.76 | -0.80 | 1.47 | 2.26 | 1.77 | 0.775 | 1.183 | 87.52 | 32.4 |
| 7.4 | -0.77 | -0.75 | -0.77 | 1.36 | 2.43 | 1.68 | 0.779 | 1.169 | 87.65 | 32.1 |
| 7.5 | -0.68 | -0.95 | -0.79 | 1.41 | 2.45 | 1.82 | 0.792 | 1.198 | 91.03 | 32.1 |
| 7.6 | -0.69 | -1.30 | -0.86 | 1.19 | 2.09 | 1.53 | 0.676 | 1.185 | 91.30 | 35.8 |
| 7.7 | -0.43 | -1.04 | -0.74 | 1.33 | 1.84 | 1.54 | 0.706 | 1.112 | 86.75 | 31.6 |
| 7.8 | -0.67 | -1.22 | -0.74 | 1.35 | 1.82 | 1.55 | 0.679 | 1.158 | 91.57 | 34.5 |
| 7.9 | -0.70 | -1.30 | -0.78 | 1.20 | 1.53 | 1.62 | 0.630 | 1.151 | 92.18 | 36.7 |
| 8.0 | -0.53 | -1.07 | -0.90 | 0.99 | 1.26 | 1.40 | 0.567 | 1.073 | 87.01 | 36.9 |
| 8.1 | -0.40 | -0.79 | -0.82 | 1.00 | 1.23 | 1.26 | 0.581 | 1.004 | 82.42 | 33.5 |
| 8.2 | -0.39 | -0.81 | -0.76 | 1.06 | 1.34 | 1.22 | 0.599 | 1.007 | 83.70 | 32.7 |
| 8.3 | -0.45 | -0.99 | -0.82 | 0.95 | 1.22 | 1.06 | 0.529 | 1.017 | 85.55 | 36.9 |
| 8.4 | -0.26 | -0.84 | -0.64 | 0.89 | 0.99 | 0.97 | 0.517 | 0.920 | 78.36 | 34.0 |
| 8.5 | -0.22 | -0.71 | -0.59 | 0.97 | 0.99 | 0.98 | 0.546 | 0.897 | 77.28 | 31.6 |
| 8.6 | -0.24 | -0.67 | -0.54 | 0.89 | 0.91 | 0.94 | 0.525 | 0.871 | 75.94 | 31.8 |
| 8.7 | -0.16 | -0.56 | -0.52 | 0.91 | 0.88 | 0.94 | 0.542 | 0.841 | 74.15 | 29.8 |
| 8.8 | -0.13 | -0.50 | -0.49 | 0.92 | 0.86 | 0.91 | 0.547 | 0.819 | 73.01 | 28.8 |
| 8.9 | -0.13 | -0.47 | -0.50 | 0.88 | 0.88 | 0.86 | 0.539 | 0.810 | 73.04 | 28.8 |
| 9.0 | -0.11 | -0.39 | -0.46 | 0.96 | 0.80 | 0.79 | 0.542 | 0.781 | 71.29 | 28.1 |
| 9.1 | -0.06 | -0.32 | -0.40 | 0.87 | 0.91 | 0.78 | 0.562 | 0.759 | 69.96 | 25.8 |
| 9.2 | -0.01 | -0.43 | -0.41 | 0.89 | 0.84 | 0.72 | 0.539 | 0.758 | 70.70 | 27.4 |
| 9.3 | 0.01 | -0.32 | -0.31 | 0.96 | 0.75 | 0.65 | 0.550 | 0.716 | 67.52 | 25.8 |
| 9.4 | -0.09 | -0.30 | -0.28 | 0.99 | 0.78 | 0.67 | 0.555 | 0.730 | 69.52 | 25.6 |
| 9.5 | -0.15 | -0.28 | -0.26 | 0.84 | 0.74 | 0.62 | 0.519 | 0.706 | 68.02 | 26.5 |
| 9.6 | -0.07 | -0.27 | -0.22 | 0.81 | 0.78 | 0.60 | 0.532 | 0.685 | 66.67 | 25.0 |
| 9.7 | -0.05 | -0.26 | -0.19 | 0.84 | 0.71 | 0.54 | 0.525 | 0.666 | 65.44 | 25.0 |
| 9.8 | -0.12 | -0.28 | -0.10 | 0.78 | 0.67 | 0.53 | 0.507 | 0.650 | 64.58 | 25.0 |
| 9.9 | -0.13 | -0.23 | -0.08 | 0.74 | 0.59 | 0.56 | 0.501 | 0.629 | 63.07 | 24.5 |
| 10.0 | -0.09 | -0.19 | -0.05 | 0.61 | 0.58 | 0.50 | 0.481 | 0.585 | 59.29 | 24.2 |
| 10.1 | 0.04 | -0.13 | 0.01 | 0.56 | 0.51 | 0.51 | 0.501 | 0.527 | 53.93 | 21.0 |
| 10.2 | 0.12 | -0.06 | 0.00 | 0.63 | 0.52 | 0.53 | 0.539 | 0.521 | 53.85 | 18.8 |
| 10.3 | 0.14 | -0.01 | 0.05 | 0.67 | 0.57 | 0.56 | 0.576 | 0.522 | 54.45 | 16.7 |
| 10.4 | 0.09 | -0.04 | 0.01 | 0.70 | 0.53 | 0.51 | 0.548 | 0.531 | 56.02 | 18.6 |
| 10.5 | 0.11 | 0.00 | 0.04 | 0.62 | 0.52 | 0.46 | 0.541 | 0.492 | 52.39 | 17.6 |
| 10.6 | 0.12 | 0.03 | 0.11 | 0.63 | 0.54 | 0.42 | 0.558 | 0.473 | 50.83 | 16.0 |
| 10.7 | 0.15 | 0.07 | 0.17 | 0.67 | 0.55 | 0.43 | 0.590 | 0.466 | 50.57 | 14.2 |
| 10.8 | 0.12 | 0.04 | 0.22 | 0.56 | 0.53 | 0.42 | 0.569 | 0.443 | 48.52 | 14.5 |
| 10.9 | 0.18 | -0.02 | 0.27 | 0.59 | 0.54 | 0.50 | 0.595 | 0.457 | 50.49 | 14.0 |
| 11.0 | 0.22 | 0.04 | 0.29 | 0.60 | 0.47 | 0.56 | 0.615 | 0.442 | 49.32 | 13.0 |
| 11.1 | 0.18 | 0.07 | 0.19 | 0.61 | 0.44 | 0.55 | 0.590 | 0.451 | 50.71 | 14.0 |
| 11.2 | 0.19 | 0.07 | 0.18 | 0.56 | 0.44 | 0.51 | 0.579 | 0.435 | 49.36 | 14.0 |
| 11.3 | 0.24 | 0.12 | 0.22 | 0.56 | 0.40 | 0.49 | 0.597 | 0.403 | 46.15 | 12.3 |
| 11.4 | 0.24 | 0.15 | 0.21 | 0.60 | 0.39 | 0.48 | 0.604 | 0.407 | 47.08 | 12.1 |
| 11.5 | 0.24 | 0.22 | 0.25 | 0.59 | 0.43 | 0.44 | 0.622 | 0.391 | 45.56 | 10.7 |
| 12.0 | 0.26 | 0.22 | 0.30 | 0.50 | 0.36 | 0.44 | 0.617 | 0.351 | 42.66 | 10.0 |
| 12.5 | 0.27 | 0.30 | 0.28 | 0.46 | 0.30 | 0.37 | 0.615 | 0.306 | 38.72 | 8.9 |
| 13.0 | 0.31 | 0.40 | 0.35 | 0.40 | 0.31 | 0.37 | 0.655 | 0.275 | 36.20 | 6.9 |
| 13.5 | 0.35 | 0.43 | 0.40 | 0.34 | 0.32 | 0.31 | 0.670 | 0.240 | 32.88 | 5.9 |
| 14.0 | 0.40 | 0.47 | 0.43 | 0.28 | 0.28 | 0.27 | 0.689 | 0.202 | 28.60 | 4.8 |
| 14.5 | 0.46 | 0.52 | 0.50 | 0.26 | 0.26 | 0.25 | 0.724 | 0.178 | 26.17 | 3.6 |
| 15.0 | 0.48 | 0.53 | 0.53 | 0.25 | 0.26 | 0.23 | 0.737 | 0.166 | 25.18 | 3.2 |
| 15.5 | 0.53 | 0.57 | 0.56 | 0.22 | 0.25 | 0.22 | 0.760 | 0.151 | 23.69 | 2.6 |
| 16.0 | 0.58 | 0.57 | 0.60 | 0.21 | 0.23 | 0.22 | 0.777 | 0.140 | 22.77 | 2.2 |
| 16.5 | 0.58 | 0.60 | 0.64 | 0.18 | 0.18 | 0.23 | 0.789 | 0.125 | 20.88 | 1.9 |
| 17.0 | 0.62 | 0.65 | 0.66 | 0.19 | 0.20 | 0.22 | 0.813 | 0.127 | 21.90 | 1.6 |
| 17.5 | 0.65 | 0.66 | 0.64 | 0.18 | 0.19 | 0.21 | 0.816 | 0.120 | 21.36 | 1.5 |
| 18.0 | 0.66 | 0.69 | 0.65 | 0.19 | 0.21 | 0.20 | 0.825 | 0.121 | 22.13 | 1.4 |
| 18.5 | 0.67 | 0.70 | 0.68 | 0.17 | 0.21 | 0.19 | 0.833 | 0.114 | 21.29 | 1.2 |
| 19.0 | 0.69 | 0.71 | 0.69 | 0.16 | 0.19 | 0.19 | 0.841 | 0.106 | 20.50 | 1.1 |
| 19.5 | 0.69 | 0.69 | 0.69 | 0.15 | 0.20 | 0.17 | 0.837 | 0.104 | 20.62 | 1.1 |
| 20.0 | 0.72 | 0.71 | 0.72 | 0.15 | 0.19 | 0.17 | 0.852 | 0.100 | 20.30 | 0.9 |
| 20.5 | 0.74 | 0.72 | 0.71 | 0.15 | 0.17 | 0.17 | 0.856 | 0.095 | 19.65 | 0.9 |
| 21.0 | 0.73 | 0.71 | 0.72 | 0.14 | 0.17 | 0.15 | 0.855 | 0.090 | 19.22 | 0.8 |
| 21.5 | 0.73 | 0.71 | 0.72 | 0.14 | 0.15 | 0.14 | 0.852 | 0.084 | 18.30 | 0.8 |
| 22.0 | 0.74 | 0.73 | 0.74 | 0.12 | 0.12 | 0.13 | 0.860 | 0.072 | 16.04 | 0.7 |
| 22.5 | 0.76 | 0.75 | 0.74 | 0.10 | 0.11 | 0.11 | 0.868 | 0.061 | 13.89 | 0.6 |
| 23.0 | 0.79 | 0.75 | 0.76 | 0.11 | 0.10 | 0.11 | 0.877 | 0.060 | 14.10 | 0.5 |
| 23.5 | 0.79 | 0.78 | 0.78 | 0.11 | 0.11 | 0.10 | 0.888 | 0.060 | 14.23 | 0.4 |
| 24.0 | 0.79 | 0.77 | 0.78 | 0.12 | 0.10 | 0.11 | 0.886 | 0.064 | 15.45 | 0.5 |
| 24.5 | 0.78 | 0.77 | 0.79 | 0.12 | 0.11 | 0.11 | 0.885 | 0.065 | 16.19 | 0.5 |

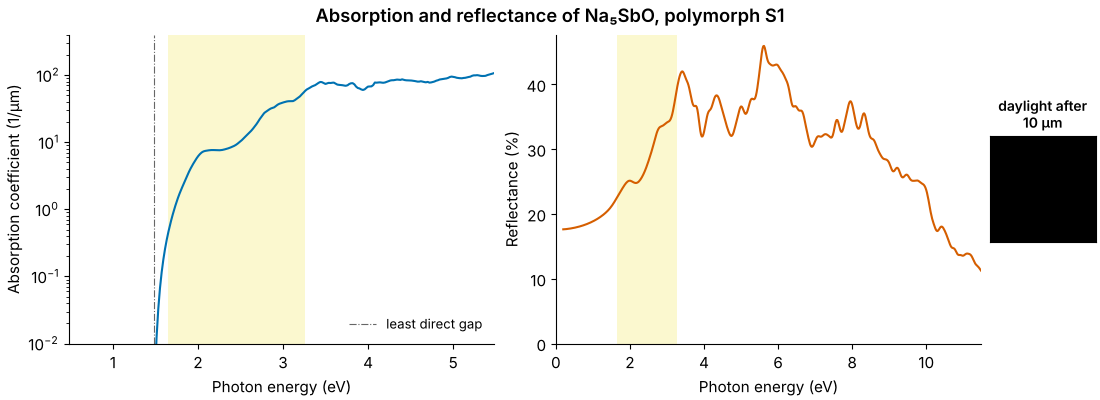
The absorption coefficient of the mean permittivity (left), and the reflectance face on as a mean over polarisations, smoothed by 0.05 eV (middle), moved up by 0.12 eV to HSE06's gap. Yellow marks the visible range. The square is the colour of daylight after 10 µm of the crystal, with no loss to reflection.

Daylight that has passed 10 µm of the crystal has the CIELAB coordinates L* 0, a* 0, b* 0, which is black. With no shift it has L* 0, a* 0, b* 0, which is black. Daylight and the eye are the CIE's standards, D65 and the observer of 1931.

These are the most prominent peaks of the mean ε₂ between bands below 11 eV, after smoothing by 0.1 eV. The shares are those of the transitions within 0.25 eV of each, by the shells on which they start and end.

| Energy (eV) | ε₂ | Largest shares |
| --- | --- | --- |
| 3.38 | 11.86 | Sb p → Na s 22%, Sb p → Na p 12% and Sb p → Sb p 12% |

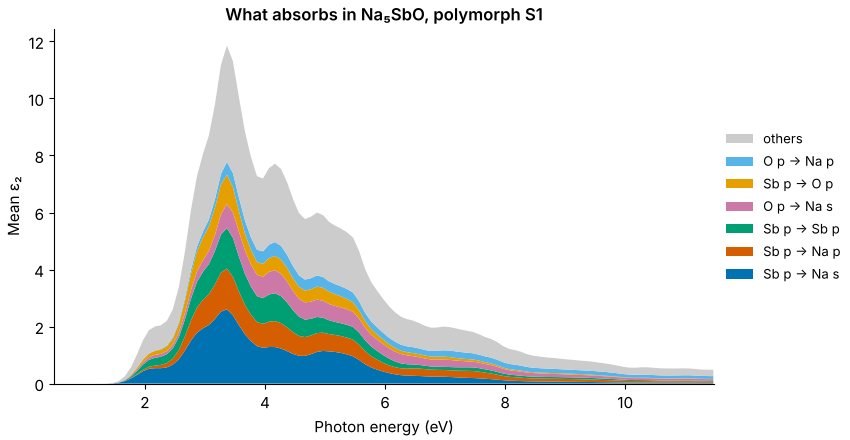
The mean ε₂, moved up by 0.12 eV to HSE06's gap, smoothed by 0.1 eV and split by the shells on which its transitions start and end. The shares are those at the coarser mesh's points, by the states' weights in the atoms' spheres.

#### Energy loss and films

A fast electron loses energy in proportion to −Im(1/ε), which peaks at a plasmon, where ε₁ passes through zero. A peak at which ε₁ stays far from zero comes from transitions between bands, and the main plasmon can lie above the range shown. Local fields, which are left out, move such peaks, and transitions above 30 eV count here only by their static part.

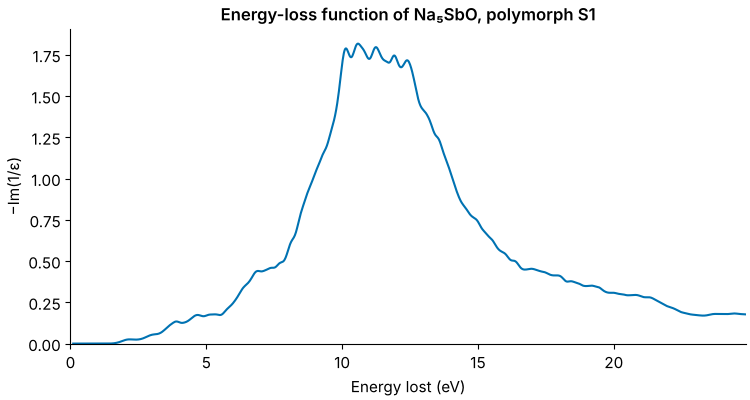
The loss function of the mean permittivity, as fast electrons would see it at small angles, moved up by 0.12 eV to HSE06's gap, smoothed by 0.1 eV.

| Peak (eV) | −Im(1/ε) | ε₁ there | ε₂ there |
| --- | --- | --- | --- |
| 10.58 | 1.82 | 0.08 | 0.53 |

A free-standing film of thickness d passes the share |(1 − r²) e^(iδ) / (1 − r² e^(2iδ))|² of the light, with r = (√ε − 1)/(√ε + 1) and δ = 2π √ε d/λ. The table gives it in %, for the mean permittivity.

| Wavelength (nm) | 50 nm | 200 nm | 1000 nm |
| --- | --- | --- | --- |
| 193 | 1.7 | 0.0 | 0.0 |
| 248 | 0.8 | 0.0 | 0.0 |
| 355 | 1.5 | 0.0 | 0.0 |
| 405 | 7.0 | 0.0 | 0.0 |
| 486 | 25.2 | 4.7 | 0.0 |
| 589 | 28.9 | 14.3 | 0.0 |
| 656 | 32.7 | 31.1 | 1.7 |
| 1064 | 63.8 | 98.8 | 78.5 |
| 1550 | 79.4 | 52.9 | 68.0 |
| 2500 | 91.0 | 51.3 | 99.2 |

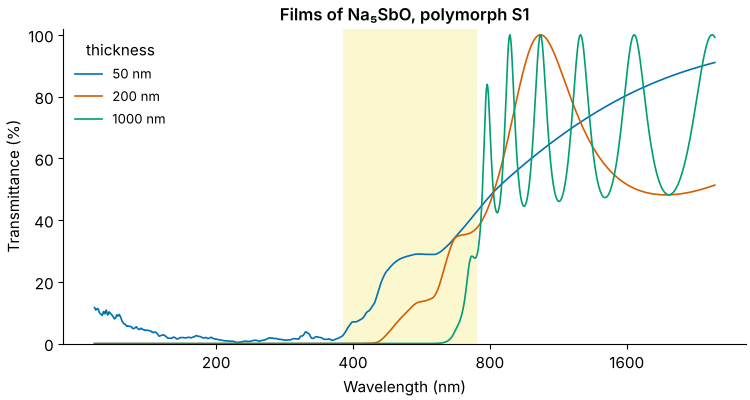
The transmittance of free-standing films of fine grains, with their interference fringes, moved up by 0.12 eV to HSE06's gap. Yellow marks the visible range.

#### Refractive index

Under the gap the principal indices are the roots of the tensor's eigenvalues, and the birefringence is the greatest less the least. The lattice's part, which lowers the index in the infrared, is left out.

| Wavelength (nm) | Least | Middle | Greatest | Mean | Birefringence |
| --- | --- | --- | --- | --- | --- |
| 1064 | 2.508 | 2.555 | 2.661 | 2.575 | 0.153 |
| 1550 | 2.443 | 2.481 | 2.576 | 2.500 | 0.133 |
| 2500 | 2.412 | 2.446 | 2.536 | 2.465 | 0.124 |
| 5000 | 2.398 | 2.431 | 2.518 | 2.449 | 0.121 |

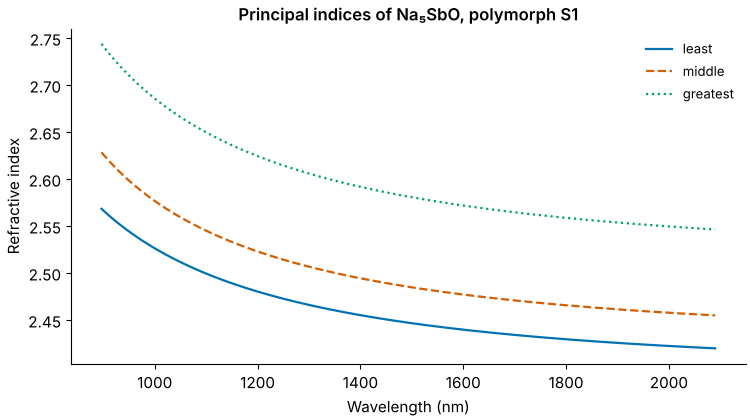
The three principal refractive indices where the crystal doesn't absorb by direct transitions, moved up by 0.12 eV to HSE06's gap. The lattice's part is left out.

Up to 1.11 eV the mean permittivity fits Sellmeier's form n² = 2.9792 + 2.9965 λ²/(λ² − 0.20337), with λ in µm, and misses by 1.7e-04 as a root mean square. From it come the group index, n − λ dn/dλ, and the dispersion of the group velocity, λ³/(2πc²) d²n/dλ². The lattice's part, which turns the dispersion negative in the infrared, is left out.

| Wavelength (nm) | Index | Group index | Dispersion (fs²/mm) |
| --- | --- | --- | --- |
| 1550 | 2.501 | 2.622 | 1104 |
| 2500 | 2.465 | 2.507 | 583 |

#### Excitons

The band structure's run gave the edges' curvatures along x, y and z, as inverse masses in units of the free electron's: 0.357, -0.063, 4.011 for holes and 6.604, 5.449, 5.533 for electrons. Their means are 1.435 and 5.862, so the reduced mass is μ = 1/(1.435 + 5.862) = 0.137. With the electronic permittivity ε = 5.98, the hydrogen model binds an exciton by 13.606 eV × μ/ε² = 52 meV, at a radius of 0.529 Å × ε/μ = 23.1 Å. The model leaves out the masses' anisotropy, and the lattice's own screening, which would lower the binding. kT at 300 K is 25.9 meV.

#### As a solar absorber

A film of thickness d with a mirror behind it absorbs the share 1 − exp(−2αd) of each energy in the standard spectrum AM1.5G (ASTM G173, 1000 W/m²), which gives its short-circuit current J. Its dark current is taken as the emission of a perfect absorber with its gap of 1.4831 eV, without spin–orbit coupling, at 300 K: J₀ = 2πq (kT)³ (x² + 2x + 2) exp(−x)/(h³c²) = 1.13e-19 mA/cm², with q the electron's charge and x the gap over kT. So a weak edge lowers the current, and isn't allowed to raise the open-circuit voltage, V = kT ln(J/J₀ + 1)/q. The efficiency is the greatest power on the diode's curve, J × V × the fill factor, over the sunlight's. All the sunlight above the gap would give 29.6 mA/cm² and 32.3%, which is Shockley and Queisser's limit. Defects, reflection and transport are left out.

| Thickness (nm) | J (mA/cm²) | Share of the light above the gap (%) | V (V) | Fill factor | Efficiency (%) |
| --- | --- | --- | --- | --- | --- |
| 50 | 12.09 | 41 | 1.192 | 0.897 | 12.9 |
| 100 | 16.21 | 55 | 1.200 | 0.898 | 17.4 |
| 200 | 19.74 | 67 | 1.205 | 0.898 | 21.3 |
| 500 | 22.81 | 77 | 1.209 | 0.898 | 24.7 |
| 1000 | 24.45 | 83 | 1.210 | 0.898 | 26.6 |
| 2000 | 25.73 | 87 | 1.212 | 0.898 | 28.0 |
| 5000 | 27.01 | 91 | 1.213 | 0.898 | 29.4 |

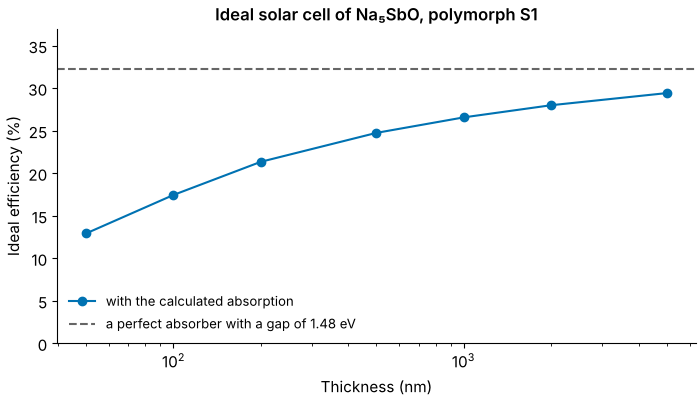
An ideal solar cell's efficiency against the film's thickness, with two passes of the light and a perfect absorber's dark current.

#### Error bars

Each value was found again from the coarser mesh's spectrum, and with the gap raised by its own error bar. Its error bar is the root of the sum of the two changes' squares. That covers the sampling of the Brillouin zone alone, and not along a₃, where both meshes have the same count. The last column has each value with r²SCAN+rVV10's own gap, and so shows how much it hangs on the functional. Neither covers excitons, local fields or the lattice's motion.

|  | Finer mesh | Coarser mesh | Gap raised by its error bar | ± | With no shift |
| --- | --- | --- | --- | --- | --- |
| Mean electronic permittivity after the shift | 5.976 | 5.962 | 5.966 | 0.017 | 6.136 |
| Least principal permittivity | 5.728 | 5.711 | 5.720 | 0.019 | 5.874 |
| Greatest principal permittivity | 6.314 | 6.305 | 6.304 | 0.014 | 6.493 |
| Mean index at 1064 nm | 2.5748 | 2.5680 | 2.5719 | 0.0073 | 2.6262 |
| Birefringence at 1064 nm without local fields | 0.1531 | 0.1540 | 0.1525 | 0.0011 | 0.1651 |
| Energy at which absorption first reaches 1 per µm (eV) | 1.721 | 1.771 | 1.728 | 0.050 | 1.612 |
| Absorption 0.5 eV above the least direct gap (1/µm) | 5.73 | 4.12 | 5.75 | 1.61 | 5.38 |
| Absorption 1 eV above the least direct gap (1/µm) | 9.91 | 10.80 | 9.94 | 0.89 | 9.42 |
| Ideal solar efficiency of a 500 nm film (%) | 24.75 | 23.40 | 24.68 | 1.35 | 25.73 |
| Ideal solar efficiency of a 2 µm film (%) | 28.00 | 27.09 | 27.92 | 0.91 | 29.11 |
| Solar limit of a perfect absorber with the same gap (%) | 32.28 | 32.28 | 32.20 | 0.08 | 33.63 |
| Reflectance at 589 nm (%) | 24.80 | 25.68 | 24.81 | 0.89 | 24.94 |

The error bar of HSE06's gaps is the 0.0070 eV between its two meshes, and covers the mesh alone.

#### Limits

The shift rests on HSE06. Another hybrid can give another gap, which the error bars don't cover.

Tetrahedra give too little absorption just above a light band's edge, and that converges slowly with the mesh. So the onset may be too high, and any thin film's efficiency too low, by more than their error bars.

Local fields differ between the axes, so they can change the birefringence by far more than its error bar here. A self-consistent response to a field includes them, and this spectrum doesn't.



Further known sources of error: the limited number of empty bands.

## Molecular dynamics of Na5SbO, polymorph S1

Classical molecular dynamics in a learned interatomic potential, by velocity Verlet with stochastic rescaling of the velocities and of the cell, which sample the constant-temperature, constant-pressure ensemble. It asks whether the structure survives heat, where it melts, and how its atoms move. The nuclei are classical, which overstates the heat capacity and the expansion of light or stiffly bound atoms near room temperature, and understates their motion. The potential has no explicit electrons. The runs last tens of picoseconds in small boxes, so surviving them shows that nothing happens quickly, and says nothing of slow decomposition.

### The box

Relaxed again in the learned potential, the cell has 28 atoms, with a = 5.910, b = 6.331 and c = 16.025 Å, α = 90.0°, β = 90.0° and γ = 90.0°. Its volume is 21.414 Å³ per atom, 0.9% more than in r²SCAN+rVV10. This is the smallest cell with its shortest edges, and all directions below refer to it.

| Atom | Element | x | y | z |
| --- | --- | --- | --- | --- |
| 1 | O | 0.2416 | 0.2500 | 0.1798 |
| 2 | O | 0.2584 | 0.7500 | 0.6798 |
| 3 | O | 0.7584 | 0.7500 | 0.8202 |
| 4 | O | 0.7416 | 0.2500 | 0.3202 |
| 5 | Na | 0.0133 | 0.4725 | 0.2552 |
| 6 | Na | 0.5133 | 0.4725 | 0.2448 |
| 7 | Na | 0.9867 | 0.5275 | 0.7448 |
| 8 | Na | 0.4867 | 0.5275 | 0.7552 |
| 9 | Na | 0.1881 | 0.9921 | 0.5778 |
| 10 | Na | 0.6881 | 0.5079 | 0.9222 |
| 11 | Na | 0.8119 | 0.0079 | 0.4222 |
| 12 | Na | 0.3119 | 0.4921 | 0.0778 |
| 13 | Na | 0.3119 | 0.0079 | 0.0778 |
| 14 | Na | 0.4054 | 0.2500 | 0.4075 |
| 15 | Na | 0.0946 | 0.7500 | 0.9075 |
| 16 | Na | 0.1881 | 0.5079 | 0.5778 |
| 17 | Na | 0.6881 | 0.9921 | 0.9222 |
| 18 | Na | 0.5946 | 0.7500 | 0.5925 |
| 19 | Na | 0.9054 | 0.2500 | 0.0925 |
| 20 | Na | 0.8119 | 0.4921 | 0.4222 |
| 21 | Na | 0.0133 | 0.0275 | 0.2552 |
| 22 | Na | 0.5133 | 0.0275 | 0.2448 |
| 23 | Na | 0.9867 | 0.9725 | 0.7448 |
| 24 | Na | 0.4867 | 0.9725 | 0.7552 |
| 25 | Sb | 0.2180 | 0.2500 | 0.9011 |
| 26 | Sb | 0.7180 | 0.2500 | 0.5989 |
| 27 | Sb | 0.7820 | 0.7500 | 0.0989 |
| 28 | Sb | 0.2820 | 0.7500 | 0.4011 |

It was repeated 3×3×1 times, which gives 252 atoms and a box 16.0 Å wide at its narrowest. The time step was 2 fs, set by the lightest atom.

### Heating until it flows

Three independent runs began at 100 K and were heated at 20 K/ps at zero pressure, with the cell free to change size and shape. The first run's table has every element. Each row is a mean over 2 ps. An element's order is the projection of its 20 strongest Bragg amplitudes on those of the crystal at rest, Re Σ F(hkl) F₀(hkl)* / Σ |F₀(hkl)|². Vibration lowers it gently, and melting takes it to 0. Its move is the mean squared shift, in Å², of its atoms' mean positions since two rows before. The order counts as lost from where its mean over the atoms stays under 0.25, which sliding layers or turning groups can bring about too. The box flows from where every element's move stays over 1.5 Å².

| T (K) | Enthalpy (meV/atom) | V (Å³/atom) | O order | Na order | Sb order | Mean order | O move | Na move | Sb move |
| --- | --- | --- | --- | --- | --- | --- | --- | --- | --- |
| 120 | 0.0 | 21.681 | 0.99 | 0.97 | 0.99 | 0.97 | 0.00 | 0.00 | 0.00 |
| 160 | 11.0 | 21.736 | 0.99 | 0.96 | 0.99 | 0.97 | 0.00 | 0.00 | 0.00 |
| 200 | 20.1 | 21.808 | 0.99 | 0.95 | 0.99 | 0.96 | 0.00 | 0.00 | 0.00 |
| 240 | 31.7 | 21.951 | 0.98 | 0.94 | 0.98 | 0.95 | 0.00 | 0.00 | 0.00 |
| 280 | 41.7 | 22.027 | 0.98 | 0.92 | 0.98 | 0.94 | 0.00 | 0.00 | 0.00 |
| 320 | 51.3 | 22.137 | 0.98 | 0.91 | 0.98 | 0.93 | 0.00 | 0.00 | 0.00 |
| 360 | 64.1 | 22.198 | 0.97 | 0.90 | 0.98 | 0.92 | 0.00 | 0.00 | 0.00 |
| 400 | 76.5 | 22.419 | 0.97 | 0.87 | 0.97 | 0.90 | 0.00 | 0.00 | 0.00 |
| 440 | 86.3 | 22.270 | 0.96 | 0.88 | 0.97 | 0.90 | 0.00 | 0.00 | 0.00 |
| 480 | 96.1 | 22.517 | 0.96 | 0.86 | 0.97 | 0.89 | 0.00 | 0.01 | 0.00 |
| 520 | 105.8 | 22.628 | 0.96 | 0.85 | 0.95 | 0.88 | 0.00 | 0.01 | 0.00 |
| 560 | 123.0 | 22.741 | 0.95 | 0.80 | 0.96 | 0.85 | 0.00 | 0.01 | 0.00 |
| 600 | 133.0 | 22.846 | 0.95 | 0.79 | 0.95 | 0.83 | 0.00 | 0.01 | 0.00 |
| 640 | 144.9 | 23.038 | 0.95 | 0.77 | 0.95 | 0.82 | 0.00 | 0.02 | 0.00 |
| 680 | 152.9 | 22.841 | 0.94 | 0.77 | 0.95 | 0.82 | 0.00 | 0.02 | 0.00 |
| 720 | 167.3 | 23.328 | 0.93 | 0.76 | 0.94 | 0.81 | 0.01 | 0.03 | 0.00 |
| 760 | 179.8 | 23.239 | 0.92 | 0.74 | 0.93 | 0.79 | 0.01 | 0.03 | 0.01 |
| 800 | 193.3 | 23.377 | 0.93 | 0.72 | 0.93 | 0.78 | 0.01 | 0.04 | 0.01 |
| 840 | 207.8 | 23.560 | 0.91 | 0.64 | 0.93 | 0.72 | 0.01 | 0.24 | 0.02 |
| 880 | 225.6 | 23.676 | 0.90 | 0.56 | 0.92 | 0.66 | 0.02 | 1.20 | 0.03 |
| 920 | 241.4 | 24.038 | 0.89 | 0.55 | 0.91 | 0.65 | 0.02 | 2.06 | 0.02 |
| 960 | 254.1 | 23.986 | 0.88 | 0.49 | 0.90 | 0.61 | 0.02 | 2.72 | 0.02 |
| 1000 | 268.8 | 24.515 | 0.88 | 0.50 | 0.90 | 0.61 | 0.03 | 3.98 | 0.04 |
| 1040 | 285.2 | 24.793 | 0.87 | 0.41 | 0.88 | 0.54 | 0.05 | 5.59 | 0.04 |
| 1080 | 294.8 | 24.755 | 0.84 | 0.39 | 0.88 | 0.53 | 0.04 | 8.43 | 0.05 |
| 1120 | 325.1 | 25.433 | 0.84 | 0.33 | 0.86 | 0.48 | 0.05 | 11.56 | 0.04 |
| 1160 | 342.9 | 25.435 | 0.85 | 0.33 | 0.85 | 0.48 | 0.06 | 10.89 | 0.05 |
| 1200 | 346.5 | 25.892 | 0.81 | 0.31 | 0.84 | 0.46 | 0.10 | 9.71 | 0.09 |
| 1240 | 368.1 | 26.100 | 0.78 | 0.30 | 0.83 | 0.44 | 0.06 | 10.35 | 0.06 |
| 1280 | 378.5 | 26.015 | 0.80 | 0.30 | 0.82 | 0.44 | 0.06 | 12.07 | 0.06 |
| 1320 | 390.4 | 26.505 | 0.79 | 0.25 | 0.82 | 0.41 | 0.14 | 14.13 | 0.09 |
| 1360 | 400.6 | 26.702 | 0.75 | 0.24 | 0.77 | 0.39 | 0.12 | 14.10 | 0.10 |
| 1400 | 434.2 | 26.777 | 0.74 | 0.23 | 0.78 | 0.38 | 0.12 | 15.24 | 0.09 |
| 1440 | 432.7 | 26.695 | 0.73 | 0.20 | 0.76 | 0.36 | 0.18 | 17.27 | 0.13 |
| 1480 | 428.3 | 26.212 | 0.72 | 0.22 | 0.77 | 0.37 | 0.11 | 18.92 | 0.09 |
| 1520 | 451.5 | 27.354 | 0.67 | 0.17 | 0.72 | 0.32 | 0.18 | 18.07 | 0.13 |
| 1560 | 477.7 | 27.385 | 0.66 | 0.17 | 0.71 | 0.31 | 0.19 | 21.76 | 0.11 |
| 1600 | 488.0 | 27.586 | 0.61 | 0.14 | 0.67 | 0.28 | 0.33 | 21.50 | 0.22 |
| 1640 | 523.2 | 28.196 | 0.54 | 0.12 | 0.61 | 0.25 | 0.40 | 24.43 | 0.23 |
| 1680 | 517.7 | 27.802 | 0.62 | 0.12 | 0.64 | 0.27 | 0.26 | 27.12 | 0.24 |
| 1720 | 534.7 | 28.807 | 0.53 | 0.11 | 0.59 | 0.24 | 0.64 | 25.61 | 0.37 |
| 1760 | 574.1 | 29.756 | 0.33 | 0.05 | 0.41 | 0.14 | 1.96 | 29.25 | 0.91 |
| 1800 | 616.8 | 30.437 | 0.05 | 0.00 | 0.10 | 0.02 | 9.94 | 34.07 | 7.76 |
| 1840 | 635.5 | 31.211 | 0.02 | 0.00 | 0.04 | 0.01 | 17.60 | 38.59 | 15.83 |
| 1880 | 676.5 | 31.957 | 0.01 | 0.00 | 0.01 | 0.00 | 23.40 | 46.12 | 14.66 |
| 1920 | 715.5 | 34.038 | 0.01 | 0.00 | 0.06 | 0.01 | 29.42 | 47.65 | 18.13 |
| 1960 | 736.5 | 34.855 | -0.01 | 0.00 | 0.01 | 0.00 | 30.69 | 53.43 | 24.83 |

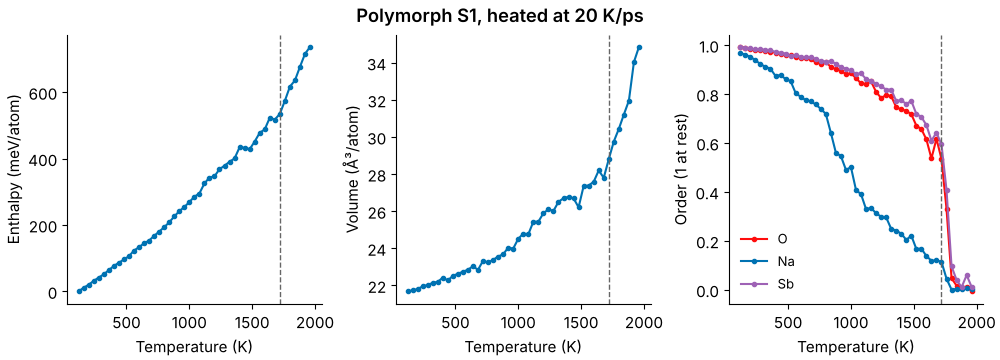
The enthalpy (from the first point), volume and each element's order as polymorph S1 is heated at 20 K/ps in the learned potential. The dashed line, at 1720 K, is where the order's mean over the atoms falls under 0.25 for good.

Heated at 20 K/ps, the crystal lost its order at about 1720 K, and all its atoms flowed from about 1800 K. A perfect crystal with no surface superheats at this rate, so it would melt below where it flowed.

Another run, with the order's mean over the atoms, and the least move among the elements:

| T (K) | Enthalpy (meV/atom) | V (Å³/atom) | Mean order | Move |
| --- | --- | --- | --- | --- |
| 120 | 0.0 | 21.568 | 0.98 | 0.00 |
| 160 | 10.6 | 21.721 | 0.97 | 0.00 |
| 200 | 20.3 | 21.788 | 0.96 | 0.00 |
| 240 | 31.4 | 21.920 | 0.95 | 0.00 |
| 280 | 43.3 | 22.074 | 0.93 | 0.00 |
| 320 | 55.0 | 22.194 | 0.92 | 0.00 |
| 360 | 63.5 | 22.186 | 0.92 | 0.00 |
| 400 | 75.2 | 22.224 | 0.90 | 0.00 |
| 440 | 87.6 | 22.276 | 0.89 | 0.00 |
| 480 | 97.0 | 22.393 | 0.88 | 0.00 |
| 520 | 108.2 | 22.262 | 0.88 | 0.00 |
| 560 | 123.0 | 22.623 | 0.87 | 0.00 |
| 600 | 135.0 | 23.018 | 0.83 | 0.00 |
| 640 | 145.8 | 22.920 | 0.82 | 0.00 |
| 680 | 157.7 | 23.117 | 0.81 | 0.00 |
| 720 | 174.0 | 23.627 | 0.77 | 0.00 |
| 760 | 182.8 | 23.440 | 0.77 | 0.01 |
| 800 | 203.4 | 23.719 | 0.72 | 0.02 |
| 840 | 210.0 | 23.713 | 0.69 | 0.02 |
| 880 | 221.6 | 23.794 | 0.68 | 0.02 |
| 920 | 235.1 | 24.404 | 0.61 | 0.02 |
| 960 | 252.0 | 24.424 | 0.56 | 0.02 |
| 1000 | 270.6 | 24.675 | 0.59 | 0.03 |
| 1040 | 279.7 | 24.847 | 0.51 | 0.04 |
| 1080 | 290.2 | 24.825 | 0.50 | 0.03 |
| 1120 | 308.2 | 24.637 | 0.53 | 0.05 |
| 1160 | 322.3 | 25.293 | 0.49 | 0.05 |
| 1200 | 348.7 | 25.151 | 0.47 | 0.04 |
| 1240 | 352.5 | 25.525 | 0.47 | 0.05 |
| 1280 | 385.8 | 26.406 | 0.43 | 0.06 |
| 1320 | 400.6 | 26.248 | 0.41 | 0.09 |
| 1360 | 404.8 | 26.551 | 0.39 | 0.09 |
| 1400 | 413.1 | 26.334 | 0.40 | 0.10 |
| 1440 | 430.9 | 26.444 | 0.39 | 0.08 |
| 1480 | 433.6 | 26.469 | 0.32 | 0.13 |
| 1520 | 453.1 | 26.681 | 0.37 | 0.08 |
| 1560 | 463.3 | 26.953 | 0.35 | 0.18 |
| 1600 | 488.2 | 27.328 | 0.32 | 0.16 |
| 1640 | 517.6 | 28.165 | 0.27 | 0.30 |
| 1680 | 542.5 | 28.511 | 0.23 | 0.37 |
| 1720 | 542.0 | 28.590 | 0.21 | 0.79 |
| 1760 | 586.9 | 29.835 | 0.07 | 3.27 |
| 1800 | 626.5 | 30.376 | 0.01 | 10.70 |
| 1840 | 655.2 | 32.009 | -0.01 | 16.14 |
| 1880 | 659.4 | 31.879 | 0.00 | 19.67 |
| 1920 | 677.6 | 32.320 | 0.00 | 19.32 |

Another run, with the order's mean over the atoms, and the least move among the elements:

| T (K) | Enthalpy (meV/atom) | V (Å³/atom) | Mean order | Move |
| --- | --- | --- | --- | --- |
| 120 | 0.0 | 21.634 | 0.98 | 0.00 |
| 160 | 10.7 | 21.730 | 0.97 | 0.00 |
| 200 | 21.4 | 21.772 | 0.96 | 0.00 |
| 240 | 32.4 | 21.860 | 0.95 | 0.00 |
| 280 | 45.7 | 22.088 | 0.94 | 0.00 |
| 320 | 52.8 | 22.260 | 0.92 | 0.00 |
| 360 | 61.5 | 22.004 | 0.92 | 0.00 |
| 400 | 74.8 | 22.300 | 0.91 | 0.00 |
| 440 | 82.5 | 22.436 | 0.90 | 0.00 |
| 480 | 95.3 | 22.440 | 0.88 | 0.00 |
| 520 | 114.6 | 22.546 | 0.87 | 0.00 |
| 560 | 120.9 | 22.408 | 0.86 | 0.00 |
| 600 | 130.7 | 22.835 | 0.85 | 0.00 |
| 640 | 147.7 | 22.879 | 0.82 | 0.00 |
| 680 | 150.9 | 23.006 | 0.81 | 0.00 |
| 720 | 174.3 | 23.511 | 0.75 | 0.00 |
| 760 | 198.7 | 23.491 | 0.73 | 0.01 |
| 800 | 201.3 | 23.557 | 0.71 | 0.01 |
| 840 | 207.4 | 23.573 | 0.70 | 0.01 |
| 880 | 232.7 | 23.909 | 0.64 | 0.02 |
| 920 | 248.9 | 24.128 | 0.61 | 0.03 |
| 960 | 252.1 | 24.344 | 0.58 | 0.03 |
| 1000 | 268.5 | 24.517 | 0.58 | 0.04 |
| 1040 | 282.2 | 24.756 | 0.54 | 0.05 |
| 1080 | 295.0 | 24.973 | 0.54 | 0.04 |
| 1120 | 317.1 | 25.185 | 0.49 | 0.05 |
| 1160 | 325.4 | 25.012 | 0.48 | 0.05 |
| 1200 | 362.5 | 26.056 | 0.46 | 0.06 |
| 1240 | 369.0 | 26.467 | 0.42 | 0.05 |
| 1280 | 382.4 | 26.147 | 0.43 | 0.09 |
| 1320 | 409.5 | 26.968 | 0.38 | 0.11 |
| 1360 | 410.7 | 27.102 | 0.36 | 0.08 |
| 1400 | 423.0 | 27.037 | 0.36 | 0.12 |
| 1440 | 437.5 | 27.286 | 0.34 | 0.10 |
| 1480 | 458.6 | 27.197 | 0.33 | 0.15 |
| 1520 | 473.1 | 27.531 | 0.32 | 0.19 |
| 1560 | 481.9 | 27.935 | 0.32 | 0.14 |
| 1600 | 490.8 | 27.943 | 0.30 | 0.20 |
| 1640 | 502.9 | 27.789 | 0.30 | 0.20 |
| 1680 | 531.6 | 28.243 | 0.25 | 0.28 |
| 1720 | 570.1 | 28.896 | 0.19 | 0.52 |
| 1760 | 562.7 | 28.634 | 0.19 | 0.64 |
| 1800 | 612.8 | 30.080 | 0.05 | 6.90 |
| 1840 | 622.7 | 29.994 | -0.01 | 14.35 |
| 1880 | 660.5 | 30.548 | 0.00 | 16.12 |
| 1920 | 679.8 | 32.100 | 0.00 | 21.12 |
| 1960 | 671.8 | 32.710 | -0.01 | 28.62 |

Read in the same way, the runs give:

| Run | Order lost (K) | Flows (K) |
| --- | --- | --- |
| 1 | 1720 | 1800 |
| 2 | 1680 | 1760 |
| 3 | 1720 | 1800 |

Over 3 independent heating runs the order was lost at 1707 ± 20 K. That error is the runs' scatter, and leaves out the potential's own. It is the standard error of the mean, or half the step between rows if that is larger.

### The crystal beside its own melt

A second copy of the box was melted, and cooled to 1240 K. That melt and the crystal were each followed there for 8 ps at zero pressure. The enthalpy is from the crystal at rest. Errors are from five blocks, and are doubled, since blocks so short are correlated.

|  | Enthalpy (meV/atom) | V (Å³/atom) |
| --- | --- | --- |
| Crystal | 385.6 ± 8.6 | 25.607 ± 0.198 |
| Melt | 457.9 ± 13.1 | 28.330 ± 0.571 |

So the heat of melting at that temperature is 457.9 − 385.6 = 72 ± 16 meV per atom, and the volume changes by 28.330/25.607 − 1 = 11%. A melt that is thick at that temperature may not have had time to settle, which those errors leave out.

A surface takes away the barrier to melting, so such a melt was stacked on a slab of the crystal 34.2 Å thick, cut across the c axis where that leaves the least dipole. That gave 756 atoms, 53.3 Å long, with two interfaces of 385 Å². Copies settled for 4 ps at each temperature and then ran for 40 ps at zero pressure. Melting takes up heat and freezing gives it out, so the enthalpy shows which side grows. The table has it in meV per atom, from the mean of each run's first three values.

| Time (ps) | 1010 K | 1130 K | 1260 K | 1390 K | 1510 K | 1640 K |
| --- | --- | --- | --- | --- | --- | --- |
| 1 | 2.5 | 1.7 | 3.4 | -0.1 | -1.4 | -10.0 |
| 3 | -3.5 | 2.4 | 1.9 | -1.8 | 1.1 | -3.9 |
| 5 | 1.0 | -4.1 | -5.3 | 1.9 | 0.4 | 13.9 |
| 7 | -7.9 | -7.3 | 2.0 | 11.1 | 15.4 | 27.1 |
| 9 | -0.4 | -9.1 | 12.7 | 9.2 | 14.0 | 24.4 |
| 11 | 1.3 | -10.9 | 9.7 | 10.1 | 19.9 | 17.8 |
| 13 | -4.6 | -9.6 | 5.8 | 4.6 | 13.5 | 19.7 |
| 15 | -1.5 | -14.5 | -0.4 | 10.9 | 16.2 | 33.9 |
| 17 | -8.4 | -18.0 | 6.5 | 18.2 | 16.1 | 30.8 |
| 19 | -11.4 | -18.2 | 3.3 | 19.7 | 20.9 | 30.1 |
| 21 | -11.6 | -6.7 | 3.3 | 29.9 | 27.2 | 32.1 |
| 23 | -11.0 | -2.9 | 13.1 | 31.9 | 30.0 | 28.4 |
| 25 | -6.2 | -14.6 | 6.3 | 38.7 | 36.0 | 35.9 |
| 27 | -3.6 | -6.0 | 1.0 | 40.2 | 35.0 | 38.5 |
| 29 | -1.0 | -13.8 | -1.2 | 42.1 | 31.3 | 44.4 |
| 31 | -5.8 | -10.9 | 7.1 | 32.9 | 28.6 | 42.4 |
| 33 | -2.5 | -5.5 | 5.5 | 35.1 | 26.7 | 22.9 |
| 35 | -10.9 | -7.5 | 3.1 | 43.6 | 30.6 | 29.0 |
| 37 | -5.8 | -6.4 | 11.2 | 35.7 | 33.3 | 31.4 |
| 39 | -4.9 | -8.8 | 15.6 | 47.4 | 30.1 | 26.9 |

The mean of the last three values, over the heat of melting of 72 meV per atom, is the run's rise, which is about the share of the box that melted between those times. It misses what melted sooner, so it can be small in a hot run whose slab has gone. Its error is from the scatter between successive values, taken 1.6 times since they are correlated. The table also gives the share of each element's atoms in the slab that ended within 1.5 Å of where they began, and the share of the melt's atoms within 0.7 Å of the crystal's lattice, carried on beyond its faces, at the start and at the end. A run melts if its rise is over 6% and over twice its error. If instead no element kept 30% of its places, its slab counts as gone, by melting while it settled, provided that a colder run melted. Otherwise it has only left its places, as sliding would do too. It grows if half the melt ends on the lattice, or if the enthalpy fell by 6% and the share on the lattice rose by 10 points, since a cold melt also gives out heat by relaxing.

| T (K) | Rise (%) | O kept (%) | Na kept (%) | Sb kept (%) | Melt on the lattice (%) | Verdict |
| --- | --- | --- | --- | --- | --- | --- |
| 1010 | -10 ± 6 | 100 | 1 | 100 | 5 to 10 | steady |
| 1130 | -11 ± 7 | 100 | 2 | 100 | 5 to 9 | steady |
| 1260 | 14 ± 8 | 92 | 0 | 94 | 8 to 5 | steady |
| 1390 | 58 ± 7 | 4 | 0 | 1 | 4 to 2 | melts |
| 1510 | 43 ± 6 | 0 | 0 | 1 | 4 to 3 | melts |
| 1640 | 40 ± 11 | 0 | 0 | 0 | 3 to 2 | melts |

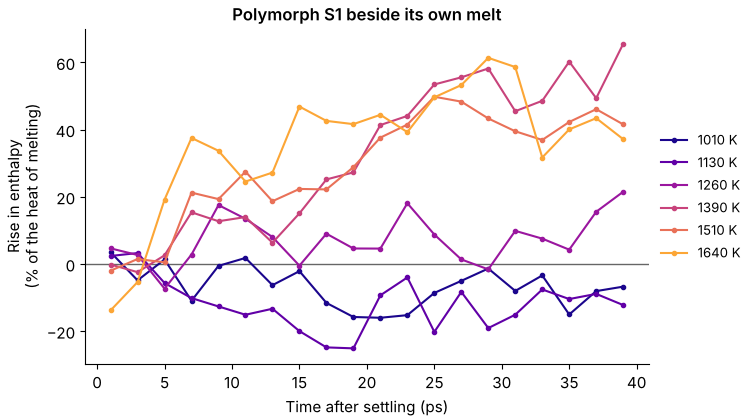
The enthalpy of a box of polymorph S1 and its melt against time, at 6 temperatures, from each run's start and as a share of the heat of melting. A rising line is melting, and a falling one is growth or a relaxing melt. A level line is a slab that neither melts nor grows, or one that has already gone.

Beside its own melt it melted from 1390 K, and at 1260 K did not clearly melt in 40 ps. It was never seen to grow, so the melting point may be well below 1390 K, and below runs in which the slab stood. A complex crystal grows far more slowly than it melts, and a slab this thin can melt a little below the bulk. This is melting to a liquid of the same composition, and a real sample may first split into other compounds, which takes longer than any of these runs.

### Runs at fixed temperatures

Independent runs began from the crystal at rest. Each settled for 10 ps and was measured for 20 ps at zero pressure, and then ran for 20 ps in its mean cell with a weak thermostat, so that the vibrations are undisturbed. The temperatures were chosen from the runs above. The enthalpy is measured from the crystal at rest, and errors are from five blocks.

| T set (K) | T found (K) | Enthalpy (meV/atom) | V (Å³/atom) | a (Å) | b (Å) | c (Å) | α (°) | β (°) | γ (°) |
| --- | --- | --- | --- | --- | --- | --- | --- | --- | --- |
| 300 | 294 | 77.9 ± 0.5 | 22.043 ± 0.040 | 5.977 ± 0.010 | 6.385 ± 0.007 | 16.173 ± 0.026 | 90.05 ± 0.14 | 89.83 ± 0.10 | 90.23 ± 0.08 |
| 500 | 493 | 133.7 ± 1.3 | 22.622 ± 0.072 | 6.079 ± 0.012 | 6.403 ± 0.006 | 16.275 ± 0.031 | 90.19 ± 0.10 | 89.54 ± 0.13 | 90.07 ± 0.13 |
| 725 | 717 | 201.6 ± 1.0 | 23.284 ± 0.062 | 6.151 ± 0.017 | 6.438 ± 0.007 | 16.469 ± 0.003 | 90.26 ± 0.13 | 89.83 ± 0.37 | 89.68 ± 0.07 |
| 950 | 956 | 290.6 ± 2.0 | 24.535 ± 0.032 | 6.363 ± 0.012 | 6.501 ± 0.019 | 16.618 ± 0.027 | 89.48 ± 0.22 | 90.79 ± 0.45 | 89.74 ± 0.20 |
| 1150 | 1146 | 366.8 ± 4.2 | 25.845 ± 0.123 | 6.523 ± 0.030 | 6.667 ± 0.021 | 16.647 ± 0.060 | 90.36 ± 0.34 | 90.65 ± 0.29 | 89.97 ± 0.21 |

A run that is still changing shows a drift. These are successive tenths of each measured stretch, as the enthalpy in meV per atom and V in Å³ per atom.

| Tenth | 300 K | 500 K | 725 K | 950 K | 1150 K |
| --- | --- | --- | --- | --- | --- |
| 1 | 77.8, 21.903 | 133.9, 22.676 | 204.8, 23.300 | 287.1, 24.634 | 369.1, 25.906 |
| 2 | 81.0, 21.953 | 134.2, 22.805 | 200.0, 23.358 | 293.1, 24.482 | 371.2, 26.154 |
| 3 | 77.7, 21.960 | 133.4, 22.611 | 197.9, 23.102 | 288.5, 24.571 | 365.4, 26.412 |
| 4 | 79.8, 21.989 | 134.3, 22.652 | 198.5, 23.042 | 292.2, 24.618 | 361.3, 25.407 |
| 5 | 77.8, 22.099 | 129.6, 22.250 | 195.8, 23.141 | 291.5, 24.498 | 356.9, 25.464 |
| 6 | 76.0, 22.178 | 128.9, 22.437 | 204.6, 23.308 | 304.6, 24.372 | 357.0, 25.317 |
| 7 | 80.4, 22.055 | 131.0, 22.679 | 197.8, 23.332 | 291.8, 24.726 | 357.0, 25.866 |
| 8 | 75.7, 22.074 | 137.7, 22.776 | 209.0, 23.452 | 282.3, 24.476 | 367.3, 26.301 |
| 9 | 75.9, 22.157 | 138.0, 22.660 | 204.5, 23.411 | 287.6, 24.536 | 371.3, 25.762 |
| 10 | 77.4, 22.064 | 136.2, 22.676 | 202.9, 23.398 | 287.6, 24.441 | 391.3, 25.858 |

Straight lines were put through the runs at 300 and 500 K. They take the two coldest runs, and further ones for as long as the framework stands, no element diffuses and the relaxed frame stays within 3 meV per atom of the coldest's (below). A line's slope is Σ (T − T̄) y / Σ (T − T̄)², where T is the temperature found and Σ (T − T̄)² = 19800 K². With y = ln V, the volume's expansion is 2.579/19800 = 130 ± 19 × 10⁻⁶/K. The same for a, b and c gives 85 ± 13, 14 ± 7 and 32 ± 13 × 10⁻⁶/K. With y the enthalpy in meV, the heat capacity is 5550/19800 = 0.2803 meV/K per atom, or 3.25 ± 0.08 k. The errors are from the blocks' errors, or from the points' scatter about the line where that is larger. These are means over that range with classical nuclei, and a classical harmonic crystal has exactly 3 k.

### Whether it survives

The last frame of each run was relaxed at 0 K, cell and all. A crystal that only vibrated returns to its starting energy, one that gathered defects ends above it, and an end below it is a lower structure or distortion that this box can hold. The framework counts as standing if the order's mean over the atoms is over 0.2 and some element's is over 0.3.

| T (K) | O order | Na order | Sb order | Mean order | Relaxed energy (meV/atom) | Relaxed V (Å³/atom) | Atoms off their sites |
| --- | --- | --- | --- | --- | --- | --- | --- |
| 300 | 0.98 | 0.91 | 0.98 | 0.93 | 0.0 | 21.410 | 0 |
| 500 | 0.96 | 0.84 | 0.97 | 0.87 | 0.0 | 21.412 | 0 |
| 725 | 0.93 | 0.70 | 0.95 | 0.77 | 1.4 | 21.475 | 18 Na |
| 950 | 0.87 | 0.43 | 0.89 | 0.56 | 14.3 | 21.809 | 42 Na |
| 1150 | 0.79 | 0.29 | 0.83 | 0.44 | 13.3 | 21.737 | 51 Na |

The framework stood for 50 ps at 300, 500, 725, 950 and 1150 K. Relaxed at 0 K, the last frame from 300 and 500 K returned to the starting structure. That from 950 K ended 14.3 meV per atom above the starting structure, with 42 atoms more than 0.7 Å from any starting site of their element, and 725 and 1150 K gave a higher state too. Na diffused through the standing framework at 725, 950 and 1150 K, with D = 5.2 × 10⁻⁵ cm²/s at 1150 K.

### Thermal motion

The atoms' paths were followed over the last 40 ps of each run.

The mean squared displacement of O, in Å²:

| Time (ps) | 300 K | 500 K | 725 K | 950 K | 1150 K |
| --- | --- | --- | --- | --- | --- |
| 0.05 | 0.056 | 0.097 | 0.145 | 0.197 | 0.248 |
| 0.10 | 0.051 | 0.096 | 0.155 | 0.244 | 0.339 |
| 0.15 | 0.080 | 0.140 | 0.215 | 0.319 | 0.439 |
| 0.25 | 0.080 | 0.145 | 0.235 | 0.380 | 0.562 |
| 0.45 | 0.071 | 0.133 | 0.224 | 0.404 | 0.655 |
| 0.75 | 0.061 | 0.118 | 0.200 | 0.374 | 0.641 |
| 1.35 | 0.063 | 0.123 | 0.214 | 0.395 | 0.643 |
| 2.30 | 0.064 | 0.122 | 0.218 | 0.395 | 0.655 |
| 4.00 | 0.062 | 0.124 | 0.219 | 0.402 | 0.680 |
| 6.00 | 0.066 | 0.132 | 0.221 | 0.390 | 0.655 |
| 8.00 | 0.063 | 0.119 | 0.225 | 0.404 | 0.677 |
| 10.00 | 0.063 | 0.131 | 0.221 | 0.417 | 0.722 |
| 12.00 | 0.063 | 0.129 | 0.224 | 0.380 | 0.665 |
| 14.00 | 0.066 | 0.124 | 0.240 | 0.368 | 0.660 |
| 16.00 | 0.064 | 0.120 | 0.228 | 0.416 | 0.720 |

The mean squared displacement of Na, in Å²:

| Time (ps) | 300 K | 500 K | 725 K | 950 K | 1150 K |
| --- | --- | --- | --- | --- | --- |
| 0.05 | 0.065 | 0.110 | 0.158 | 0.215 | 0.266 |
| 0.10 | 0.146 | 0.257 | 0.380 | 0.539 | 0.691 |
| 0.15 | 0.172 | 0.318 | 0.489 | 0.743 | 1.001 |
| 0.25 | 0.180 | 0.357 | 0.598 | 1.046 | 1.533 |
| 0.45 | 0.155 | 0.330 | 0.626 | 1.416 | 2.366 |
| 0.75 | 0.144 | 0.302 | 0.639 | 1.835 | 3.420 |
| 1.35 | 0.151 | 0.306 | 0.747 | 2.725 | 5.487 |
| 2.30 | 0.148 | 0.308 | 0.899 | 4.040 | 8.657 |
| 4.00 | 0.146 | 0.304 | 1.199 | 6.308 | 14.035 |
| 6.00 | 0.150 | 0.314 | 1.583 | 8.798 | 20.185 |
| 8.00 | 0.149 | 0.311 | 2.018 | 11.202 | 26.319 |
| 10.00 | 0.147 | 0.324 | 2.528 | 13.736 | 32.634 |
| 12.00 | 0.149 | 0.309 | 2.990 | 16.097 | 38.665 |
| 14.00 | 0.141 | 0.320 | 3.574 | 18.369 | 45.141 |
| 16.00 | 0.148 | 0.308 | 4.152 | 20.590 | 52.011 |

The mean squared displacement of Sb, in Å²:

| Time (ps) | 300 K | 500 K | 725 K | 950 K | 1150 K |
| --- | --- | --- | --- | --- | --- |
| 0.05 | 0.014 | 0.025 | 0.036 | 0.049 | 0.061 |
| 0.10 | 0.048 | 0.085 | 0.123 | 0.163 | 0.204 |
| 0.15 | 0.084 | 0.150 | 0.220 | 0.298 | 0.378 |
| 0.25 | 0.112 | 0.209 | 0.324 | 0.480 | 0.654 |
| 0.45 | 0.056 | 0.113 | 0.206 | 0.412 | 0.695 |
| 0.75 | 0.068 | 0.135 | 0.220 | 0.389 | 0.615 |
| 1.35 | 0.068 | 0.132 | 0.226 | 0.409 | 0.635 |
| 2.30 | 0.072 | 0.132 | 0.222 | 0.403 | 0.624 |
| 4.00 | 0.065 | 0.133 | 0.227 | 0.405 | 0.635 |
| 6.00 | 0.071 | 0.134 | 0.232 | 0.408 | 0.624 |
| 8.00 | 0.071 | 0.134 | 0.232 | 0.398 | 0.616 |
| 10.00 | 0.067 | 0.149 | 0.222 | 0.407 | 0.664 |
| 12.00 | 0.066 | 0.135 | 0.231 | 0.383 | 0.627 |
| 14.00 | 0.071 | 0.139 | 0.238 | 0.394 | 0.660 |
| 16.00 | 0.064 | 0.130 | 0.235 | 0.419 | 0.635 |

U is the variance of an atom's position along one direction, for the atoms that kept to one site, with their mean position over each picosecond within 1 Å of it, and B = 8π²U is the thermal factor that diffraction would measure. Their errors are from the scatter among copies of one site, and from how far the run was off its temperature, and are doubled, since the copies don't move independently. The counts and the furthest move compare an atom's mean position in the last picosecond with that in the first, so they leave out vibration and fast turning. D is a sixth of the slope of the mean squared displacement, between a tenth and four tenths of the run. It is resolved if it's over three times its error, from resampling the atoms, and ten atoms went beyond 2 Å, or if it's over twice its error and five went beyond 6 Å. The element then diffuses if two went beyond 6 Å, and otherwise D is an upper limit. Short of that, it changes place if any atom went beyond 2 Å, and strays if over a quarter of its atoms didn't keep to one site. Otherwise it vibrates, off its site if half its atoms ended over 0.5 Å from any.

| T (K) | Element | Atoms | Kept one site | Median from a site (Å) | U (Å²) | B (Å²) | Over 2 Å | Over 6 Å | Furthest (Å) | D (cm²/s) | Verdict |
| --- | --- | --- | --- | --- | --- | --- | --- | --- | --- | --- | --- |
| 300 | O | 36 | 36 | 0.03 | 0.0108 ± 0.0004 | 0.85 ± 0.03 | 0 | 0 | 0.1 | not resolved | vibrates |
| 300 | Na | 180 | 180 | 0.04 | 0.0246 ± 0.0009 | 1.94 ± 0.07 | 0 | 0 | 0.2 | not resolved | vibrates |
| 300 | Sb | 36 | 36 | 0.03 | 0.0114 ± 0.0005 | 0.90 ± 0.04 | 0 | 0 | 0.1 | not resolved | vibrates |
| 500 | O | 36 | 36 | 0.04 | 0.0203 ± 0.0006 | 1.61 ± 0.05 | 0 | 0 | 0.1 | not resolved | vibrates |
| 500 | Na | 180 | 180 | 0.08 | 0.0510 ± 0.0015 | 4.03 ± 0.12 | 0 | 0 | 0.4 | not resolved | vibrates |
| 500 | Sb | 36 | 36 | 0.05 | 0.0220 ± 0.0007 | 1.73 ± 0.06 | 0 | 0 | 0.1 | not resolved | vibrates |
| 725 | O | 36 | 36 | 0.07 | 0.0364 ± 0.0009 | 2.87 ± 0.07 | 0 | 0 | 0.3 | not resolved | vibrates |
| 725 | Na | 180 | 76 | 0.16 | 0.0690 ± 0.0018 | 5.45 ± 0.14 | 72 | 7 | 8.0 | 4.11e-6 ± 4.68e-7 | diffuses |
| 725 | Sb | 36 | 36 | 0.13 | 0.0388 ± 0.0012 | 3.07 ± 0.10 | 0 | 0 | 0.4 | not resolved | vibrates |
| 950 | O | 36 | 36 | 0.21 | 0.0658 ± 0.0016 | 5.19 ± 0.13 | 0 | 0 | 0.4 | not resolved | vibrates |
| 950 | Na | 180 | 3 | 0.61 | none | none | 170 | 83 | 12.9 | 1.99e-5 ± 1.55e-6 | diffuses |
| 950 | Sb | 36 | 36 | 0.28 | 0.0679 ± 0.0015 | 5.36 ± 0.12 | 0 | 0 | 0.5 | not resolved | vibrates |
| 1150 | O | 36 | 35 | 0.25 | 0.1082 ± 0.0027 | 8.54 ± 0.21 | 0 | 0 | 0.8 | not resolved | vibrates |
| 1150 | Na | 180 | 0 | 0.77 | none | none | 177 | 142 | 21.1 | 5.24e-5 ± 2.71e-6 | diffuses |
| 1150 | Sb | 36 | 36 | 0.30 | 0.1065 ± 0.0023 | 8.41 ± 0.18 | 0 | 0 | 0.6 | not resolved | vibrates |

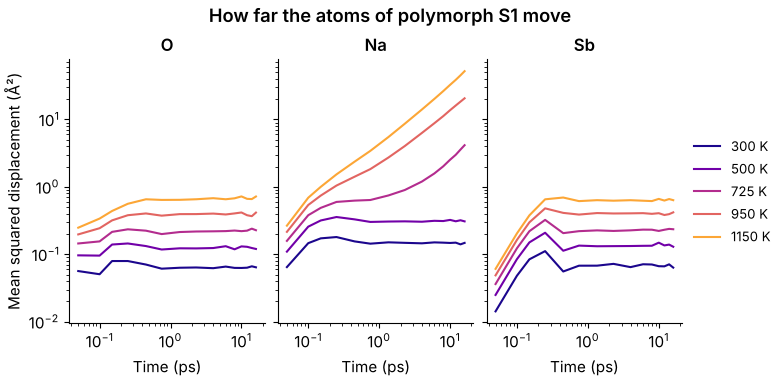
Each element's mean squared displacement against time in polymorph S1, with no defects put in. A level line is bounded motion, such as vibration or a group's turning, and one that keeps rising is hopping, diffusion or the sliding of layers or chains.

### Radial distributions

g(r) is the density of one element's atoms at a distance r from another's, over their mean density. It was gathered in the mean cell in steps of 0.05 Å, and is printed in steps of 0.1 Å from the first that isn't empty.

At 300 K:

| r (Å) | O–O | O–Na | O–Sb | Na–Na | Na–Sb | Sb–Sb |
| --- | --- | --- | --- | --- | --- | --- |
| 2.05 | 0 | 0.21 | 0 | 0 | 0 | 0 |
| 2.15 | 0 | 3.10 | 0 | 0 | 0 | 0 |
| 2.25 | 0 | 8.91 | 0 | 0 | 0 | 0 |
| 2.35 | 0 | 9.41 | 0 | 0 | 0 | 0 |
| 2.45 | 0 | 5.52 | 0 | 0.01 | 0 | 0 |
| 2.55 | 0 | 2.39 | 0 | 0.06 | 0 | 0 |
| 2.65 | 0 | 0.94 | 0 | 0.35 | 0 | 0 |
| 2.75 | 0 | 0.37 | 0 | 1.15 | 0 | 0 |
| 2.85 | 0 | 0.14 | 0 | 2.21 | 0.04 | 0 |
| 2.95 | 0 | 0.04 | 0 | 2.77 | 0.39 | 0 |
| 3.05 | 0 | 0.02 | 0 | 2.54 | 1.72 | 0 |
| 3.15 | 0 | 0.02 | 0 | 1.92 | 4.05 | 0 |
| 3.25 | 0 | 0.03 | 0 | 1.63 | 5.83 | 0 |
| 3.35 | 0.05 | 0.04 | 0 | 1.50 | 5.57 | 0 |
| 3.45 | 0.22 | 0.10 | 0 | 1.46 | 4.17 | 0 |
| 3.55 | 1.28 | 0.14 | 0 | 1.24 | 2.63 | 0 |
| 3.65 | 4.10 | 0.25 | 0 | 0.95 | 1.55 | 0 |
| 3.75 | 5.98 | 0.30 | 0 | 0.74 | 0.91 | 0 |
| 3.85 | 4.07 | 0.35 | 0 | 0.63 | 0.57 | 0 |
| 3.95 | 1.42 | 0.39 | 0.01 | 0.66 | 0.32 | 0 |
| 4.05 | 0.28 | 0.37 | 0.08 | 0.73 | 0.17 | 0 |
| 4.15 | 0.04 | 0.31 | 0.55 | 0.75 | 0.07 | 0 |
| 4.25 | 0 | 0.34 | 1.91 | 0.83 | 0.04 | 0 |
| 4.35 | 0 | 0.28 | 4.35 | 0.95 | 0.03 | 0 |
| 4.45 | 0 | 0.34 | 6.00 | 1.18 | 0.01 | 0 |
| 4.55 | 0 | 0.50 | 6.30 | 1.24 | 0.01 | 0 |
| 4.65 | 0 | 0.77 | 6.64 | 1.10 | 0.01 | 0 |
| 4.75 | 0 | 1.05 | 6.57 | 0.88 | 0.04 | 0.02 |
| 4.85 | 0 | 1.33 | 4.60 | 0.64 | 0.08 | 0.12 |
| 4.95 | 0 | 1.58 | 2.38 | 0.49 | 0.21 | 0.41 |
| 5.05 | 0 | 1.83 | 0.76 | 0.45 | 0.47 | 1.10 |
| 5.15 | 0 | 2.05 | 0.13 | 0.50 | 0.92 | 2.03 |
| 5.25 | 0 | 2.15 | 0.03 | 0.60 | 1.47 | 2.53 |
| 5.35 | 0 | 2.16 | 0 | 0.75 | 2.12 | 2.14 |
| 5.45 | 0 | 1.81 | 0 | 0.92 | 2.36 | 2.34 |
| 5.55 | 0.04 | 1.38 | 0 | 1.07 | 2.24 | 3.22 |
| 5.65 | 0.17 | 0.88 | 0 | 1.13 | 1.89 | 4.16 |
| 5.75 | 0.68 | 0.59 | 0 | 1.20 | 1.46 | 4.20 |
| 5.85 | 1.32 | 0.41 | 0 | 1.25 | 1.18 | 3.30 |
| 5.95 | 1.63 | 0.37 | 0 | 1.33 | 1.22 | 2.44 |

At 500 K:

| r (Å) | O–O | O–Na | O–Sb | Na–Na | Na–Sb | Sb–Sb |
| --- | --- | --- | --- | --- | --- | --- |
| 1.95 | 0 | 0.03 | 0 | 0 | 0 | 0 |
| 2.05 | 0 | 0.82 | 0 | 0 | 0 | 0 |
| 2.15 | 0 | 4.28 | 0 | 0 | 0 | 0 |
| 2.25 | 0 | 7.56 | 0 | 0 | 0 | 0 |
| 2.35 | 0 | 7.72 | 0 | 0.01 | 0 | 0 |
| 2.45 | 0 | 5.21 | 0 | 0.05 | 0 | 0 |
| 2.55 | 0 | 2.89 | 0 | 0.19 | 0 | 0 |
| 2.65 | 0 | 1.45 | 0 | 0.58 | 0 | 0 |
| 2.75 | 0 | 0.72 | 0 | 1.19 | 0.05 | 0 |
| 2.85 | 0 | 0.35 | 0 | 1.81 | 0.24 | 0 |
| 2.95 | 0 | 0.21 | 0 | 2.24 | 1.00 | 0 |
| 3.05 | 0 | 0.15 | 0 | 2.35 | 2.43 | 0 |
| 3.15 | 0 | 0.08 | 0 | 2.09 | 3.79 | 0 |
| 3.25 | 0 | 0.07 | 0 | 1.82 | 4.52 | 0 |
| 3.35 | 0.05 | 0.06 | 0 | 1.51 | 4.39 | 0 |
| 3.45 | 0.50 | 0.10 | 0 | 1.37 | 3.74 | 0 |
| 3.55 | 1.35 | 0.12 | 0 | 1.17 | 2.81 | 0 |
| 3.65 | 3.05 | 0.17 | 0 | 0.99 | 1.86 | 0 |
| 3.75 | 3.83 | 0.22 | 0 | 0.87 | 1.22 | 0 |
| 3.85 | 4.04 | 0.27 | 0 | 0.77 | 0.81 | 0 |
| 3.95 | 2.90 | 0.30 | 0.05 | 0.76 | 0.53 | 0 |
| 4.05 | 1.21 | 0.34 | 0.23 | 0.78 | 0.35 | 0 |
| 4.15 | 0.37 | 0.29 | 0.69 | 0.83 | 0.23 | 0 |
| 4.25 | 0.11 | 0.31 | 1.88 | 0.91 | 0.16 | 0 |
| 4.35 | 0.02 | 0.30 | 3.35 | 0.97 | 0.10 | 0 |
| 4.45 | 0.01 | 0.40 | 5.08 | 1.06 | 0.07 | 0 |
| 4.55 | 0 | 0.56 | 6.14 | 1.02 | 0.07 | 0 |
| 4.65 | 0 | 0.77 | 6.82 | 0.99 | 0.05 | 0.01 |
| 4.75 | 0 | 1.03 | 6.19 | 0.84 | 0.09 | 0.07 |
| 4.85 | 0 | 1.31 | 4.76 | 0.75 | 0.17 | 0.18 |
| 4.95 | 0 | 1.56 | 2.91 | 0.64 | 0.29 | 0.43 |
| 5.05 | 0 | 1.72 | 1.59 | 0.60 | 0.52 | 0.89 |
| 5.15 | 0 | 1.93 | 0.74 | 0.61 | 0.90 | 1.53 |
| 5.25 | 0 | 2.03 | 0.26 | 0.65 | 1.32 | 1.95 |
| 5.35 | 0 | 1.94 | 0.07 | 0.76 | 1.68 | 2.34 |
| 5.45 | 0.01 | 1.72 | 0.02 | 0.82 | 1.96 | 2.87 |
| 5.55 | 0.05 | 1.45 | 0 | 0.95 | 2.02 | 3.14 |
| 5.65 | 0.11 | 1.05 | 0 | 1.01 | 1.88 | 3.22 |
| 5.75 | 0.44 | 0.80 | 0 | 1.08 | 1.67 | 3.55 |
| 5.85 | 0.77 | 0.55 | 0 | 1.17 | 1.45 | 3.13 |
| 5.95 | 1.21 | 0.46 | 0 | 1.25 | 1.30 | 2.67 |

At 725 K:

| r (Å) | O–O | O–Na | O–Sb | Na–Na | Na–Sb | Sb–Sb |
| --- | --- | --- | --- | --- | --- | --- |
| 1.95 | 0 | 0.12 | 0 | 0 | 0 | 0 |
| 2.05 | 0 | 1.30 | 0 | 0 | 0 | 0 |
| 2.15 | 0 | 4.43 | 0 | 0 | 0 | 0 |
| 2.25 | 0 | 7.13 | 0 | 0 | 0 | 0 |
| 2.35 | 0 | 6.49 | 0 | 0.03 | 0 | 0 |
| 2.45 | 0 | 4.76 | 0 | 0.11 | 0 | 0 |
| 2.55 | 0 | 3.21 | 0 | 0.30 | 0 | 0 |
| 2.65 | 0 | 1.86 | 0 | 0.62 | 0.02 | 0 |
| 2.75 | 0 | 0.97 | 0 | 1.16 | 0.15 | 0 |
| 2.85 | 0 | 0.62 | 0 | 1.61 | 0.64 | 0 |
| 2.95 | 0 | 0.43 | 0 | 1.97 | 1.47 | 0 |
| 3.05 | 0 | 0.23 | 0 | 2.14 | 2.62 | 0 |
| 3.15 | 0.03 | 0.20 | 0 | 2.06 | 3.59 | 0 |
| 3.25 | 0.10 | 0.13 | 0 | 1.84 | 3.86 | 0 |
| 3.35 | 0.42 | 0.13 | 0 | 1.60 | 3.72 | 0 |
| 3.45 | 0.93 | 0.12 | 0 | 1.37 | 3.16 | 0 |
| 3.55 | 1.55 | 0.16 | 0 | 1.20 | 2.57 | 0 |
| 3.65 | 2.40 | 0.17 | 0.01 | 1.06 | 1.82 | 0 |
| 3.75 | 2.92 | 0.22 | 0 | 0.97 | 1.34 | 0 |
| 3.85 | 3.00 | 0.22 | 0.02 | 0.83 | 1.03 | 0 |
| 3.95 | 2.48 | 0.27 | 0.11 | 0.84 | 0.73 | 0 |
| 4.05 | 1.85 | 0.28 | 0.27 | 0.83 | 0.52 | 0 |
| 4.15 | 1.11 | 0.29 | 0.79 | 0.88 | 0.41 | 0 |
| 4.25 | 0.54 | 0.32 | 1.57 | 0.89 | 0.29 | 0 |
| 4.35 | 0.28 | 0.33 | 2.96 | 0.96 | 0.25 | 0 |
| 4.45 | 0.08 | 0.44 | 4.21 | 0.99 | 0.20 | 0 |
| 4.55 | 0.01 | 0.57 | 5.71 | 0.95 | 0.20 | 0 |
| 4.65 | 0.01 | 0.77 | 6.08 | 0.93 | 0.19 | 0.01 |
| 4.75 | 0.01 | 0.98 | 5.84 | 0.86 | 0.19 | 0.06 |
| 4.85 | 0 | 1.20 | 5.01 | 0.76 | 0.28 | 0.12 |
| 4.95 | 0 | 1.51 | 3.72 | 0.72 | 0.40 | 0.33 |
| 5.05 | 0 | 1.65 | 2.33 | 0.69 | 0.61 | 0.64 |
| 5.15 | 0 | 1.79 | 1.37 | 0.70 | 0.80 | 1.21 |
| 5.25 | 0.01 | 1.81 | 0.68 | 0.74 | 1.07 | 1.72 |
| 5.35 | 0.03 | 1.77 | 0.31 | 0.77 | 1.39 | 2.28 |
| 5.45 | 0.02 | 1.66 | 0.14 | 0.85 | 1.60 | 2.79 |
| 5.55 | 0.04 | 1.41 | 0.04 | 0.90 | 1.73 | 3.28 |
| 5.65 | 0.18 | 1.17 | 0.01 | 0.96 | 1.77 | 3.18 |
| 5.75 | 0.34 | 0.96 | 0 | 1.01 | 1.66 | 3.19 |
| 5.85 | 0.69 | 0.77 | 0 | 1.07 | 1.63 | 3.00 |
| 5.95 | 0.90 | 0.65 | 0 | 1.14 | 1.46 | 2.71 |

At 950 K:

| r (Å) | O–O | O–Na | O–Sb | Na–Na | Na–Sb | Sb–Sb |
| --- | --- | --- | --- | --- | --- | --- |
| 1.85 | 0 | 0.03 | 0 | 0 | 0 | 0 |
| 1.95 | 0 | 0.43 | 0 | 0 | 0 | 0 |
| 2.05 | 0 | 2.18 | 0 | 0 | 0 | 0 |
| 2.15 | 0 | 4.71 | 0 | 0 | 0 | 0 |
| 2.25 | 0 | 6.22 | 0 | 0.02 | 0 | 0 |
| 2.35 | 0 | 5.81 | 0 | 0.07 | 0 | 0 |
| 2.45 | 0 | 4.35 | 0 | 0.19 | 0 | 0 |
| 2.55 | 0 | 2.92 | 0 | 0.45 | 0.01 | 0 |
| 2.65 | 0 | 2.03 | 0 | 0.76 | 0.08 | 0 |
| 2.75 | 0 | 1.22 | 0 | 1.13 | 0.40 | 0 |
| 2.85 | 0 | 0.92 | 0 | 1.43 | 1.06 | 0 |
| 2.95 | 0 | 0.55 | 0 | 1.69 | 1.92 | 0 |
| 3.05 | 0 | 0.46 | 0 | 1.77 | 2.68 | 0 |
| 3.15 | 0.05 | 0.31 | 0 | 1.80 | 3.27 | 0 |
| 3.25 | 0.06 | 0.25 | 0 | 1.76 | 3.22 | 0 |
| 3.35 | 0.34 | 0.20 | 0 | 1.59 | 3.15 | 0 |
| 3.45 | 0.91 | 0.18 | 0 | 1.47 | 2.58 | 0 |
| 3.55 | 1.42 | 0.18 | 0 | 1.32 | 2.23 | 0 |
| 3.65 | 1.86 | 0.17 | 0 | 1.17 | 1.72 | 0 |
| 3.75 | 2.14 | 0.21 | 0.02 | 1.09 | 1.43 | 0 |
| 3.85 | 2.10 | 0.20 | 0.04 | 0.95 | 1.12 | 0 |
| 3.95 | 2.38 | 0.27 | 0.17 | 0.90 | 0.93 | 0 |
| 4.05 | 1.99 | 0.27 | 0.38 | 0.88 | 0.69 | 0 |
| 4.15 | 1.44 | 0.32 | 0.96 | 0.87 | 0.56 | 0 |
| 4.25 | 1.19 | 0.36 | 1.58 | 0.88 | 0.51 | 0 |
| 4.35 | 0.75 | 0.44 | 2.56 | 0.91 | 0.45 | 0 |
| 4.45 | 0.55 | 0.54 | 3.43 | 0.92 | 0.41 | 0.01 |
| 4.55 | 0.29 | 0.64 | 4.33 | 0.90 | 0.40 | 0 |
| 4.65 | 0.11 | 0.78 | 5.31 | 0.91 | 0.38 | 0.02 |
| 4.75 | 0.11 | 0.92 | 5.43 | 0.86 | 0.42 | 0.05 |
| 4.85 | 0.06 | 1.06 | 4.89 | 0.81 | 0.47 | 0.14 |
| 4.95 | 0.02 | 1.25 | 4.10 | 0.79 | 0.51 | 0.32 |
| 5.05 | 0.01 | 1.41 | 3.13 | 0.79 | 0.65 | 0.46 |
| 5.15 | 0.02 | 1.53 | 2.29 | 0.80 | 0.74 | 0.79 |
| 5.25 | 0.01 | 1.51 | 1.43 | 0.78 | 0.89 | 1.23 |
| 5.35 | 0.05 | 1.51 | 1.00 | 0.82 | 0.99 | 1.63 |
| 5.45 | 0.05 | 1.46 | 0.49 | 0.86 | 1.24 | 2.53 |
| 5.55 | 0.10 | 1.38 | 0.32 | 0.92 | 1.39 | 2.56 |
| 5.65 | 0.17 | 1.27 | 0.15 | 0.94 | 1.52 | 3.14 |
| 5.75 | 0.30 | 1.09 | 0.07 | 0.98 | 1.55 | 3.22 |
| 5.85 | 0.37 | 0.99 | 0.05 | 1.01 | 1.58 | 3.20 |
| 5.95 | 0.59 | 0.90 | 0.02 | 1.06 | 1.48 | 2.87 |

At 1150 K:

| r (Å) | O–O | O–Na | O–Sb | Na–Na | Na–Sb | Sb–Sb |
| --- | --- | --- | --- | --- | --- | --- |
| 1.85 | 0 | 0.07 | 0 | 0 | 0 | 0 |
| 1.95 | 0 | 0.71 | 0 | 0 | 0 | 0 |
| 2.05 | 0 | 2.85 | 0 | 0 | 0 | 0 |
| 2.15 | 0 | 5.00 | 0 | 0.02 | 0 | 0 |
| 2.25 | 0 | 6.00 | 0 | 0.03 | 0 | 0 |
| 2.35 | 0 | 5.17 | 0 | 0.12 | 0 | 0 |
| 2.45 | 0 | 3.83 | 0 | 0.21 | 0.01 | 0 |
| 2.55 | 0 | 2.85 | 0 | 0.48 | 0.06 | 0 |
| 2.65 | 0 | 1.96 | 0 | 0.70 | 0.17 | 0 |
| 2.75 | 0 | 1.32 | 0 | 1.05 | 0.63 | 0 |
| 2.85 | 0 | 0.88 | 0 | 1.29 | 1.32 | 0 |
| 2.95 | 0.02 | 0.64 | 0 | 1.53 | 1.96 | 0 |
| 3.05 | 0.02 | 0.51 | 0 | 1.64 | 2.76 | 0 |
| 3.15 | 0.03 | 0.40 | 0 | 1.72 | 2.96 | 0 |
| 3.25 | 0.15 | 0.34 | 0 | 1.66 | 2.79 | 0 |
| 3.35 | 0.31 | 0.29 | 0 | 1.63 | 2.74 | 0 |
| 3.45 | 0.78 | 0.26 | 0 | 1.47 | 2.34 | 0 |
| 3.55 | 1.14 | 0.23 | 0 | 1.38 | 2.04 | 0 |
| 3.65 | 1.57 | 0.24 | 0.02 | 1.20 | 1.61 | 0 |
| 3.75 | 1.84 | 0.24 | 0.07 | 1.09 | 1.45 | 0 |
| 3.85 | 1.82 | 0.28 | 0.16 | 1.09 | 1.16 | 0 |
| 3.95 | 1.96 | 0.32 | 0.28 | 1.00 | 1.02 | 0 |
| 4.05 | 1.88 | 0.33 | 0.57 | 0.93 | 0.81 | 0 |
| 4.15 | 1.51 | 0.34 | 1.03 | 0.90 | 0.78 | 0 |
| 4.25 | 1.34 | 0.45 | 1.55 | 0.91 | 0.67 | 0 |
| 4.35 | 1.00 | 0.51 | 2.39 | 0.92 | 0.59 | 0 |
| 4.45 | 0.89 | 0.59 | 2.99 | 0.90 | 0.55 | 0.01 |
| 4.55 | 0.53 | 0.68 | 3.73 | 0.86 | 0.53 | 0.02 |
| 4.65 | 0.35 | 0.76 | 4.28 | 0.84 | 0.53 | 0.04 |
| 4.75 | 0.28 | 0.89 | 4.34 | 0.80 | 0.50 | 0.10 |
| 4.85 | 0.19 | 1.02 | 4.50 | 0.83 | 0.56 | 0.14 |
| 4.95 | 0.09 | 1.11 | 3.97 | 0.79 | 0.58 | 0.31 |
| 5.05 | 0.08 | 1.22 | 3.55 | 0.82 | 0.67 | 0.44 |
| 5.15 | 0.11 | 1.30 | 2.78 | 0.85 | 0.73 | 0.83 |
| 5.25 | 0.13 | 1.32 | 2.22 | 0.87 | 0.83 | 1.03 |
| 5.35 | 0.03 | 1.30 | 1.52 | 0.87 | 0.96 | 1.59 |
| 5.45 | 0.11 | 1.33 | 1.04 | 0.90 | 1.04 | 1.94 |
| 5.55 | 0.12 | 1.28 | 0.67 | 0.91 | 1.15 | 2.31 |
| 5.65 | 0.11 | 1.26 | 0.54 | 0.94 | 1.26 | 2.45 |
| 5.75 | 0.23 | 1.14 | 0.41 | 0.98 | 1.34 | 2.74 |
| 5.85 | 0.31 | 1.09 | 0.20 | 1.04 | 1.38 | 2.78 |
| 5.95 | 0.43 | 1.01 | 0.13 | 1.04 | 1.43 | 2.77 |

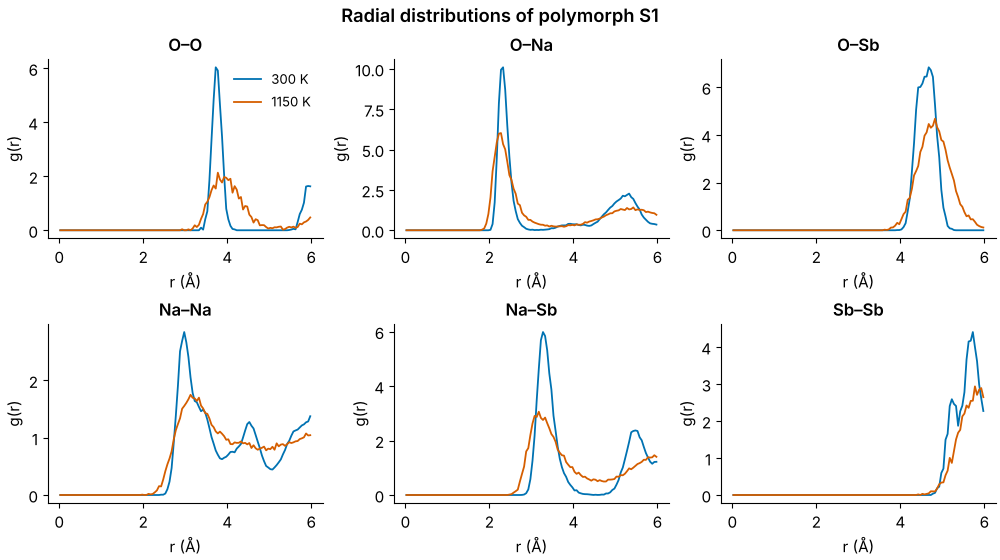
The radial distribution of each pair of elements in polymorph S1, at 300 and 1150 K.

The number of neighbours is the integral of 4πr²ρ g(r) out to the minimum after the first peak, on the finer steps. A peak under 0.8 doesn't count, and a pair is left out unless g(r), smoothed, then falls to under 1 and under 0.6 of the peak within the range gathered.

| T (K) | Pair | Peak (Å) | Height | Minimum (Å) | Of the second round the first | Of the first round the second |
| --- | --- | --- | --- | --- | --- | --- |
| 300 | O–O | 3.73 | 6.0 | 4.35 | 2.00 | 2.00 |
| 500 | O–O | 3.83 | 4.5 | 4.60 | 2.00 | 2.00 |
| 725 | O–O | 3.73 | 3.1 | 4.90 | 2.00 | 2.00 |
| 950 | O–O | 3.93 | 2.5 | 5.05 | 2.00 | 2.00 |
| 1150 | O–O | 3.93 | 2.0 | 5.40 | 2.03 | 2.03 |
| 300 | O–Na | 2.33 | 10.1 | 3.15 | 7.01 | 1.40 |
| 500 | O–Na | 2.27 | 8.4 | 3.30 | 7.05 | 1.41 |
| 725 | O–Na | 2.27 | 7.4 | 3.40 | 7.09 | 1.42 |
| 950 | O–Na | 2.23 | 6.4 | 3.50 | 7.00 | 1.40 |
| 1150 | O–Na | 2.27 | 6.0 | 3.65 | 6.88 | 1.38 |
| 300 | O–Sb | 4.67 | 6.8 | 5.45 | 7.00 | 7.00 |
| 500 | O–Sb | 4.67 | 6.9 | 5.70 | 7.00 | 7.00 |
| 300 | Na–Na | 2.98 | 2.8 | 3.90 | 7.98 | 7.98 |
| 500 | Na–Na | 3.08 | 2.4 | 5.15 | 16.19 | 16.19 |
| 725 | Na–Na | 3.08 | 2.2 | 5.10 | 15.56 | 15.56 |
| 950 | Na–Na | 3.12 | 1.8 | 5.25 | 16.01 | 16.01 |
| 1150 | Na–Na | 3.12 | 1.7 | 4.95 | 12.98 | 12.98 |
| 300 | Na–Sb | 3.28 | 6.0 | 4.55 | 2.60 | 13.00 |
| 500 | Na–Sb | 3.33 | 4.6 | 4.65 | 2.60 | 13.02 |
| 725 | Na–Sb | 3.28 | 3.9 | 4.70 | 2.62 | 13.08 |
| 950 | Na–Sb | 3.18 | 3.3 | 4.65 | 2.54 | 12.71 |
| 1150 | Na–Sb | 3.18 | 3.1 | 4.75 | 2.55 | 12.75 |

### Vibrational spectra

Each element's spectrum is the power of the Fourier transform of its velocities, in overlapping windows of 4 ps, with the frequencies corrected for the time step. For comparison the 756 harmonic modes of the same box were found at 0 K by finite displacements, up to 11.9 THz, and none is imaginary beyond 0.3i THz. The difference between the two is from expansion and anharmonic motion.

The spectrum of O in 1/THz, smoothed by a Gaussian of σ = 0.15 THz, up to 13.6 THz and without the empty rows:

| THz | Harmonic | 300 K | 500 K | 725 K | 950 K | 1150 K |
| --- | --- | --- | --- | --- | --- | --- |
| 0.12 | 0.004 | 0.000 | 0.000 | 0.000 | 0.001 | 0.002 |
| 0.38 | 0.000 | 0.000 | 0.000 | 0.001 | 0.003 | 0.005 |
| 0.62 | 0.000 | 0.001 | 0.001 | 0.003 | 0.006 | 0.012 |
| 0.88 | 0.001 | 0.003 | 0.005 | 0.007 | 0.013 | 0.021 |
| 1.12 | 0.007 | 0.011 | 0.012 | 0.014 | 0.020 | 0.027 |
| 1.38 | 0.015 | 0.017 | 0.018 | 0.020 | 0.026 | 0.030 |
| 1.62 | 0.017 | 0.017 | 0.019 | 0.024 | 0.029 | 0.033 |
| 1.88 | 0.013 | 0.018 | 0.023 | 0.028 | 0.031 | 0.035 |
| 2.12 | 0.022 | 0.024 | 0.027 | 0.030 | 0.031 | 0.037 |
| 2.38 | 0.025 | 0.024 | 0.027 | 0.030 | 0.033 | 0.041 |
| 2.62 | 0.019 | 0.021 | 0.026 | 0.031 | 0.039 | 0.045 |
| 2.88 | 0.018 | 0.025 | 0.032 | 0.035 | 0.044 | 0.047 |
| 3.12 | 0.026 | 0.036 | 0.040 | 0.040 | 0.046 | 0.048 |
| 3.38 | 0.043 | 0.047 | 0.045 | 0.042 | 0.045 | 0.048 |
| 3.62 | 0.047 | 0.048 | 0.042 | 0.041 | 0.044 | 0.046 |
| 3.88 | 0.044 | 0.040 | 0.037 | 0.040 | 0.045 | 0.046 |
| 4.12 | 0.036 | 0.031 | 0.034 | 0.039 | 0.044 | 0.048 |
| 4.38 | 0.022 | 0.027 | 0.035 | 0.038 | 0.045 | 0.050 |
| 4.62 | 0.021 | 0.027 | 0.036 | 0.037 | 0.047 | 0.054 |
| 4.88 | 0.023 | 0.028 | 0.036 | 0.037 | 0.049 | 0.056 |
| 5.12 | 0.023 | 0.028 | 0.035 | 0.039 | 0.054 | 0.057 |
| 5.38 | 0.015 | 0.030 | 0.037 | 0.043 | 0.059 | 0.064 |
| 5.62 | 0.016 | 0.037 | 0.044 | 0.047 | 0.066 | 0.072 |
| 5.88 | 0.032 | 0.043 | 0.051 | 0.051 | 0.073 | 0.081 |
| 6.12 | 0.035 | 0.049 | 0.054 | 0.058 | 0.078 | 0.089 |
| 6.38 | 0.037 | 0.053 | 0.058 | 0.066 | 0.080 | 0.093 |
| 6.62 | 0.038 | 0.056 | 0.061 | 0.076 | 0.085 | 0.093 |
| 6.88 | 0.045 | 0.058 | 0.063 | 0.083 | 0.093 | 0.092 |
| 7.12 | 0.031 | 0.064 | 0.065 | 0.084 | 0.100 | 0.096 |
| 7.38 | 0.037 | 0.068 | 0.071 | 0.086 | 0.102 | 0.104 |
| 7.62 | 0.071 | 0.061 | 0.081 | 0.093 | 0.102 | 0.109 |
| 7.88 | 0.044 | 0.061 | 0.089 | 0.108 | 0.105 | 0.113 |
| 8.12 | 0.011 | 0.079 | 0.101 | 0.127 | 0.113 | 0.118 |
| 8.38 | 0.016 | 0.105 | 0.122 | 0.144 | 0.127 | 0.121 |
| 8.62 | 0.112 | 0.133 | 0.145 | 0.166 | 0.139 | 0.121 |
| 8.88 | 0.238 | 0.161 | 0.165 | 0.183 | 0.147 | 0.124 |
| 9.12 | 0.334 | 0.179 | 0.177 | 0.186 | 0.154 | 0.129 |
| 9.38 | 0.210 | 0.186 | 0.191 | 0.190 | 0.157 | 0.131 |
| 9.62 | 0.051 | 0.216 | 0.216 | 0.194 | 0.152 | 0.129 |
| 9.88 | 0.023 | 0.259 | 0.235 | 0.194 | 0.144 | 0.123 |
| 10.12 | 0.253 | 0.290 | 0.241 | 0.180 | 0.138 | 0.117 |
| 10.38 | 0.360 | 0.302 | 0.224 | 0.157 | 0.127 | 0.112 |
| 10.62 | 0.414 | 0.264 | 0.186 | 0.136 | 0.113 | 0.104 |
| 10.88 | 0.571 | 0.197 | 0.142 | 0.115 | 0.100 | 0.092 |
| 11.12 | 0.302 | 0.136 | 0.106 | 0.096 | 0.089 | 0.080 |
| 11.38 | 0.153 | 0.092 | 0.085 | 0.075 | 0.077 | 0.072 |
| 11.62 | 0.059 | 0.065 | 0.067 | 0.058 | 0.066 | 0.065 |
| 11.88 | 0.042 | 0.044 | 0.051 | 0.049 | 0.056 | 0.056 |
| 12.12 | 0.016 | 0.032 | 0.040 | 0.042 | 0.049 | 0.048 |
| 12.38 | 0.000 | 0.025 | 0.032 | 0.035 | 0.043 | 0.042 |
| 12.62 | 0.000 | 0.021 | 0.027 | 0.030 | 0.037 | 0.039 |
| 12.88 | 0.000 | 0.018 | 0.023 | 0.026 | 0.032 | 0.035 |
| 13.12 | 0.000 | 0.015 | 0.021 | 0.023 | 0.027 | 0.031 |
| 13.38 | 0.000 | 0.012 | 0.019 | 0.020 | 0.023 | 0.027 |
| 13.62 | 0.000 | 0.011 | 0.017 | 0.018 | 0.020 | 0.024 |

The spectrum of Na in 1/THz, smoothed by a Gaussian of σ = 0.15 THz, up to 13.6 THz and without the empty rows:

| THz | Harmonic | 300 K | 500 K | 725 K | 950 K | 1150 K |
| --- | --- | --- | --- | --- | --- | --- |
| 0.12 | 0.005 | 0.000 | 0.001 | 0.005 | 0.032 | 0.057 |
| 0.38 | 0.000 | 0.001 | 0.003 | 0.011 | 0.041 | 0.067 |
| 0.62 | 0.000 | 0.004 | 0.011 | 0.023 | 0.055 | 0.081 |
| 0.88 | 0.004 | 0.014 | 0.027 | 0.041 | 0.073 | 0.099 |
| 1.12 | 0.024 | 0.034 | 0.051 | 0.064 | 0.093 | 0.111 |
| 1.38 | 0.044 | 0.056 | 0.071 | 0.085 | 0.107 | 0.117 |
| 1.62 | 0.059 | 0.072 | 0.088 | 0.102 | 0.117 | 0.124 |
| 1.88 | 0.074 | 0.095 | 0.109 | 0.117 | 0.124 | 0.133 |
| 2.12 | 0.115 | 0.117 | 0.127 | 0.131 | 0.130 | 0.138 |
| 2.38 | 0.120 | 0.127 | 0.138 | 0.143 | 0.137 | 0.140 |
| 2.62 | 0.110 | 0.133 | 0.150 | 0.152 | 0.146 | 0.143 |
| 2.88 | 0.140 | 0.149 | 0.166 | 0.159 | 0.153 | 0.146 |
| 3.12 | 0.151 | 0.176 | 0.179 | 0.165 | 0.154 | 0.146 |
| 3.38 | 0.193 | 0.193 | 0.180 | 0.168 | 0.151 | 0.147 |
| 3.62 | 0.208 | 0.186 | 0.169 | 0.163 | 0.149 | 0.147 |
| 3.88 | 0.175 | 0.175 | 0.160 | 0.157 | 0.149 | 0.143 |
| 4.12 | 0.186 | 0.163 | 0.158 | 0.153 | 0.147 | 0.140 |
| 4.38 | 0.160 | 0.150 | 0.156 | 0.148 | 0.145 | 0.140 |
| 4.62 | 0.159 | 0.145 | 0.148 | 0.142 | 0.142 | 0.140 |
| 4.88 | 0.159 | 0.139 | 0.138 | 0.142 | 0.141 | 0.143 |
| 5.12 | 0.136 | 0.129 | 0.135 | 0.146 | 0.145 | 0.144 |
| 5.38 | 0.102 | 0.135 | 0.145 | 0.149 | 0.150 | 0.143 |
| 5.62 | 0.102 | 0.160 | 0.163 | 0.155 | 0.152 | 0.141 |
| 5.88 | 0.169 | 0.183 | 0.174 | 0.164 | 0.150 | 0.134 |
| 6.12 | 0.184 | 0.193 | 0.176 | 0.167 | 0.143 | 0.124 |
| 6.38 | 0.210 | 0.191 | 0.174 | 0.160 | 0.130 | 0.112 |
| 6.62 | 0.224 | 0.175 | 0.154 | 0.141 | 0.112 | 0.095 |
| 6.88 | 0.193 | 0.144 | 0.117 | 0.114 | 0.094 | 0.079 |
| 7.12 | 0.123 | 0.110 | 0.087 | 0.088 | 0.077 | 0.066 |
| 7.38 | 0.072 | 0.088 | 0.072 | 0.071 | 0.063 | 0.055 |
| 7.62 | 0.097 | 0.070 | 0.062 | 0.059 | 0.052 | 0.046 |
| 7.88 | 0.066 | 0.050 | 0.050 | 0.047 | 0.043 | 0.039 |
| 8.12 | 0.032 | 0.035 | 0.036 | 0.035 | 0.036 | 0.033 |
| 8.38 | 0.026 | 0.026 | 0.028 | 0.027 | 0.030 | 0.028 |
| 8.62 | 0.017 | 0.019 | 0.022 | 0.022 | 0.025 | 0.023 |
| 8.88 | 0.020 | 0.016 | 0.018 | 0.020 | 0.021 | 0.020 |
| 9.12 | 0.022 | 0.014 | 0.015 | 0.017 | 0.018 | 0.018 |
| 9.38 | 0.015 | 0.013 | 0.014 | 0.015 | 0.016 | 0.016 |
| 9.62 | 0.004 | 0.012 | 0.014 | 0.014 | 0.014 | 0.014 |
| 9.88 | 0.001 | 0.013 | 0.014 | 0.014 | 0.013 | 0.013 |
| 10.12 | 0.011 | 0.014 | 0.013 | 0.012 | 0.011 | 0.012 |
| 10.38 | 0.015 | 0.014 | 0.012 | 0.010 | 0.010 | 0.010 |
| 10.62 | 0.016 | 0.012 | 0.010 | 0.009 | 0.009 | 0.009 |
| 10.88 | 0.024 | 0.010 | 0.008 | 0.008 | 0.008 | 0.008 |
| 11.12 | 0.013 | 0.007 | 0.007 | 0.007 | 0.007 | 0.007 |
| 11.38 | 0.007 | 0.005 | 0.005 | 0.005 | 0.006 | 0.007 |
| 11.62 | 0.003 | 0.004 | 0.004 | 0.004 | 0.005 | 0.006 |
| 11.88 | 0.002 | 0.003 | 0.004 | 0.004 | 0.005 | 0.005 |
| 12.12 | 0.001 | 0.002 | 0.003 | 0.003 | 0.004 | 0.005 |
| 12.38 | 0.000 | 0.002 | 0.002 | 0.003 | 0.004 | 0.004 |
| 12.62 | 0.000 | 0.002 | 0.002 | 0.003 | 0.003 | 0.004 |
| 12.88 | 0.000 | 0.001 | 0.002 | 0.002 | 0.003 | 0.003 |
| 13.12 | 0.000 | 0.001 | 0.002 | 0.002 | 0.002 | 0.003 |
| 13.38 | 0.000 | 0.001 | 0.002 | 0.002 | 0.002 | 0.003 |
| 13.62 | 0.000 | 0.001 | 0.001 | 0.002 | 0.002 | 0.002 |

The spectrum of Sb in 1/THz, smoothed by a Gaussian of σ = 0.15 THz, up to 13.6 THz and without the empty rows:

| THz | Harmonic | 300 K | 500 K | 725 K | 950 K | 1150 K |
| --- | --- | --- | --- | --- | --- | --- |
| 0.12 | 0.027 | 0.000 | 0.001 | 0.002 | 0.008 | 0.012 |
| 0.38 | 0.002 | 0.002 | 0.003 | 0.008 | 0.023 | 0.041 |
| 0.62 | 0.000 | 0.006 | 0.012 | 0.024 | 0.062 | 0.115 |
| 0.88 | 0.007 | 0.032 | 0.050 | 0.073 | 0.140 | 0.238 |
| 1.12 | 0.068 | 0.112 | 0.136 | 0.165 | 0.253 | 0.353 |
| 1.38 | 0.174 | 0.210 | 0.238 | 0.287 | 0.381 | 0.434 |
| 1.62 | 0.265 | 0.308 | 0.364 | 0.450 | 0.502 | 0.496 |
| 1.88 | 0.396 | 0.503 | 0.553 | 0.594 | 0.558 | 0.504 |
| 2.12 | 0.633 | 0.695 | 0.689 | 0.621 | 0.518 | 0.438 |
| 2.38 | 0.764 | 0.675 | 0.627 | 0.525 | 0.406 | 0.329 |
| 2.62 | 0.647 | 0.472 | 0.431 | 0.368 | 0.279 | 0.233 |
| 2.88 | 0.325 | 0.278 | 0.257 | 0.231 | 0.190 | 0.171 |
| 3.12 | 0.168 | 0.192 | 0.166 | 0.154 | 0.136 | 0.125 |
| 3.38 | 0.143 | 0.153 | 0.120 | 0.113 | 0.103 | 0.090 |
| 3.62 | 0.144 | 0.108 | 0.084 | 0.081 | 0.078 | 0.068 |
| 3.88 | 0.076 | 0.064 | 0.056 | 0.057 | 0.062 | 0.053 |
| 4.12 | 0.036 | 0.038 | 0.038 | 0.042 | 0.048 | 0.043 |
| 4.38 | 0.022 | 0.026 | 0.029 | 0.032 | 0.038 | 0.036 |
| 4.62 | 0.014 | 0.020 | 0.023 | 0.025 | 0.030 | 0.030 |
| 4.88 | 0.013 | 0.017 | 0.018 | 0.020 | 0.024 | 0.024 |
| 5.12 | 0.011 | 0.012 | 0.014 | 0.016 | 0.020 | 0.020 |
| 5.38 | 0.005 | 0.009 | 0.011 | 0.013 | 0.017 | 0.018 |
| 5.62 | 0.003 | 0.008 | 0.009 | 0.012 | 0.015 | 0.016 |
| 5.88 | 0.004 | 0.007 | 0.008 | 0.011 | 0.013 | 0.014 |
| 6.12 | 0.004 | 0.006 | 0.008 | 0.010 | 0.012 | 0.012 |
| 6.38 | 0.004 | 0.006 | 0.007 | 0.009 | 0.010 | 0.010 |
| 6.62 | 0.004 | 0.005 | 0.006 | 0.008 | 0.010 | 0.009 |
| 6.88 | 0.003 | 0.004 | 0.005 | 0.007 | 0.008 | 0.008 |
| 7.12 | 0.001 | 0.003 | 0.004 | 0.006 | 0.007 | 0.007 |
| 7.38 | 0.001 | 0.003 | 0.003 | 0.005 | 0.006 | 0.006 |
| 7.62 | 0.002 | 0.002 | 0.003 | 0.004 | 0.005 | 0.005 |
| 7.88 | 0.001 | 0.002 | 0.003 | 0.004 | 0.004 | 0.005 |
| 8.12 | 0.000 | 0.002 | 0.002 | 0.003 | 0.004 | 0.004 |
| 8.38 | 0.000 | 0.002 | 0.002 | 0.002 | 0.003 | 0.003 |
| 8.62 | 0.000 | 0.001 | 0.002 | 0.002 | 0.003 | 0.003 |
| 8.88 | 0.001 | 0.001 | 0.001 | 0.002 | 0.002 | 0.002 |
| 9.12 | 0.001 | 0.001 | 0.001 | 0.002 | 0.002 | 0.002 |
| 9.38 | 0.001 | 0.001 | 0.001 | 0.001 | 0.002 | 0.002 |
| 9.62 | 0.000 | 0.001 | 0.001 | 0.001 | 0.001 | 0.002 |
| 9.88 | 0.000 | 0.001 | 0.001 | 0.001 | 0.001 | 0.001 |
| 10.12 | 0.000 | 0.001 | 0.001 | 0.001 | 0.001 | 0.001 |
| 10.38 | 0.000 | 0.001 | 0.001 | 0.001 | 0.001 | 0.001 |
| 10.62 | 0.001 | 0.001 | 0.001 | 0.001 | 0.001 | 0.001 |
| 10.88 | 0.001 | 0.000 | 0.000 | 0.000 | 0.001 | 0.001 |
| 11.12 | 0.001 | 0.000 | 0.000 | 0.000 | 0.001 | 0.001 |
| 11.38 | 0.000 | 0.000 | 0.000 | 0.000 | 0.000 | 0.001 |

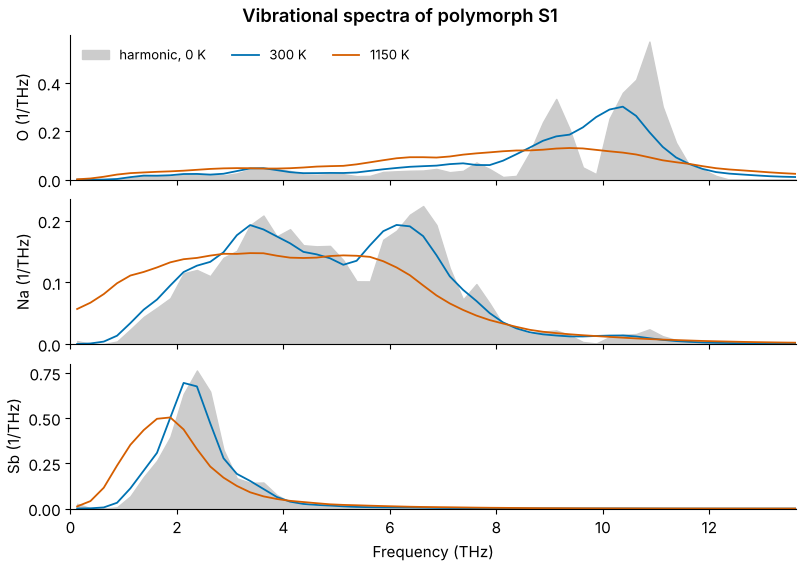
Each element's vibrational spectrum in polymorph S1, from its velocities at 300 and 1150 K, over the harmonic spectrum of the same box at 0 K (grey). Each curve has an area of 1.

Each element's mean frequency is the first moment of its spectrum before smoothing, from 0.2 THz to a quarter above the highest harmonic mode. Broad tails count in it, so it can rise while the peaks fall. The table has it in THz, with the error from the scatter between parts of the run, and its change from the harmonic one.

| Element | Harmonic | 300 K | 500 K | 725 K | 950 K | 1150 K |
| --- | --- | --- | --- | --- | --- | --- |
| O | 9.16 | 8.83 ± 0.03 (−3.6%) | 8.64 ± 0.02 (−5.7%) | 8.40 ± 0.02 (−8.3%) | 8.12 ± 0.04 (−11.3%) | 7.91 ± 0.07 (−13.7%) |
| Na | 5.01 | 4.88 ± 0.01 (−2.5%) | 4.74 ± 0.02 (−5.3%) | 4.66 ± 0.01 (−7.0%) | 4.46 ± 0.02 (−10.9%) | 4.28 ± 0.01 (−14.6%) |
| Sb | 2.45 | 2.44 ± 0.01 (−0.5%) | 2.39 ± 0.03 (−2.6%) | 2.36 ± 0.01 (−3.9%) | 2.28 ± 0.01 (−7.0%) | 2.17 ± 0.01 (−11.7%) |

In the runs beside the melt the potential warned, for 3% of the configurations, that two atoms were unusually close.

## X-ray absorption at the K edges of Na5SbO, polymorph S1

At a K edge an X-ray lifts a 1s electron into the empty states that have p character at the same atom. The edge's place follows the atom's charge, and its shape the neighbours' arrangement, so it is a fingerprint of the site that needs no long-range order. An electron-loss spectrum at small angles has the same shape.

The hole pulls those states down, so it is put in. For each absorbing site a supercell is converged in r²SCAN at a cutoff of 450 eV, with the atoms held and one electron taken from that atom's 1s shell. With that density held, many more bands are found on a mesh at least as fine, and VASP sums the dipole transitions into the imaginary permittivity ε₂. It prints that multiplied by the factor CH_AMPLIFICATION, and the cross-section is σ = ωε₂V/c, with V the supercell's volume.

A transition's energy is the cost of making the hole, plus the empty level's own energy, which in a metal is counted from the Fermi level. That holds a constant of the absorber's PAW file, so only differences between crystals have meaning. The absorbing atom can have a fuller PAW file than the others, with its hole or without, so one supercell's energy and count of electrons can differ from one absorbing element to the next. The holes are made on sites that are picked to differ in the ground state's core levels and in neighbours, and each stands for the sites that are most like it in both. Quadrupole transitions, spin–orbit coupling, vibrations, multiplets and the hole's lifetime are left out.

Polymorph S1 has the space group Pnma and 28 atoms in its cell.

For reference, Na3Sb and Na2O are relaxed in the same way and put through the same calculation. They made up the lowest mixture of competing phases at 0 K in the learned potential of the structure search. DFT may favour another mixture, so a sample that split could hold other phases, with other spectra.

### Na5SbO, polymorph S1

Within 0.02 Å its space group is Pnma, and its cell of 28 atoms has these vectors in Å, which fix x, y and z: a₁ = (5.9215, 0.0000, 0.0000); a₂ = (0.0000, 6.3135, 0.0000); a₃ = (0.0000, 0.0000, 15.8937). Each atom's number in VASP's tables for this cell (a supercell has its own), its site and its fractional coordinates are:

```
  1 O1    0.24468 0.25000 0.68037
  2 O1    0.25532 0.75000 0.18037
  3 O1    0.75532 0.75000 0.31963
  4 O1    0.74468 0.25000 0.81963
  5 Na1   0.01663 0.47327 0.75580
  6 Na1   0.51663 0.47327 0.74420
  7 Na1   0.98337 0.52673 0.24420
  8 Na1   0.48337 0.52673 0.25580
  9 Na2   0.18941 0.99316 0.07733
 10 Na2   0.68941 0.50684 0.42267
 11 Na2   0.81059 0.00684 0.92267
 12 Na2   0.31059 0.49316 0.57733
 13 Na2   0.31059 0.00684 0.57733
 14 Na3   0.40675 0.25000 0.90649
 15 Na3   0.09324 0.75000 0.40649
 16 Na2   0.18941 0.50684 0.07733
 17 Na2   0.68941 0.99316 0.42267
 18 Na3   0.59324 0.75000 0.09351
 19 Na3   0.90676 0.25000 0.59351
 20 Na2   0.81059 0.49316 0.92267
 21 Na1   0.01663 0.02673 0.75580
 22 Na1   0.51663 0.02673 0.74420
 23 Na1   0.98337 0.97327 0.24420
 24 Na1   0.48337 0.97327 0.25580
 25 Sb1   0.21484 0.25000 0.40094
 26 Sb1   0.71484 0.25000 0.09906
 27 Sb1   0.78516 0.75000 0.59906
 28 Sb1   0.28516 0.75000 0.90094
```

| Site | Atoms in the cell | Neighbours (within 1.2 times either atom's nearest, as they are or scaled by covalent radii, with no atom but hydrogen between; a cation among anions lists only those) |
| --- | --- | --- |
| O1 | 4 | 7 Na at 2.28–2.43 Å |
| Na1 | 8 | 2 O at 2.29–2.37 Å; 2 Sb at 3.30–3.34 Å |
| Na2 | 8 | 1 O at 2.28 Å; 3 Sb at 3.25–3.53 Å |
| Na3 | 4 | 1 O at 2.43 Å; 3 Sb at 3.24–3.56 Å |
| Sb1 | 4 | 13 Na at 3.24–3.56 Å |

Its holes are made in a supercell of 112 atoms, in which a hole's images lie at least 12.6 Å away. The electron leaves the cell, whose charge a uniform background cancels.

With this electronic permittivity, from r²SCAN for independent particles, the images' energy is 0.243 eV.

```
  frequency dependent      REAL DIELECTRIC FUNCTION (independent particle, no local field effects) density-density
     E(ev)        X           Y           Z          XY          YZ          ZX
  --------------------------------------------------------------------------------------------------------------
    0.000000    6.649905    5.882784    6.082500    0.000000    0.000000    0.000000
```

A hole in O1's 1s shell, on a 2×2×2 mesh. The settings with the hole are below, and then the last cycles without it and with it.

```
ENCUT = 450
LREAL = Auto
NBANDS = 145
ISMEAR = 0
SIGMA = 0.03
METAGGA = R2SCAN
ICORELEVEL = 2
CLNT = 1
CLN = 1
CLL = 0
CLZ = 1
NELECT = 256.0

       N       E                     dE             d eps       ncg     rms          rms(c)
DAV:  10    -0.896010776676E+03    0.41561E-05   -0.18944E-03  2580   0.124E-01    0.337E-02
DAV:  11    -0.896010809626E+03   -0.32950E-04   -0.32813E-04  1635   0.497E-02
   1 F= -.89601081E+03 E0= -.89601081E+03  d E =-.184077E-14
the core state eigenenergies are
   1-  1s   -514.9146

       N       E                     dE             d eps       ncg     rms          rms(c)
DAV:  16    -0.102670674763E+04   -0.15579E-03   -0.20612E-03  2580   0.127E-01    0.972E-02
DAV:  17    -0.102670672065E+04    0.26974E-04   -0.36599E-04  1665   0.582E-02
   1 F= -.10267067E+04 E0= -.10267067E+04  d E =-.738128E-21
```

The transitions use 1500 bands on a 3×3×2 mesh, and are amplified 10000 times. These are VASP's rows round the strongest, with the energy in eV on its own scale and ε₂ along xx, yy and zz, cut of the off-diagonal columns, which aren't used:

```
    520.890392308638      0.082801043357      0.038359766430      0.086411582951
    520.910335866777      0.082866007548      0.050464461922      0.093090950203
    520.930279424916      0.089879488584      0.074613699927      0.105406948544
    520.950222983055      0.100089464480      0.120291238560      0.122314635756
    520.970166541194      0.110836363287      0.193128529141      0.139067701395
    520.990110099333      0.125516826426      0.272971091341      0.148708287460
    521.010053657472      0.141709394983      0.315241390421      0.146676539327
    521.029997215612      0.146261348968      0.294575787259      0.136294293891
    521.049940773751      0.130424930887      0.236014737331      0.124582579846
    521.069884331890      0.102135274238      0.184347712688      0.113930342312
    521.089827890029      0.077030277666      0.156794150335      0.104066774418
    521.109771448168      0.062473247206      0.139745288738      0.097836755319
    521.129715006307      0.054599824406      0.116725336834      0.098994377138
```

In the strongest row the mean of xx, yy and zz is 0.201, so before any further broadening σ = 521.0 eV × (0.201/10000) × 2377 Å³/(ħc = 1973.3 eV Å) = 1.26 Mb, as 1 Å² is 100 Mb. The table's scale differs from the bands' by a constant, and on theirs that row is at 6.31 eV.

With the PAW file's arbitrary constant, the hole changes the energy by (-1026.707) − (-896.011) = -130.696 eV, and the lowest empty level is at 3.278 eV. So on the scale with that constant, which isn't the photon's energy, the transitions begin at -127.418 eV. This site stands for O1.

A hole in Na1's 1s shell, on a 2×2×2 mesh. The settings with the hole are below, and then the last cycles without it and with it.

```
ENCUT = 450
LREAL = Auto
NBANDS = 148
ISMEAR = 0
SIGMA = 0.03
NELECT = 262.0
METAGGA = R2SCAN
ICORELEVEL = 2
CLNT = 2
CLN = 1
CLL = 0
CLZ = 1

       N       E                     dE             d eps       ncg     rms          rms(c)
DAV:   7    -0.895991730254E+03    0.27860E-03   -0.52432E-03  3525   0.214E-01    0.937E-02
DAV:   8    -0.895991729552E+03    0.70204E-06   -0.87051E-04  2640   0.785E-02
   1 F= -.89599173E+03 E0= -.89599173E+03  d E =-.490999E-21
the core state eigenenergies are
  17-  1s  -1045.0885  2s    -54.3066

       N       E                     dE             d eps       ncg     rms          rms(c)
DAV:  23    -0.108036699867E+04    0.40027E-03   -0.41367E-04  2400   0.813E-02    0.103E-01
DAV:  24    -0.108036689353E+04    0.10514E-03   -0.82792E-04  2475   0.743E-02
   1 F= -.10803669E+04 E0= -.10803669E+04  d E =-.242951E-41
```

The transitions use 1500 bands on a 3×3×2 mesh, and are amplified 40000 times. These are VASP's rows round the strongest, with the energy in eV on its own scale and ε₂ along xx, yy and zz, cut of the off-diagonal columns, which aren't used:

```
   1042.057052011449      0.060297518434      0.038711149707      0.078414961207
   1042.081843160980      0.057714348089      0.050285482690      0.073019986647
   1042.106634310510      0.053907725305      0.066256350116      0.063367732750
   1042.131425460041      0.052583467449      0.077209167202      0.060072379732
   1042.156216609572      0.062201149228      0.076562465387      0.076043132411
   1042.181007759102      0.085719041194      0.070633176457      0.105456661935
   1042.205798908633      0.108923830767      0.069732796004      0.121640862932
   1042.230590058164      0.111421707830      0.075976973059      0.107907674189
   1042.255381207694      0.091932173420      0.082922038435      0.077981409504
   1042.280172357225      0.068911316405      0.085264102845      0.055066821911
   1042.304963506756      0.057567475608      0.081614562991      0.048286712931
   1042.329754656287      0.060934269486      0.070314810264      0.056512981186
   1042.354545805817      0.074300601069      0.054453157325      0.074191226493
```

In the strongest row the mean of xx, yy and zz is 0.1, so before any further broadening σ = 1042.2 eV × (0.1/40000) × 2377 Å³/(ħc = 1973.3 eV Å) = 0.314 Mb, as 1 Å² is 100 Mb. The table's scale differs from the bands' by a constant, and on theirs that row is at 8.46 eV.

With the PAW file's arbitrary constant, the hole changes the energy by (-1080.367) − (-895.992) = -184.375 eV, and the lowest empty level is at 3.202 eV. So on the scale with that constant, which isn't the photon's energy, the transitions begin at -181.173 eV. This site stands for Na1.

A hole in Na2's 1s shell, on a 2×2×2 mesh. The settings with the hole are below, and then the last cycles without it and with it.

```
ENCUT = 450
LREAL = Auto
NBANDS = 148
ISMEAR = 0
SIGMA = 0.03
NELECT = 262.0
METAGGA = R2SCAN
ICORELEVEL = 2
CLNT = 2
CLN = 1
CLL = 0
CLZ = 1

       N       E                     dE             d eps       ncg     rms          rms(c)
DAV:   8    -0.896005001679E+03    0.52080E-04   -0.12465E-03  2685   0.945E-02    0.106E-01
DAV:   9    -0.896004909177E+03    0.92502E-04   -0.61601E-04  2670   0.597E-02
   1 F= -.89600491E+03 E0= -.89600491E+03  d E =-.199672E-14
the core state eigenenergies are
  17-  1s  -1045.5496  2s    -54.7489

       N       E                     dE             d eps       ncg     rms          rms(c)
DAV:  17    -0.108008854701E+04   -0.78961E-04   -0.19654E-03  3390   0.106E-01    0.127E-01
DAV:  18    -0.108008855006E+04   -0.30478E-05   -0.15840E-04  1665   0.334E-02
   1 F= -.10800886E+04 E0= -.10800886E+04  d E =-.372422E-11
```

The transitions use 1500 bands on a 3×3×2 mesh, and are amplified 40000 times. These are VASP's rows round the strongest, with the energy in eV on its own scale and ε₂ along xx, yy and zz, cut of the off-diagonal columns, which aren't used:

```
   1037.986557193351      0.029872333113      0.034649295712      0.056710200235
   1038.011352961512      0.020812304117      0.021102072585      0.058207582524
   1038.036148729673      0.022616835541      0.021671827800      0.067517728193
   1038.060944497834      0.029992492218      0.027072654701      0.087288487224
   1038.085740265994      0.040159740579      0.031925657856      0.123425681640
   1038.110536034155      0.049270001371      0.032113158342      0.169803579453
   1038.135331802316      0.055271872420      0.026654417186      0.202778859406
   1038.160127570477      0.061010189437      0.021967316488      0.200866019360
   1038.184923338637      0.068493535091      0.024946607112      0.160449563671
   1038.209719106798      0.077994730503      0.034482575496      0.106478402222
   1038.234514874959      0.083042249124      0.041625149587      0.069829225360
   1038.259310643120      0.073224834606      0.040056624211      0.051368389108
   1038.284106411281      0.052109931050      0.033497408943      0.036966270128
```

In the strongest row the mean of xx, yy and zz is 0.0949, so before any further broadening σ = 1038.1 eV × (0.0949/40000) × 2377 Å³/(ħc = 1973.3 eV Å) = 0.297 Mb, as 1 Å² is 100 Mb. The table's scale differs from the bands' by a constant, and on theirs that row is at 4.39 eV.

With the PAW file's arbitrary constant, the hole changes the energy by (-1080.089) − (-896.005) = -184.084 eV, and the lowest empty level is at 3.096 eV. So on the scale with that constant, which isn't the photon's energy, the transitions begin at -180.988 eV. This site stands for Na2.

A hole in Na3's 1s shell, on a 2×2×2 mesh. The settings with the hole are below, and then the last cycles without it and with it.

```
ENCUT = 450
LREAL = Auto
NBANDS = 148
ISMEAR = 0
SIGMA = 0.03
NELECT = 262.0
METAGGA = R2SCAN
ICORELEVEL = 2
CLNT = 2
CLN = 1
CLL = 0
CLZ = 1

       N       E                     dE             d eps       ncg     rms          rms(c)
DAV:   8    -0.896012595320E+03    0.36336E-04   -0.11983E-03  1995   0.933E-02    0.696E-02
DAV:   9    -0.896012690095E+03   -0.94774E-04   -0.77237E-04  1890   0.746E-02
   1 F= -.89601269E+03 E0= -.89601269E+03  d E =-.369020E-22
the core state eigenenergies are
  17-  1s  -1045.9507  2s    -55.1197

       N       E                     dE             d eps       ncg     rms          rms(c)
DAV:  17    -0.107971036163E+04   -0.83202E-04   -0.14197E-03  2025   0.913E-02    0.544E-02
DAV:  18    -0.107971029942E+04    0.62210E-04   -0.27694E-04  1665   0.626E-02
   1 F= -.10797103E+04 E0= -.10797103E+04  d E =-.583412E-25
```

The transitions use 1500 bands on a 3×3×2 mesh, and are amplified 40000 times. These are VASP's rows round the strongest, with the energy in eV on its own scale and ε₂ along xx, yy and zz, cut of the off-diagonal columns, which aren't used:

```
   1038.257865146152      0.064414202820      0.065920645492      0.176542541812
   1038.282700537904      0.077126737001      0.048660767456      0.138831569400
   1038.307535929656      0.102803192764      0.038184280660      0.133671722498
   1038.332371321408      0.150226105817      0.041307143544      0.163702534835
   1038.357206713160      0.204984349596      0.054401609513      0.194698054584
   1038.382042104912      0.245360370131      0.072203785607      0.208917889994
   1038.406877496664      0.260648289152      0.084915934993      0.214144636197
   1038.431712888416      0.246975985723      0.079881054355      0.213120072642
   1038.456548280168      0.218538960845      0.060991972353      0.201629203308
   1038.481383671920      0.197390632271      0.048529949049      0.182162637795
   1038.506219063672      0.175757307225      0.052295650640      0.156968436202
   1038.531054455424      0.138479360846      0.061221335089      0.131615784273
   1038.555889847176      0.097027178286      0.061378608658      0.119734032316
```

In the strongest row the mean of xx, yy and zz is 0.187, so before any further broadening σ = 1038.4 eV × (0.187/40000) × 2377 Å³/(ħc = 1973.3 eV Å) = 0.583 Mb, as 1 Å² is 100 Mb. The table's scale differs from the bands' by a constant, and on theirs that row is at 4.66 eV.

With the PAW file's arbitrary constant, the hole changes the energy by (-1079.710) − (-896.013) = -183.698 eV, and the lowest empty level is at 2.885 eV. So on the scale with that constant, which isn't the photon's energy, the transitions begin at -180.812 eV. This site stands for Na3.

A hole in Sb1's 1s shell, on a 2×2×2 mesh. The settings with the hole are below, and then the last cycles without it and with it.

```
ENCUT = 450
LREAL = Auto
NBANDS = 150
ISMEAR = 0
SIGMA = 0.03
NELECT = 266.0
METAGGA = R2SCAN
ICORELEVEL = 2
CLNT = 3
CLN = 1
CLL = 0
CLZ = 1

       N       E                     dE             d eps       ncg     rms          rms(c)
DAV:  16    -0.896066392985E+03    0.22748E-03   -0.95913E-04  2445   0.795E-02    0.540E-02
DAV:  17    -0.896066427726E+03   -0.34741E-04   -0.85644E-05  1125   0.286E-02
   1 F= -.89606643E+03 E0= -.89606643E+03  d E =-.201814E-18
the core state eigenenergies are
  97-  1s -30411.2317  2s  -4646.7051  2p  -4177.0244  3s   -915.5904  3p   -761.2802
       3d   -525.9375  4s   -148.5376  4p   -100.7709

       N       E                     dE             d eps       ncg     rms          rms(c)
DAV:  17    -0.663976168872E+03   -0.91540E-05   -0.11309E-03  2085   0.100E-01    0.513E-02
DAV:  18    -0.663976164851E+03    0.40204E-05   -0.87456E-05  1170   0.524E-02
   1 F= -.66397616E+03 E0= -.66397616E+03  d E =-.140029E-15
```

The transitions use 1500 bands on a 3×3×2 mesh, and are amplified 4e+07 times. These are VASP's rows round the strongest, with the energy in eV on its own scale and ε₂ along xx, yy and zz, cut of the off-diagonal columns, which aren't used:

```
  30308.316580970753      0.122081764764      0.217249682454      0.204249221704
  30308.341397747772      0.110929964851      0.200024191155      0.178274801829
  30308.366214524791      0.114587598706      0.189571878735      0.143478754752
  30308.391031301813      0.124245912390      0.222783054029      0.129052249659
  30308.415848078832      0.130427749206      0.288461519829      0.150112459099
  30308.440664855851      0.129947264939      0.348611110372      0.195472208202
  30308.465481632869      0.122466795122      0.375636334664      0.228732315188
  30308.490298409888      0.111388041802      0.346513111350      0.226984427319
  30308.515115186910      0.099352715954      0.279551810505      0.204409350857
  30308.539931963929      0.091213119961      0.252583528472      0.181722562233
  30308.564748740948      0.101666226361      0.284719710411      0.160482715850
  30308.589565517967      0.135064987335      0.300165682195      0.141505423978
  30308.614382294985      0.167287933838      0.265463743366      0.140239250282
```

In the strongest row the mean of xx, yy and zz is 0.242, so before any further broadening σ = 30308.5 eV × (0.242/4e+07) × 2377 Å³/(ħc = 1973.3 eV Å) = 0.0221 Mb, as 1 Å² is 100 Mb. The table's scale differs from the bands' by a constant, and on theirs that row is at 10.04 eV.

With the PAW file's arbitrary constant, the hole changes the energy by (-663.976) − (-896.066) = 232.090 eV, and the lowest empty level is at 3.206 eV. So on the scale with that constant, which isn't the photon's energy, the transitions begin at 235.296 eV. This site stands for Sb1.

### Na3Sb, a competing phase

Within 0.02 Å its space group is P63cm, and its cell of 24 atoms has these vectors in Å, which fix x, y and z: a₁ = (9.1723, 0.0000, 0.0000); a₂ = (-4.5861, 7.9434, 0.0000); a₃ = (0.0000, 0.0000, 9.3889). Each atom's number in VASP's tables for this cell (a supercell has its own), its site and its fractional coordinates are:

```
  1 Na1   0.00000 0.00000 0.21557
  2 Na1   0.00000 0.00000 0.71556
  3 Na2   0.33333 0.66667 0.76517
  4 Na2   0.66667 0.33333 0.26517
  5 Na2   0.33333 0.66667 0.26517
  6 Na2   0.66667 0.33333 0.76517
  7 Na3   0.31443 0.00000 0.41646
  8 Na3   0.00000 0.68557 0.91646
  9 Na3   0.31443 0.31443 0.91646
 10 Na3   0.68557 0.68557 0.41646
 11 Na3   0.00000 0.31443 0.41646
 12 Na3   0.68557 0.00000 0.91646
 13 Na4   0.35014 0.00000 0.08348
 14 Na4   0.00000 0.64986 0.58348
 15 Na4   0.35014 0.35014 0.58348
 16 Na4   0.64986 0.64986 0.08348
 17 Na4   0.00000 0.35014 0.08348
 18 Na4   0.64986 0.00000 0.58348
 19 Sb1   0.66790 0.00000 0.24983
 20 Sb1   0.00000 0.33210 0.74983
 21 Sb1   0.66790 0.66790 0.74983
 22 Sb1   0.33210 0.33210 0.24983
 23 Sb1   0.00000 0.66790 0.24983
 24 Sb1   0.33210 0.00000 0.74983
```

| Site | Atoms in the cell | Neighbours (within 1.2 times either atom's nearest, as they are or scaled by covalent radii, with no atom but hydrogen between; a cation among anions lists only those) |
| --- | --- | --- |
| Na1 | 2 | 3 Sb at 3.06 Å |
| Na2 | 4 | 3 Sb at 3.07 Å |
| Na3 | 6 | 4 Sb at 3.13–3.60 Å |
| Na4 | 6 | 4 Sb at 3.14–3.50 Å |
| Sb1 | 6 | 11 Na at 3.06–3.60 Å |

Its holes are made in a supercell of 72 atoms, in which a hole's images lie at least 13.1 Å away. The electron leaves the cell, whose charge a uniform background cancels.

With this electronic permittivity, from r²SCAN for independent particles, the images' energy is 0.211 eV.

```
  frequency dependent      REAL DIELECTRIC FUNCTION (independent particle, no local field effects) density-density
     E(ev)        X           Y           Z
  ------------------------------------------------
    0.000000    7.715291    7.715291    7.676154
```

Only the diagonal is shown and used.

A hole in Na2's 1s shell, on a 2×2×2 mesh. The settings with the hole are below, and then the last cycles without it and with it.

```
ENCUT = 450
LREAL = Auto
NBANDS = 86
ISMEAR = 0
SIGMA = 0.03
NELECT = 150.0
METAGGA = R2SCAN
ICORELEVEL = 2
CLNT = 1
CLN = 1
CLL = 0
CLZ = 1

       N       E                     dE             d eps       ncg     rms          rms(c)
DAV:   6    -0.696334872235E+03    0.24878E-03   -0.96299E-04   810   0.567E-02    0.647E-02
DAV:   7    -0.696334879674E+03   -0.74391E-05   -0.38975E-05   490   0.212E-02
   1 F= -.69633488E+03 E0= -.69633488E+03  d E =-.352478E-14
the core state eigenenergies are
   1-  1s  -1045.9907  2s    -55.1859

       N       E                     dE             d eps       ncg     rms          rms(c)
DAV:  11    -0.880091546093E+03   -0.77356E-04   -0.19320E-03   940   0.110E-01    0.967E-02
DAV:  12    -0.880091548811E+03   -0.27176E-05   -0.20681E-04   710   0.380E-02
   1 F= -.88009155E+03 E0= -.88009155E+03  d E =-.974828E-13
```

The transitions use 1260 bands on a 2×2×2 mesh, and are amplified 40000 times. These are VASP's rows round the strongest, with the energy in eV on its own scale and ε₂ along xx, yy and zz, cut of the off-diagonal columns, which aren't used:

```
   1037.012865821571      0.000688103407      0.000688103407      0.176797666152
   1037.037752622608      0.002209148666      0.002209148666      0.174956112440
   1037.062639423646      0.004545116567      0.004545116567      0.212762751799
   1037.087526224683      0.006642578010      0.006642578010      0.285577465065
   1037.112413025721      0.008427142261      0.008427142261      0.384612752950
   1037.137299826758      0.010437290370      0.010437290370      0.502586720546
   1037.162186627796      0.011021347615      0.011021347615      0.537887462980
   1037.187073428834      0.008394191401      0.008394191401      0.408312402431
   1037.211960229871      0.004245356221      0.004245356221      0.205374810714
   1037.236847030909      0.001375767605      0.001375767605      0.066772972279
   1037.261733831946      0.000299631816      0.000299631816      0.019280015700
   1037.286620632984      0.000157353602      0.000157353602      0.036112886186
   1037.311507434021      0.000437934382      0.000437934382      0.123116470518
```

In the strongest row the mean of xx, yy and zz is 0.187, so before any further broadening σ = 1037.2 eV × (0.187/40000) × 2052 Å³/(ħc = 1973.3 eV Å) = 0.503 Mb, as 1 Å² is 100 Mb. The table's scale differs from the bands' by a constant, and on theirs that row is at 3.41 eV.

With the PAW file's arbitrary constant, the hole changes the energy by (-880.092) − (-696.335) = -183.757 eV, and the lowest empty level is at 2.744 eV. So on the scale with that constant, which isn't the photon's energy, the transitions begin at -181.013 eV. This site stands for Na1, Na2.

A hole in Na4's 1s shell, on a 2×2×2 mesh. The settings with the hole are below, and then the last cycles without it and with it.

```
ENCUT = 450
LREAL = Auto
NBANDS = 86
ISMEAR = 0
SIGMA = 0.03
NELECT = 150.0
METAGGA = R2SCAN
ICORELEVEL = 2
CLNT = 1
CLN = 1
CLL = 0
CLZ = 1

       N       E                     dE             d eps       ncg     rms          rms(c)
DAV:   6    -0.696341676932E+03    0.27617E-03   -0.10442E-03  1260   0.584E-02    0.676E-02
DAV:   7    -0.696341681106E+03   -0.41741E-05   -0.42440E-05   795   0.220E-02
   1 F= -.69634168E+03 E0= -.69634168E+03  d E =-.244029E-11
the core state eigenenergies are
   1-  1s  -1046.2832  2s    -55.4402

       N       E                     dE             d eps       ncg     rms          rms(c)
DAV:  11    -0.879828349516E+03    0.77464E-03   -0.13081E-03  1245   0.986E-02    0.781E-02
DAV:  12    -0.879828331837E+03    0.17680E-04   -0.29491E-04  1260   0.441E-02
   1 F= -.87982833E+03 E0= -.87982833E+03  d E =-.106837E-17
```

The transitions use 1260 bands on a 2×2×2 mesh, and are amplified 40000 times. These are VASP's rows round the strongest, with the energy in eV on its own scale and ε₂ along xx, yy and zz, cut of the off-diagonal columns, which aren't used:

```
   1037.398524378759      0.053422516927      0.098697669543      0.014075387784
   1037.423414053411      0.048174065849      0.071671302104      0.008233300482
   1037.448303728063      0.069157578786      0.077752790052      0.004043274369
   1037.473193402715      0.113888052865      0.130160986486      0.004990191321
   1037.498083077367      0.143363011066      0.208433732982      0.010914758175
   1037.522972752019      0.155440067503      0.293783362608      0.019143079245
   1037.547862426671      0.185012455813      0.339393568632      0.024926228073
   1037.572752101323      0.219187203747      0.298339940934      0.026613813565
   1037.597641775974      0.215362329409      0.201283051976      0.030171398320
   1037.622531450626      0.168823754022      0.108520791273      0.042164213382
   1037.647421125278      0.102648513881      0.047593090202      0.054718079215
   1037.672310799930      0.045974213841      0.018439243632      0.050693235557
   1037.697200474582      0.016203581197      0.008531179491      0.032666432554
```

In the strongest row the mean of xx, yy and zz is 0.183, so before any further broadening σ = 1037.5 eV × (0.183/40000) × 2052 Å³/(ħc = 1973.3 eV Å) = 0.494 Mb, as 1 Å² is 100 Mb. The table's scale differs from the bands' by a constant, and on theirs that row is at 3.80 eV.

With the PAW file's arbitrary constant, the hole changes the energy by (-879.828) − (-696.342) = -183.487 eV, and the lowest empty level is at 2.693 eV. So on the scale with that constant, which isn't the photon's energy, the transitions begin at -180.794 eV. This site stands for Na3, Na4.

A hole in Sb1's 1s shell, on a 2×2×2 mesh. The settings with the hole are below, and then the last cycles without it and with it.

```
ENCUT = 450
LREAL = Auto
NBANDS = 88
ISMEAR = 0
SIGMA = 0.03
NELECT = 154.0
METAGGA = R2SCAN
ICORELEVEL = 2
CLNT = 2
CLN = 1
CLL = 0
CLZ = 1

       N       E                     dE             d eps       ncg     rms          rms(c)
DAV:   6    -0.696387592133E+03    0.30293E-03   -0.20362E-03  1545   0.105E-01    0.730E-02
DAV:   7    -0.696387606138E+03   -0.14005E-04   -0.75549E-05   810   0.316E-02
   1 F= -.69638761E+03 E0= -.69638761E+03  d E =-.196161E-18
the core state eigenenergies are
  55-  1s -30411.4786  2s  -4646.9554  2p  -4177.2745  3s   -915.8424  3p   -761.5322
       3d   -526.1895  4s   -148.7922  4p   -101.0259

       N       E                     dE             d eps       ncg     rms          rms(c)
DAV:  16    -0.464123968930E+03   -0.83691E-03   -0.94735E-03  1275   0.217E-01    0.249E-01
DAV:  17    -0.464123938410E+03    0.30520E-04   -0.40150E-04  1410   0.108E-01
   1 F= -.46412394E+03 E0= -.46412394E+03  d E =-.921141E-32
```

The transitions use 1260 bands on a 2×2×2 mesh, and are amplified 4e+07 times. These are VASP's rows round the strongest, with the energy in eV on its own scale and ε₂ along xx, yy and zz, cut of the off-diagonal columns, which aren't used:

```
  30316.151566192304      0.154762866761      0.183974781366      0.089782902806
  30316.176387964544      0.149982826993      0.185174755952      0.081219899787
  30316.201209736784      0.177634891403      0.209806402622      0.116667208581
  30316.226031509021      0.222953865795      0.263189960959      0.204634008167
  30316.250853281261      0.311515428929      0.318408492942      0.307411498704
  30316.275675053501      0.442329867620      0.354673173766      0.330305936286
  30316.300496825741      0.511295396849      0.377405636596      0.245716423514
  30316.325318597981      0.429615774790      0.379809557980      0.137061940588
  30316.350140370218      0.288986531310      0.352217522767      0.070983126988
  30316.374962142458      0.237632213463      0.323079109254      0.047112851257
  30316.399783914698      0.262220437898      0.300140896234      0.052069742105
  30316.424605686938      0.275749818441      0.275956426841      0.078188344854
  30316.449427459174      0.317136462162      0.283779639866      0.104189066803
```

In the strongest row the mean of xx, yy and zz is 0.378, so before any further broadening σ = 30316.3 eV × (0.378/4e+07) × 2052 Å³/(ħc = 1973.3 eV Å) = 0.0298 Mb, as 1 Å² is 100 Mb. The table's scale differs from the bands' by a constant, and on theirs that row is at 17.87 eV.

With the PAW file's arbitrary constant, the hole changes the energy by (-464.124) − (-696.388) = 232.264 eV, and the lowest empty level is at 2.794 eV. So on the scale with that constant, which isn't the photon's energy, the transitions begin at 235.058 eV. This site stands for Sb1.

### Na2O, a competing phase

Within 0.02 Å its space group is Fm-3m, and its cell of 3 atoms has these vectors in Å, which fix x, y and z: a₁ = (0.0000, 2.7297, 2.7297); a₂ = (2.7297, 0.0000, 2.7297); a₃ = (2.7297, 2.7297, 0.0000). Each atom's number in VASP's tables for this cell (a supercell has its own), its site and its fractional coordinates are:

```
  1 O1    0.00000 0.00000 0.00000
  2 Na1   0.25000 0.25000 0.25000
  3 Na1   0.75000 0.75000 0.75000
```

| Site | Atoms in the cell | Neighbours (within 1.2 times either atom's nearest, as they are or scaled by covalent radii, with no atom but hydrogen between; a cation among anions lists only those) |
| --- | --- | --- |
| O1 | 1 | 8 Na at 2.36 Å |
| Na1 | 2 | 4 O at 2.36 Å |

Its holes are made in a supercell of 39 atoms, in which a hole's images lie at least 8.6 Å away. The electron leaves the cell, whose charge a uniform background cancels.

With this electronic permittivity, from r²SCAN for independent particles, the images' energy is 0.933 eV.

```
  frequency dependent      REAL DIELECTRIC FUNCTION (independent particle, no local field effects) density-density
     E(ev)        X           Y           Z          XY          YZ          ZX
  --------------------------------------------------------------------------------------------------------------
    0.000000    2.752240    2.752240    2.752240   -0.000000   -0.000000   -0.000000
```

A hole in O1's 1s shell, on a 3×3×3 mesh. The settings with the hole are below, and then the last cycles without it and with it.

```
ENCUT = 450
LREAL = Auto
NBANDS = 60
ISMEAR = 0
SIGMA = 0.03
METAGGA = R2SCAN
ICORELEVEL = 2
CLNT = 1
CLN = 1
CLL = 0
CLZ = 1
NELECT = 104.0

       N       E                     dE             d eps       ncg     rms          rms(c)
DAV:   9    -0.226122621786E+03    0.19261E-03   -0.72334E-04  1208   0.255E-01    0.363E-02
DAV:  10    -0.226122627378E+03   -0.55913E-05   -0.14922E-04   580   0.497E-02
   1 F= -.22612263E+03 E0= -.22612263E+03  d E =-.475035E-15
the core state eigenenergies are
   1-  1s   -515.0908

       N       E                     dE             d eps       ncg     rms          rms(c)
DAV:  19    -0.356627503718E+03    0.17743E-03   -0.43306E-04   736   0.698E-02    0.430E-02
DAV:  20    -0.356627498780E+03    0.49380E-05   -0.26878E-05   472   0.315E-02
   1 F= -.35662750E+03 E0= -.35662750E+03  d E =-.132804E-20
```

The transitions use 352 bands on a 4×4×4 mesh, and are amplified 10000 times. These are VASP's rows round the strongest, with the energy in eV on its own scale and ε₂ along xx, yy and zz, cut of the off-diagonal columns, which aren't used:

```
    520.489194818443      0.818576956815      0.818576956815      0.818576956815
    520.509102895317      0.953961340810      0.953961340810      0.953961340810
    520.529010972191      1.020110577265      1.020110577265      1.020110577265
    520.548919049065      1.094260519578      1.094260519578      1.094260519578
    520.568827125939      1.316399896604      1.316399896604      1.316399896604
    520.588735202813      1.662664865205      1.662664865205      1.662664865205
    520.608643279687      1.900535206758      1.900535206758      1.900535206758
    520.628551356562      1.818267429007      1.818267429007      1.818267429007
    520.648459433436      1.437252915351      1.437252915351      1.437252915351
    520.668367510310      0.975706973169      0.975706973169      0.975706973169
    520.688275587184      0.664045064344      0.664045064344      0.664045064344
    520.708183664058      0.589893080224      0.589893080224      0.589893080224
    520.728091740932      0.669831421607      0.669831421607      0.669831421607
```

In the strongest row the mean of xx, yy and zz is 1.9, so before any further broadening σ = 520.6 eV × (1.9/10000) × 529 Å³/(ħc = 1973.3 eV Å) = 2.65 Mb, as 1 Å² is 100 Mb. The table's scale differs from the bands' by a constant, and on theirs that row is at 5.90 eV.

With the PAW file's arbitrary constant, the hole changes the energy by (-356.627) − (-226.123) = -130.505 eV, and the lowest empty level is at 3.378 eV. So on the scale with that constant, which isn't the photon's energy, the transitions begin at -127.127 eV. This site stands for O1.

A hole in Na1's 1s shell, on a 3×3×3 mesh. The settings with the hole are below, and then the last cycles without it and with it.

```
ENCUT = 450
LREAL = Auto
NBANDS = 63
ISMEAR = 0
SIGMA = 0.03
NELECT = 110.0
METAGGA = R2SCAN
ICORELEVEL = 2
CLNT = 2
CLN = 1
CLL = 0
CLZ = 1

       N       E                     dE             d eps       ncg     rms          rms(c)
DAV:   7    -0.226078841771E+03    0.12637E-03   -0.13899E-03   833   0.121E-01    0.306E-02
DAV:   8    -0.226078823001E+03    0.18770E-04   -0.36755E-05   529   0.399E-02
   1 F= -.22607882E+03 E0= -.22607882E+03  d E =-.109997E-11
the core state eigenenergies are
  14-  1s  -1044.8053  2s    -54.0694

       N       E                     dE             d eps       ncg     rms          rms(c)
DAV:  12    -0.410648804017E+03    0.21574E-03   -0.70359E-04   938   0.119E-01    0.270E-02
DAV:  13    -0.410648816128E+03   -0.12111E-04   -0.19965E-04   776   0.626E-02
   1 F= -.41064882E+03 E0= -.41064882E+03  d E =-.129705E-41
```

The transitions use 368 bands on a 4×4×4 mesh, and are amplified 40000 times. These are VASP's rows round the strongest, with the energy in eV on its own scale and ε₂ along xx, yy and zz, cut of the off-diagonal columns, which aren't used:

```
   1039.403084034289      0.259535103855      0.259535103855      0.259535103855
   1039.427988136769      0.231927372375      0.231927372375      0.231927372375
   1039.452892239250      0.303216589204      0.303216589204      0.303216589204
   1039.477796341730      0.477005716055      0.477005716055      0.477005716055
   1039.502700444210      0.700431207841      0.700431207841      0.700431207841
   1039.527604546691      0.876657560510      0.876657560510      0.876657560510
   1039.552508649171      0.927266701669      0.927266701669      0.927266701669
   1039.577412751651      0.821707830908      0.821707830908      0.821707830908
   1039.602316854132      0.578861109193      0.578861109193      0.578861109193
   1039.627220956612      0.313219491750      0.313219491750      0.313219491750
   1039.652125059092      0.172372762666      0.172372762666      0.172372762666
   1039.677029161572      0.216465910332      0.216465910332      0.216465910332
   1039.701933264053      0.381447369070      0.381447369070      0.381447369070
```

In the strongest row the mean of xx, yy and zz is 0.927, so before any further broadening σ = 1039.6 eV × (0.927/40000) × 529 Å³/(ħc = 1973.3 eV Å) = 0.646 Mb, as 1 Å² is 100 Mb. The table's scale differs from the bands' by a constant, and on theirs that row is at 5.80 eV.

With the PAW file's arbitrary constant, the hole changes the energy by (-410.649) − (-226.079) = -184.570 eV, and the lowest empty level is at 3.190 eV. So on the scale with that constant, which isn't the photon's energy, the transitions begin at -181.380 eV. This site stands for Na1.

### The spectra

Each is the mean over directions and sites, broadened by a Gaussian of 0.7 eV and a Lorentzian of 0.4 eV. Energies are counted from where the reference's curve first reaches half its greatest height. Two crystals' maxima need not be the same features. So the reference's whole curve is moved, in steps of 0.01 eV up to 4 either way, and scaled, until it fits the other best by least squares, leaving out the last 4 eV. The misfit is the root mean square of what is left, as a share of the curve's own, and the shift is given only where that is under 15%. Transitions are kept up to 20 eV above the lowest empty level, or until bands run out, so an edge with weak low states ends soon after its main peak. A charged cell's images would raise a tightly bound final state by their energy and lower a free one by as much, so they aren't corrected for. The error bar is the largest of the difference between two crystals' image energies, the fit's own uncertainty, taken as half the range of shifts whose misfit is within a tenth of the best, and the spectra's step of 0.05 eV.

#### O

The curves' zero, the half height of Na2O's, lies at -124.97 eV on the scale with the file's constant. The cross-sections are in Mb per atom.

| Energy (eV) | Na5SbO (S1) | Na2O |
| --- | --- | --- |
| -5.45 | 0.00325 | 0.00205 |
| -5.20 | 0.00399 | 0.00286 |
| -4.95 | 0.00475 | 0.00353 |
| -4.70 | 0.00564 | 0.00435 |
| -4.45 | 0.00666 | 0.00524 |
| -4.20 | 0.00784 | 0.00603 |
| -3.95 | 0.00931 | 0.00689 |
| -3.70 | 0.0113 | 0.00786 |
| -3.45 | 0.0137 | 0.00902 |
| -3.20 | 0.017 | 0.0105 |
| -2.95 | 0.0218 | 0.0123 |
| -2.70 | 0.0295 | 0.0149 |
| -2.45 | 0.0438 | 0.0188 |
| -2.20 | 0.0729 | 0.0251 |
| -1.95 | 0.13 | 0.0349 |
| -1.70 | 0.222 | 0.0497 |
| -1.45 | 0.329 | 0.0717 |
| -1.20 | 0.409 | 0.106 |
| -0.95 | 0.446 | 0.163 |
| -0.70 | 0.466 | 0.261 |
| -0.45 | 0.503 | 0.409 |
| -0.20 | 0.556 | 0.599 |
| +0.05 | 0.601 | 0.798 |
| +0.30 | 0.622 | 0.938 |
| +0.55 | 0.616 | 0.956 |
| +0.80 | 0.586 | 0.873 |
| +1.05 | 0.548 | 0.763 |
| +1.30 | 0.518 | 0.642 |
| +1.55 | 0.504 | 0.492 |
| +1.80 | 0.515 | 0.34 |
| +2.05 | 0.539 | 0.228 |
| +2.30 | 0.547 | 0.161 |
| +2.55 | 0.535 | 0.132 |
| +2.80 | 0.527 | 0.138 |
| +3.05 | 0.531 | 0.182 |
| +3.30 | 0.541 | 0.271 |
| +3.55 | 0.553 | 0.415 |
| +3.80 | 0.58 | 0.63 |
| +4.05 | 0.626 | 0.92 |
| +4.30 | 0.667 | 1.23 |
| +4.55 | 0.671 | 1.46 |
| +4.80 | 0.635 | 1.51 |
| +5.05 | 0.578 | 1.36 |
| +5.30 | 0.521 | 1.13 |
| +5.55 | 0.484 | 0.946 |
| +5.80 | 0.473 | 0.823 |
| +6.05 | 0.48 | 0.725 |
| +6.30 | 0.485 | 0.645 |
| +6.55 | 0.485 | 0.585 |
| +6.80 | 0.486 | 0.53 |
| +7.05 | 0.503 | 0.471 |
| +7.30 | 0.545 | 0.409 |
| +7.55 | 0.599 | 0.354 |
| +7.80 | 0.636 | 0.304 |
| +8.05 | 0.644 | 0.257 |
| +8.30 | 0.635 | 0.216 |
| +8.55 | 0.627 | 0.191 |
| +8.80 | 0.625 | 0.181 |
| +9.05 | 0.631 | 0.185 |
| +9.30 | 0.645 | 0.204 |
| +9.55 | 0.663 | 0.244 |
| +9.80 | 0.683 | 0.318 |
| +10.05 | 0.701 | 0.435 |
| +10.30 | 0.716 | 0.593 |
| +10.55 | 0.734 | 0.773 |
| +10.80 | 0.756 | 0.929 |
| +11.05 | 0.772 | 0.99 |
| +11.30 | 0.766 | 0.92 |
| +11.55 | 0.728 | 0.769 |
| +11.80 | 0.672 | 0.639 |
| +12.05 | 0.621 | 0.596 |
| +12.30 | 0.588 | 0.634 |
| +12.55 | 0.568 | 0.699 |
| +12.80 | 0.557 | 0.752 |
| +13.05 | 0.561 | 0.805 |
| +13.30 | 0.58 | 0.868 |
| +13.55 | 0.604 | 0.906 |
| +13.80 | 0.617 | 0.879 |
| +14.05 | 0.616 | 0.796 |
| +14.30 | 0.608 | 0.699 |
| +14.55 | 0.602 | 0.604 |
| +14.80 | 0.597 | 0.514 |
| +15.05 | 0.591 | 0.437 |
| +15.30 | 0.585 | 0.376 |
| +15.55 | 0.58 | 0.338 |
| +15.80 | 0.572 | 0.334 |
| +16.05 | 0.565 | 0.371 |
| +16.30 | 0.56 | 0.461 |
| +16.55 |  | 0.606 |

#### Na

The curves' zero, the half height of Na3Sb's, lies at -179.99 eV on the scale with the file's constant. The cross-sections are in Mb per atom.

| Energy (eV) | Na5SbO (S1) | Na3Sb | Na2O |
| --- | --- | --- | --- |
| -4.40 | 0.000781 | 0.000696 | 0.000505 |
| -4.15 | 0.000942 | 0.000864 | 0.000687 |
| -3.90 | 0.00112 | 0.00105 | 0.000836 |
| -3.65 | 0.00132 | 0.00127 | 0.000961 |
| -3.40 | 0.00157 | 0.00156 | 0.0011 |
| -3.15 | 0.00187 | 0.00189 | 0.00124 |
| -2.90 | 0.00223 | 0.00225 | 0.0014 |
| -2.65 | 0.00267 | 0.00269 | 0.0016 |
| -2.40 | 0.00328 | 0.00322 | 0.00184 |
| -2.15 | 0.00409 | 0.00394 | 0.00214 |
| -1.90 | 0.00527 | 0.00494 | 0.00254 |
| -1.65 | 0.00724 | 0.0064 | 0.00309 |
| -1.40 | 0.011 | 0.00885 | 0.00392 |
| -1.15 | 0.0183 | 0.0137 | 0.00516 |
| -0.90 | 0.0303 | 0.0237 | 0.00689 |
| -0.65 | 0.0454 | 0.0406 | 0.00924 |
| -0.40 | 0.063 | 0.0624 | 0.0129 |
| -0.15 | 0.0839 | 0.0856 | 0.02 |
| +0.10 | 0.106 | 0.108 | 0.0341 |
| +0.35 | 0.125 | 0.123 | 0.0585 |
| +0.60 | 0.14 | 0.13 | 0.0951 |
| +0.85 | 0.151 | 0.133 | 0.145 |
| +1.10 | 0.154 | 0.138 | 0.198 |
| +1.35 | 0.149 | 0.146 | 0.23 |
| +1.60 | 0.142 | 0.157 | 0.218 |
| +1.85 | 0.137 | 0.17 | 0.172 |
| +2.10 | 0.135 | 0.183 | 0.12 |
| +2.35 | 0.136 | 0.193 | 0.0813 |
| +2.60 | 0.138 | 0.191 | 0.0573 |
| +2.85 | 0.141 | 0.177 | 0.0432 |
| +3.10 | 0.148 | 0.157 | 0.0371 |
| +3.35 | 0.158 | 0.144 | 0.0388 |
| +3.60 | 0.169 | 0.141 | 0.0482 |
| +3.85 | 0.175 | 0.143 | 0.0682 |
| +4.10 | 0.179 | 0.143 | 0.107 |
| +4.35 | 0.179 | 0.141 | 0.168 |
| +4.60 | 0.175 | 0.142 | 0.238 |
| +4.85 | 0.169 | 0.144 | 0.287 |
| +5.10 | 0.164 | 0.144 | 0.298 |
| +5.35 | 0.161 | 0.144 | 0.283 |
| +5.60 | 0.16 | 0.143 | 0.266 |
| +5.85 | 0.158 | 0.14 | 0.259 |
| +6.10 | 0.155 | 0.136 | 0.27 |
| +6.35 | 0.151 | 0.133 | 0.303 |
| +6.60 | 0.146 | 0.13 | 0.339 |
| +6.85 | 0.141 | 0.129 | 0.35 |
| +7.10 | 0.136 | 0.132 | 0.328 |
| +7.35 | 0.131 | 0.136 | 0.283 |
| +7.60 | 0.128 | 0.138 | 0.234 |
| +7.85 | 0.128 | 0.138 | 0.187 |
| +8.10 | 0.13 | 0.139 | 0.147 |
| +8.35 | 0.134 | 0.14 | 0.119 |
| +8.60 | 0.136 | 0.141 | 0.105 |
| +8.85 | 0.136 | 0.146 | 0.102 |
| +9.10 | 0.133 | 0.155 | 0.104 |
| +9.35 | 0.131 | 0.164 | 0.114 |
| +9.60 | 0.131 | 0.165 | 0.132 |
| +9.85 | 0.133 | 0.156 | 0.154 |
| +10.10 | 0.136 | 0.145 | 0.175 |
| +10.35 | 0.138 | 0.138 | 0.191 |
| +10.60 | 0.14 | 0.137 | 0.198 |
| +10.85 | 0.141 | 0.139 | 0.195 |
| +11.10 | 0.141 | 0.144 | 0.184 |
| +11.35 | 0.141 | 0.153 | 0.17 |
| +11.60 | 0.143 | 0.162 | 0.158 |
| +11.85 | 0.147 | 0.166 | 0.146 |
| +12.10 | 0.151 | 0.165 | 0.131 |
| +12.35 | 0.152 | 0.161 | 0.112 |
| +12.60 | 0.153 | 0.157 | 0.0941 |
| +12.85 | 0.154 | 0.153 | 0.0819 |
| +13.10 | 0.156 | 0.148 | 0.0779 |
| +13.35 | 0.158 | 0.14 | 0.0783 |
| +13.60 | 0.159 | 0.132 | 0.0772 |
| +13.85 | 0.161 | 0.13 | 0.0737 |
| +14.10 | 0.162 | 0.135 | 0.0715 |
| +14.35 | 0.163 | 0.143 | 0.0722 |
| +14.60 | 0.164 | 0.149 | 0.0747 |
| +14.85 | 0.166 | 0.151 | 0.0782 |
| +15.10 | 0.168 | 0.149 | 0.0821 |
| +15.35 | 0.168 | 0.146 | 0.0851 |
| +15.60 | 0.166 | 0.143 | 0.0859 |
| +15.85 | 0.162 | 0.14 | 0.0842 |
| +16.10 | 0.159 | 0.137 | 0.0823 |
| +16.35 | 0.156 | 0.136 | 0.0842 |
| +16.60 | 0.153 | 0.14 | 0.0931 |
| +16.85 | 0.149 | 0.147 | 0.111 |
| +17.10 | 0.147 | 0.151 | 0.141 |
| +17.35 | 0.145 | 0.149 | 0.175 |
| +17.60 | 0.143 | 0.145 |  |
| +17.85 |  | 0.141 |  |

#### Sb

The curves' zero, the half height of Na3Sb's, lies at 236.44 eV on the scale with the file's constant. The cross-sections are in Mb per atom.

| Energy (eV) | Na5SbO (S1) | Na3Sb |
| --- | --- | --- |
| -4.40 | 0.0000482 | 0.0000517 |
| -4.15 | 0.0000579 | 0.000063 |
| -3.90 | 0.00007 | 0.0000758 |
| -3.65 | 0.0000847 | 0.0000922 |
| -3.40 | 0.000101 | 0.000113 |
| -3.15 | 0.000119 | 0.000137 |
| -2.90 | 0.000141 | 0.000167 |
| -2.65 | 0.000166 | 0.000207 |
| -2.40 | 0.000197 | 0.000253 |
| -2.15 | 0.000239 | 0.000302 |
| -1.90 | 0.000296 | 0.000362 |
| -1.65 | 0.000383 | 0.000462 |
| -1.40 | 0.00052 | 0.000644 |
| -1.15 | 0.000767 | 0.00103 |
| -0.90 | 0.00124 | 0.00183 |
| -0.65 | 0.0021 | 0.0032 |
| -0.40 | 0.00349 | 0.00488 |
| -0.15 | 0.00535 | 0.00633 |
| +0.10 | 0.00727 | 0.00726 |
| +0.35 | 0.00873 | 0.00774 |
| +0.60 | 0.00967 | 0.00822 |
| +0.85 | 0.0103 | 0.0092 |
| +1.10 | 0.0106 | 0.0103 |
| +1.35 | 0.0104 | 0.0108 |
| +1.60 | 0.0101 | 0.0109 |
| +1.85 | 0.0102 | 0.0113 |
| +2.10 | 0.0104 | 0.012 |
| +2.35 | 0.0102 | 0.0125 |
| +2.60 | 0.00961 | 0.0122 |
| +2.85 | 0.00873 | 0.0112 |
| +3.10 | 0.008 | 0.0101 |
| +3.35 | 0.00791 | 0.0092 |
| +3.60 | 0.00867 | 0.00851 |
| +3.85 | 0.01 | 0.00845 |
| +4.10 | 0.0115 | 0.00897 |
| +4.35 | 0.0123 | 0.00947 |
| +4.60 | 0.0123 | 0.00965 |
| +4.85 | 0.0121 | 0.00943 |
| +5.10 | 0.0122 | 0.00876 |
| +5.35 | 0.0127 | 0.00794 |
| +5.60 | 0.0133 | 0.00728 |
| +5.85 | 0.0135 | 0.00684 |
| +6.10 | 0.013 | 0.00679 |
| +6.35 | 0.0123 | 0.00721 |
| +6.60 | 0.0115 | 0.00769 |
| +6.85 | 0.0107 | 0.00784 |
| +7.10 | 0.0101 | 0.00805 |
| +7.35 | 0.00972 | 0.009 |
| +7.60 | 0.0096 | 0.0106 |
| +7.85 | 0.00968 | 0.0119 |
| +8.10 | 0.00976 | 0.0125 |
| +8.35 | 0.00965 | 0.0126 |
| +8.60 | 0.00942 | 0.0123 |
| +8.85 | 0.00921 | 0.0116 |
| +9.10 | 0.00899 | 0.0107 |
| +9.35 | 0.0088 | 0.00975 |
| +9.60 | 0.00881 | 0.00912 |
| +9.85 | 0.00902 | 0.00898 |
| +10.10 | 0.00921 | 0.00932 |
| +10.35 | 0.0093 | 0.0101 |
| +10.60 | 0.00926 | 0.0111 |
| +10.85 | 0.00906 | 0.012 |
| +11.10 | 0.00877 | 0.0126 |
| +11.35 | 0.00854 | 0.0127 |
| +11.60 | 0.00843 | 0.0122 |
| +11.85 | 0.00836 | 0.0111 |
| +12.10 | 0.00826 | 0.00973 |
| +12.35 | 0.00808 | 0.00868 |
| +12.60 | 0.00794 | 0.00793 |
| +12.85 | 0.00798 | 0.00766 |
| +13.10 | 0.00819 | 0.00837 |
| +13.35 | 0.00848 | 0.0103 |
| +13.60 | 0.00882 | 0.0126 |
| +13.85 | 0.00912 | 0.0136 |
| +14.10 | 0.00937 | 0.0128 |
| +14.35 | 0.00958 | 0.0112 |
| +14.60 | 0.0097 | 0.00973 |
| +14.85 | 0.00983 | 0.00859 |
| +15.10 | 0.0101 | 0.00775 |
| +15.35 | 0.0103 | 0.00713 |
| +15.60 | 0.0103 | 0.00671 |
| +15.85 | 0.0101 | 0.00658 |
| +16.10 | 0.00973 | 0.0067 |
| +16.35 | 0.00922 | 0.00678 |
| +16.60 | 0.00869 | 0.00665 |
| +16.85 | 0.00819 | 0.00643 |
| +17.10 | 0.0077 | 0.00631 |
| +17.35 | 0.00724 | 0.00638 |
| +17.60 | 0.00686 |  |

| Element | Phase | Fitted shift (eV) | The fit's uncertainty (eV) | Difference of image energies (eV) |
| --- | --- | --- | --- | --- |
| Na | Na5SbO (S1) | +0.08 | 0.48 | 0.03 |

| Element | Phase | Reference | Up to five most prominent maxima, in eV (height in Mb) | Misfit to the reference (%) | Shift that aligns them (eV) |
| --- | --- | --- | --- | --- | --- |
| O | Na5SbO (S1) | Na2O | +0.4 (0.623), +4.4 (0.675), +11.1 (0.774), +13.9 (0.618) | 46.8 | shapes differ |
| O | Na2O | Na2O | +0.5 (0.964), +4.7 (1.52), +11.0 (0.99), +13.6 (0.906) | the reference |  |
| Na | Na5SbO (S1) | Na3Sb | +1.1 (0.154), +4.2 (0.179), +8.7 (0.137), +15.2 (0.168) | 14.8 | +0.08 ± 0.48 |
| Na | Na3Sb | Na3Sb | +2.4 (0.194), +9.5 (0.166), +11.9 (0.166), +14.8 (0.151), +17.1 (0.151) | the reference |  |
| Na | Na2O | Na3Sb | +1.4 (0.231), +5.0 (0.299), +6.8 (0.351), +10.6 (0.198) | 49.3 | shapes differ |
| Sb | Na5SbO (S1) | Na3Sb | +1.1 (0.0106), +5.8 (0.0135), +10.4 (0.0093), +15.5 (0.0103) | 26.6 | shapes differ |
| Sb | Na3Sb | Na3Sb | +2.4 (0.0125), +4.6 (0.00965), +8.3 (0.0126), +11.3 (0.0127), +13.8 (0.0136) | the reference |  |

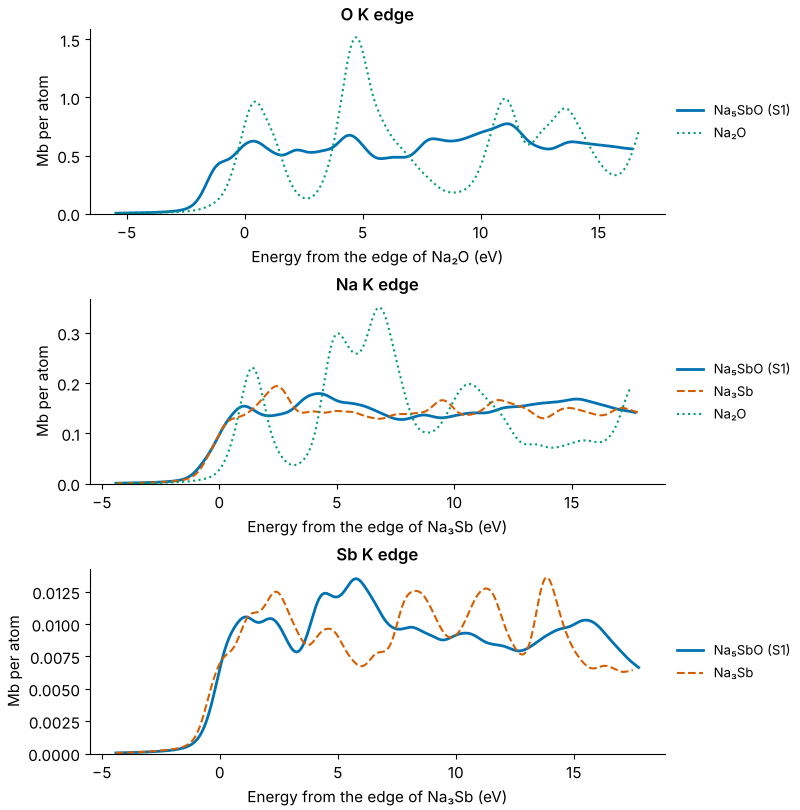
The K edges of a powder of Na5SbO (S1) and of its competing phases, with a whole core hole, in r²SCAN. Lines are broadened by a Gaussian of 0.7 eV and a Lorentzian of 0.4 eV. The hole's lifetime isn't included, and would blur a heavy element's edge much more.

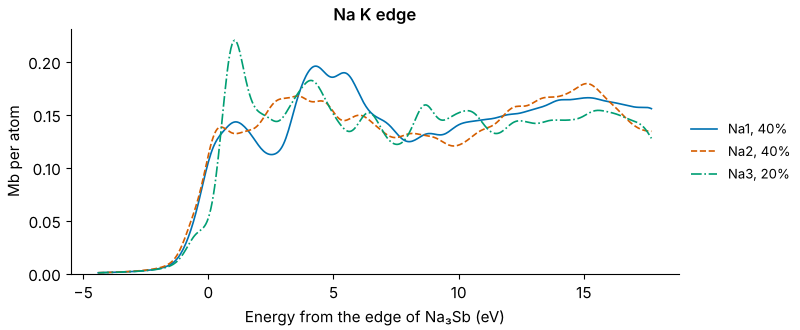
The K edges of single sites of Na5SbO (S1), each with the share of the element's atoms that it stands for.


Each is the whole time from the start to the converged result. Like runs can differ several times over from one machine to another.

```
```

## Surface energies, cleavage and equilibrium shape of Na₅SbO, polymorph S1

### Set-up

The slabs are cut from polymorph S1, as DFT relaxed it. Miller indices refer to the conventional Pnma cell with a = 5.921, b = 6.313 and c = 15.894 Å, α = 90.0°, β = 90.0° and γ = 90.0°.

A face's energy γ is what it costs to make a unit of its area, found from a slab with two faces: γ = (E_slab − N e_crystal)/2A, where the slab has N atoms and A is the area of one side. It sets which faces a crystal shows, where it cleaves, and how much small particles or thin films pay for their surface.

The many faces and cuts are ranked first in PET-MAD, an open machine-learned potential trained on r²SCAN, with the D3 dispersion correction added. The faces tried are the lattice's densest planes and those whose planes of atoms lie furthest apart. Each is cut between every two planes of atoms, through a plane whose atoms can be shared between the two sides, and along the path that breaks the weakest bonds, which needn't be flat. Every slab has the crystal's own composition. The lowest cuts are relaxed with their middle held, first in their own symmetry and then after a random shake of 0.1 Å.

### The ranking in PET-MAD

| Face | Spacing of lattice planes (Å) | Widest empty space between planes of atoms (Å) | Faces of its kind, with their opposites |
| --- | --- | --- | --- |
| (001) | 15.89 | 2.46 | 2 |
| (010) | 6.31 | 1.41 | 2 |
| (100) | 5.92 | 0.57 | 2 |
| (011) | 5.87 | 0.99 | 4 |
| (101) | 5.55 | 0.83 | 4 |
| (012) | 4.94 | 0.88 | 4 |
| (102) | 4.75 | 0.60 | 4 |
| (110) | 4.32 | 0.49 | 4 |
| (111) | 4.17 | 0.53 | 8 |
| (013) | 4.06 | 0.79 | 4 |
| (201) | 2.91 | 0.99 | 4 |

For the cuts that were relaxed the program returned the following, with energies in J/m². Each relaxation has at most 90 steps, and a shake is kept only if it gains over 0.02 J/m² and 4%. A result is rejected if an atom moves over 3 Å, atoms come too close, the slab swells by 2.4 Å or its surface energy falls below −0.03 J/m², which may also drop a real reconstruction. Broken bonds are counted for one surface cell, whose area is given. A bond's cutoff is put in the widest gap among that pair's distances in the crystal, between 1.15 and 1.4 times the shortest, which gives 2.90 Å for Na–O and 4.13 Å for Na–Sb.

| Face | Atoms | Area (Å²) | Like sides | Broken bonds | Largest move (Å) | As cut | Relaxed | Shaken |
| --- | --- | --- | --- | --- | --- | --- | --- | --- |
| (111) | 84 | 142.6 | yes | 16 Na–Sb, 4 Na–O | 0.39 | 0.570 | 0.518 | 0.518 |
| (001) | 28 | 37.4 | yes | 6 Na–Sb | 0.30 | 0.597 | 0.540 | 0.540 |
| (111) | 84 | 142.6 | no | 17 Na–Sb, 5 Na–O | 1.55 | 0.658 | 0.562 | 0.562 |
| (110) | 84 | 137.6 | yes | 20 Na–Sb, 4 Na–O | 2.74 | 0.866 | 0.567 | rejected |
| (111) | 84 | 142.6 | yes | 20 Na–Sb, 4 Na–O | 2.76 | 0.835 | 0.570 | 0.570 |
| (013) | 84 | 146.4 | yes | 20 Na–Sb, 4 Na–O | 0.52 | 0.660 | 0.595 | 0.595 |
| (013) | 84 | 146.4 | no | 19 Na–Sb, 5 Na–O | 0.57 | 0.711 | 0.623 | 0.623 |
| (013) | 84 | 146.4 | no | 18 Na–Sb, 6 Na–O | 0.59 | 0.761 | 0.652 | 0.652 |
| (101) | 56 | 107.1 | yes | 4 Na–O, 12 Na–Sb | 0.43 | 0.792 | 0.686 | 0.686 |
| (111) | 84 | 142.6 | yes | 20 Na–Sb, 4 Na–O | 2.30 | 0.873 | 0.695 | 0.695 |
| (100) | 56 | 100.3 | yes | 6 Na–O, 14 Na–Sb | 1.46 | 0.856 | 0.696 | 0.696 |
| (110) | 84 | 137.6 | yes | 8 Na–O, 18 Na–Sb | 1.85 | 0.981 | 0.707 | 0.707 |
| (100) | 56 | 100.3 | no | 14 Na–Sb, 6 Na–O | 1.51 | 0.854 | 0.714 | 0.714 |
| (102) | 112 | 250.3 | no | 14 Na–O, 34 Na–Sb | 1.02 | 0.879 | 0.726 | 0.726 |
| (102) | 56 | 125.1 | no | 7 Na–O, 17 Na–Sb | 1.02 | 0.879 | 0.726 | 0.726 |
| (100) | 56 | 100.3 | yes | 4 Na–O, 12 Na–Sb | 0.53 | 0.850 | 0.729 | 0.729 |
| (201) | 112 | 204.1 | no | 8 Na–O, 24 Na–Sb | 0.52 | 0.833 | 0.730 | 0.730 |
| (012) | 56 | 120.2 | yes | 18 Na–Sb, 4 Na–O | 0.52 | 0.881 | 0.740 | 0.740 |
| (201) | 112 | 204.1 | no | 11 Na–O, 29 Na–Sb | 1.58 | 0.903 | 0.759 | 0.759 |
| (012) | 56 | 120.2 | no | 15 Na–Sb, 7 Na–O | 2.55 | 0.922 | 0.761 | 0.761 |
| (100) | 56 | 100.3 | yes | 16 Na–Sb, 4 Na–O | 2.92 | 1.045 | 0.768 | 0.766 |
| (102) | 56 | 125.1 | yes | 18 Na–Sb, 4 Na–O | 1.01 | 0.911 | 0.779 | 0.779 |
| (101) | 56 | 107.1 | yes | 16 Na–Sb, 8 Na–O | 0.55 | 0.941 | 0.784 | 0.784 |
| (013) | 84 | 146.4 | no | 19 Na–Sb, 7 Na–O | 1.35 | 0.943 | 0.786 | 0.786 |
| (012) | 56 | 120.2 | yes | 16 Na–Sb, 6 Na–O | 1.14 | 0.905 | 0.787 | 0.787 |
| (011) | 56 | 101.3 | yes | 20 Na–Sb | 0.46 | 0.943 | 0.789 | 0.789 |
| (001) | 28 | 37.4 | yes | 4 Na–Sb, 4 Na–O | 2.58 | 1.160 | 0.889 | 0.791 |
| (011) | 56 | 101.3 | no | 19 Na–Sb, 1 Na–O | 2.35 | 0.955 | 0.798 | 0.798 |
| (011) | 56 | 101.3 | no | 16 Na–Sb, 6 Na–O | 2.00 | 1.024 | 0.804 | 0.804 |
| (011) | 56 | 101.3 | no | 18 Na–Sb, 2 Na–O | 2.24 | 0.976 | 0.806 | 0.806 |
| (011) | 56 | 101.3 | yes | 12 Na–O, 8 Na–Sb | 2.74 | 1.255 | 0.812 | 0.812 |
| (101) | 56 | 107.1 | no | 14 Na–Sb, 5 Na–O | 0.81 | 1.010 | 0.836 | 0.836 |
| (013) | 84 | 146.4 | yes | 24 Na–Sb, 8 Na–O | 2.20 | 1.078 | 0.839 | 0.839 |
| (101) | 56 | 107.1 | yes | 20 Na–Sb, 4 Na–O | 0.66 | 0.984 | 0.845 | 0.845 |
| (001) | 28 | 37.4 | no | 3 Na–O, 4 Na–Sb | 1.16 | 1.074 | 0.850 | 0.850 |
| (102) | 56 | 125.1 | yes | 4 Na–O, 24 Na–Sb | 1.86 | 1.085 | 0.851 | 0.851 |
| (101) | 56 | 107.1 | yes | 18 Na–Sb, 6 Na–O | 0.70 | 1.031 | 0.852 | 0.852 |
| (010) | 56 | 94.1 | no | 18 Na–Sb, 2 Na–O | 1.96 | 1.095 | 0.855 | 0.855 |
| (100) | 56 | 100.3 | no | 14 Na–Sb, 6 Na–O | 1.62 | 1.032 | 0.869 | 0.869 |
| (012) | 56 | 120.2 | no | 19 Na–Sb, 5 Na–O | 2.31 | 1.031 | 0.872 | 0.872 |
| (001) | 28 | 37.4 | no | 1 Na–O, 7 Na–Sb | 0.80 | 1.010 | 0.880 | 0.880 |
| (201) | 112 | 204.1 | yes | 36 Na–Sb, 8 Na–O | 0.75 | 1.036 | 0.906 | 0.889 |
| (010) | 56 | 94.1 | yes | 20 Na–Sb | 0.47 | 1.097 | 0.951 | 0.951 |
| (012) | 56 | 120.2 | yes | 26 Na–Sb | 0.39 | 1.065 | 0.996 | 0.996 |
| (111) | 84 | 142.6 | no | 6 Na–O, 18 Na–Sb |  | 0.813 | rejected | rejected |
| (110) | 84 | 137.6 | yes | 20 Na–Sb, 4 Na–O |  | 0.904 | rejected | rejected |
| (110) | 84 | 137.6 | no | 7 Na–O, 19 Na–Sb |  | 0.920 | rejected | rejected |
| (110) | 84 | 137.6 | yes | 20 Na–Sb, 8 Na–O |  | 1.066 | rejected | rejected |
| (010) | 112 | 188.2 | no | 38 Na–Sb, 2 Na–O |  | 1.090 | rejected | rejected |

A face's best cut is its lowest, though a tie within 5% goes to one with like sides, and then to the one with fewest atoms.

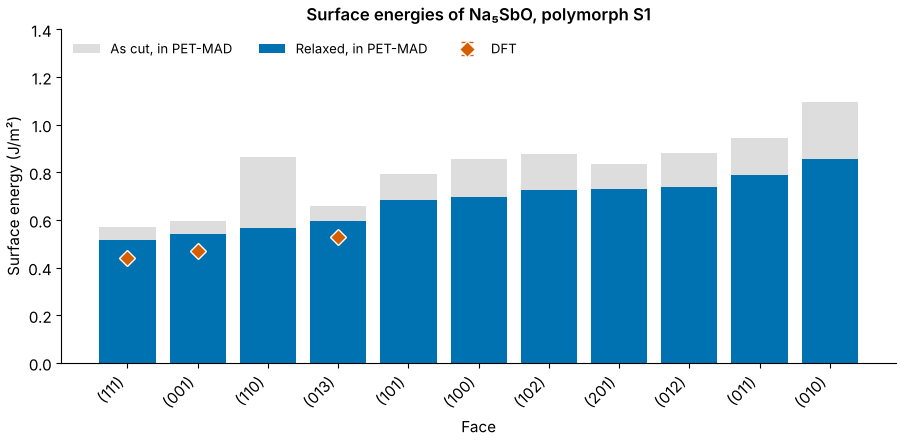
The energy of each face's best cut, before and after relaxing in PET-MAD, and in DFT for the faces that were run there, with their numerical errors where those are larger than the markers.

### The equilibrium shape

By Wulff's construction, the shape of least surface energy for its volume has each face at a distance from the centre in proportion to its γ. A face whose plane lies outside the others' doesn't appear. Where a slab's sides differ, both get their mean energy.

| Face | γ (J/m²) | Share of the area |
| --- | --- | --- |
| (111) | 0.518 | 69% |
| (001) | 0.540 | 18% |
| (110) | 0.567 | none |
| (013) | 0.595 | 12% |
| (101) | 0.686 | under 1% |
| (100) | 0.696 | under 1% |
| (102) | 0.726 | under 1% |
| (201) | 0.730 | none |
| (012) | 0.740 | none |
| (011) | 0.789 | none |
| (010) | 0.855 | none |

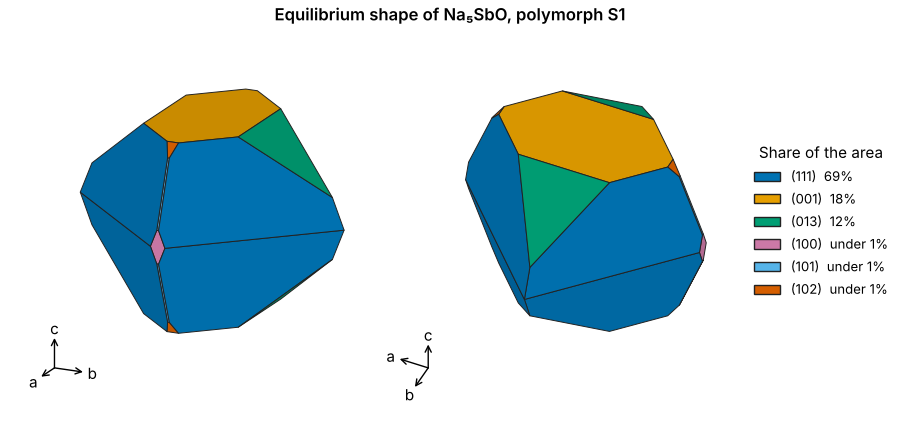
The equilibrium shape by Wulff's construction from PET-MAD's surface energies, seen from two directions. Faces that symmetry makes equal share a colour with their opposites, and the arrows are the cell's edges.

The mean over the area is Σ share × γ = 0.533 J/m², and the faces' spread about it is 6% of that. With the distances in units of γ, the shape has an area of 5.067 and a volume of 0.9008, so its shape factor A/V^(2/3) is 5.43, against (36π)^(1/3) = 4.84 for a sphere. The crystal has 21.22 Å³ an atom, so a particle whose volume is that of a cube of side L has a surface energy per atom of 33.29 meV/Å² × 5.43 × 21.22 Å³/L, which is 77 meV for 5 nm, 19 meV for 20 nm and 4 meV for 100 nm.

### Slabs in DFT

The faces (111), (001) and (013) are calculated in r²SCAN+rVV10, in VASP with a 600 eV cutoff. Each run starts from PET-MAD's slab. After each DFT point, the next geometry is the least of PET-MAD's energy with its slope corrected to DFT's forces, within 0.2 Å.

#### The (111) face

The slab has 84 atoms in 3 repeats of the crystal, and as cut is 12.0 Å thick between its outermost atoms, with 14.8 Å of vacuum. Its surface cell is 8.656 by 16.961 Å at 76.2°, with an area of 142.56 Å², and its k-mesh is 3×2×1. The cut breaks 16 Na–Sb bonds and 4 Na–O bonds in each surface cell. For speed the projectors are applied in real space, here and in the crystal's run. A symmetry turns one side into the other, so the slab has no dipole. The 30 atoms nearest the middle are held.

The crystal itself is calculated first, in a cell with the same surface vectors and a 3×2×6 mesh, so that errors of the mesh cancel. VASP printed:

```
  FREE ENERGIE OF THE ION-ELECTRON SYSTEM (eV)
  ---------------------------------------------------
  free  energy   TOTEN  =      -215.76584973 eV

  energy  without entropy=     -215.76584973  energy(sigma->0) =     -215.76584973

 POSITION                                       TOTAL-FORCE (eV/Angst)
 -----------------------------------------------------------------------------------
      8.81592      9.87487      0.72958         0.004006     -0.011788     -0.007630
      2.41943      1.62778      0.77395        -0.004006     -0.014029      0.000614
      0.39398      3.19737      3.43832        -0.004006      0.011788      0.007630
      6.79047     11.44446      3.39395         0.004006      0.014029     -0.000614
      2.11201     11.03720      1.02404        -0.001049      0.003362     -0.009146
      0.08656     10.29295      3.05963        -0.001049      0.001729     -0.009590
     -1.55796      2.03503      3.14386         0.001049     -0.003362      0.009146
      0.46749      2.77928      1.10827         0.001049     -0.001729      0.009590
      3.80620     -0.15330      1.08325         0.001578      0.013026     -0.003321
     -0.45876      5.12776      2.57956         0.006506     -0.010766     -0.004997
      5.40370     13.22553      3.08465        -0.001578     -0.013026      0.003321
      1.01281      7.94448      1.58835        -0.006506      0.010766      0.004997
      3.37825      7.36268      3.72929        -0.001578      0.009554      0.009457
      8.15937     13.15937      2.34754        -0.003627     -0.007966      0.001842
      3.07599      5.27942      1.04086         0.003627     -0.005938     -0.005621
     -2.48421     -0.73509      3.22419         0.006506      0.011814      0.001139
      5.83165      5.70955      0.43861         0.001578     -0.009554     -0.009457
      1.05054     -0.08714      1.82036         0.003627      0.007966     -0.001842
      6.13392      7.79281      3.12704        -0.003627      0.005938      0.005621
      3.03826     13.80733      0.94371        -0.006506     -0.011814     -0.001139
      4.66069     10.41034      3.33083         0.009755      0.000705      0.000633
      6.68614     10.79870      1.19853         0.009755     -0.000928      0.000189
      4.54921      2.66189      0.83707        -0.009755     -0.000705     -0.000633
      2.52376      2.27353      2.96937        -0.009755      0.000928     -0.000189
      4.88591      4.49025      3.60845        -0.002610     -0.021440     -0.002943
      6.91136      0.42660      0.26633        -0.002610      0.019980      0.008313
      4.32399      8.58199      0.55945         0.002610      0.021440      0.002943
      2.29854     12.64563      3.90157         0.002610     -0.019980     -0.008313
 -----------------------------------------------------------------------------------
    total drift:                               -0.000183     -0.001444     -0.000351
```

Its 28 atoms have −215.7658 eV, or −7.70592 eV each, and its largest force is 0.022 eV/Å. Those leftover forces are taken off the slab's, and the work that they do is added back to its energy, so that only the face moves the atoms.

The slab's point 1:

```
       N       E                     dE             d eps       ncg     rms          rms(c)
DAV:   1    -0.639412931105E+03   -0.63941E+03   -0.15269E+01  4125   0.140E+01    0.263E+00
DAV:   2    -0.639534394209E+03   -0.12146E+00   -0.26117E+00  6960   0.771E+00    0.192E+00
DAV:   3    -0.639451731196E+03    0.82663E-01   -0.26558E-01  5400   0.159E+00    0.106E+00
DAV:   4    -0.639443420105E+03    0.83111E-02   -0.20931E-01  5445   0.137E+00    0.106E+00
DAV:   5    -0.639430690339E+03    0.12730E-01   -0.21680E-02  6645   0.627E-01    0.704E-01
DAV:   6    -0.639421701568E+03    0.89888E-02   -0.75755E-02  4245   0.101E+00    0.404E-01
DAV:   7    -0.639427653882E+03   -0.59523E-02   -0.77788E-02  5985   0.612E-01    0.603E-01
DAV:   8    -0.639426267952E+03    0.13859E-02   -0.37209E-03  4530   0.150E-01    0.538E-01
DAV:   9    -0.639420956168E+03    0.53118E-02   -0.39272E-03  3600   0.200E-01    0.321E-01
DAV:  10    -0.639419470149E+03    0.14860E-02   -0.37928E-02  5670   0.397E-01    0.218E-01
DAV:  11    -0.639420207506E+03   -0.73736E-03   -0.67494E-03  5160   0.208E-01    0.269E-01
DAV:  12    -0.639420319120E+03   -0.11161E-03   -0.31640E-04  3960   0.640E-02    0.283E-01
DAV:  13    -0.639421114671E+03   -0.79555E-03   -0.42702E-04  3990   0.668E-02    0.345E-01
DAV:  14    -0.639420236787E+03    0.87788E-03   -0.78565E-04  3810   0.104E-01    0.291E-01
DAV:  15    -0.639420717130E+03   -0.48034E-03   -0.42991E-04  4005   0.113E-01    0.324E-01
DAV:  16    -0.639421054181E+03   -0.33705E-03   -0.55893E-04  3945   0.784E-02    0.375E-01
DAV:  17    -0.639421082095E+03   -0.27914E-04   -0.15786E-04  3900   0.483E-02    0.384E-01
DAV:  18    -0.639420969586E+03    0.11251E-03   -0.12026E-05  2865   0.402E-02    0.384E-01
DAV:  19    -0.639420557387E+03    0.41220E-03   -0.59606E-05  3075   0.592E-02    0.359E-01
DAV:  20    -0.639420616248E+03   -0.58861E-04   -0.64404E-05  3450   0.452E-02    0.360E-01
DAV:  21    -0.639420610512E+03    0.57354E-05   -0.82990E-06  2820   0.256E-02
   1 F= -.63942061E+03 E0= -.63942061E+03  d E =-.112331E-22

  FREE ENERGIE OF THE ION-ELECTRON SYSTEM (eV)
  ---------------------------------------------------
  free  energy   TOTEN  =      -639.42061051 eV

  energy  without entropy=     -639.42061051  energy(sigma->0) =     -639.42061051

 POSITION                                       TOTAL-FORCE (eV/Angst)
 -----------------------------------------------------------------------------------
      6.80192     11.51766      8.50867         0.002493     -0.004016     -0.061010
      9.06175      3.22871      8.65323         0.040412     -0.030389     -0.027791
      4.73458      8.67750      9.81091        -0.001280     -0.002553     -0.053043
      6.99027      0.47526      9.94543        -0.018288     -0.003599      0.001554
      2.73957     10.31184     12.62431         0.103552     -0.076740     -0.070417
      4.99893      2.06475     12.66868         0.000235     -0.025020      0.069654
      9.36997      7.60964     14.12784        -0.001645      0.026871     -0.070847
      7.02438     15.83262     14.17221        -0.103801      0.076729      0.070038
      7.37864      9.19914     16.85109         0.017377      0.003306     -0.003261
      0.97847      0.99689     16.98561         0.001309      0.002138      0.052267
      5.30715      6.44568     18.14329        -0.041165      0.027163      0.027680
     11.61789     14.62681     18.28785        -0.003017      0.004394      0.061720
      8.14184     13.11807      7.57740         0.005248     -0.005921     -0.002991
      8.35438      5.04265      7.64391        -0.017382     -0.001897     -0.004899
      2.39274      2.34296      7.88775        -0.015868      0.016798      0.027300
      8.74953     10.28713      8.19279        -0.007810      0.004895      0.050900
      5.28561     13.29669      8.29530        -0.020486     -0.008170     -0.008292
      6.14186      7.43412      8.35114        -0.023342      0.022508      0.037817
      7.15430      2.14482      8.29985        -0.015450     -0.002148     -0.013664
     10.05630     15.63579      8.35402         0.026362      0.016460      0.035902
      4.77831     10.47891      8.35565        -0.043906     -0.018591      0.004595
      3.21103      7.18611      8.84075         0.014565      0.040739      0.003058
      1.79734      4.49464      9.83057         0.034663     -0.011307     -0.036301
      0.52955      1.48411     10.06992        -0.018612     -0.002253     -0.035184
      7.63682     12.67582     10.27011        -0.004049      0.020721     -0.006108
      6.69904      9.87536     10.23815        -0.007345     -0.036449     -0.025778
      7.66608      4.20931     10.34002        -0.010889     -0.003864     -0.057272
      3.78710     15.19492     10.29486        -0.014754      0.003710     -0.033807
      5.04066      1.64546     10.34186         0.007137     -0.000129     -0.079134
      2.64610      9.66623     10.40261         0.013515     -0.019872     -0.059388
      5.50832      6.78133     10.90302        -0.009887      0.001605     -0.051306
      9.70639     15.25032     11.05072        -0.036539     -0.024641      0.111261
      4.10846     12.02676     11.57790        -0.046366      0.049727      0.030395
      4.14619      3.99515     11.80991         0.040644     -0.047582      0.065159
      7.12871      1.14092     12.19973        -0.044471     -0.007190     -0.124711
      4.69151      9.16034     12.28999        -0.007262      0.031117      0.000404
     10.00865     12.09292     12.31501         0.033278     -0.017377     -0.014463
      2.08301      6.66020     12.35740        -0.010340      0.024704      0.046022
      3.04699      0.90242     12.37422        -0.006007     -0.017226      0.000734
      6.17165     14.60236     12.45455        -0.025709      0.019513     -0.012834
      9.26564      9.27773     12.56119         0.020745      0.037358     -0.039505
      7.98320      6.23007     12.95965        -0.013989      0.014700      0.024909
      6.38570      3.44433     13.83687         0.035721     -0.027362     -0.024200
      5.10326      0.39667     14.23533         0.011851     -0.036281      0.024652
      3.59231     11.54210     14.34197         0.011265     -0.027747      0.005738
      2.66606      8.77198     14.42230        -0.007883      0.020635      0.010578
      3.63004      3.01420     14.43912         0.025609     -0.013638     -0.038664
      8.41115     14.05154     14.48151        -0.018464      0.010497      0.013777
      1.02154      0.51406     14.50653         0.015280     -0.036549     -0.007593
      7.24019      8.53348     14.59679         0.027818     -0.001730      0.138857
      1.56685      5.67925     14.98661        -0.058858      0.054597     -0.062292
      5.65549     14.11771     15.21862         0.043620     -0.046438     -0.027423
      8.71342     10.89415     15.74580         0.045038      0.012280     -0.115108
      8.86058      2.89307     15.89350         0.001081      0.015522      0.039733
      3.06695      0.00817     16.39391         0.001226     -0.001773      0.058715
      9.32824      8.02893     16.45466        -0.015433      0.001764      0.079063
      5.97685     10.94955     16.50166         0.010006      0.007977      0.038185
      6.70282      5.46508     16.45650         0.009665      0.011105      0.055033
     11.72077     16.26910     16.55837         0.002898      0.045863      0.028984
     10.78298     13.46865     16.52641         0.013901     -0.011208      0.019281
      5.18350      8.19028     16.72660         0.009383     -0.001198      0.036890
      3.91571      5.17976     16.96595        -0.018450     -0.003962      0.040714
      2.50202      2.48829     17.95577         0.008578     -0.045703     -0.001698
      4.98564     15.66556     18.44087         0.026320      0.021970     -0.009418
      8.36351     10.50868     18.44250        -0.000188     -0.022454     -0.045431
      7.21461      7.52958     18.49667        -0.007377      0.014925      0.010686
      8.22705      2.24028     18.44538        -0.003864     -0.013811     -0.035332
      4.47834     12.84777     18.50122         0.004706      0.013288      0.006943
      9.67027     15.85734     18.60373        -0.006252      0.010318     -0.043152
      3.32031      7.33144     18.90877         0.033124     -0.034179     -0.028614
      6.01452      4.63175     19.15261         0.012164      0.002960      0.006338
     10.27796     13.02640     19.21912        -0.002038      0.005304     -0.007865
      4.85662      4.44774      8.74946         0.052055      0.071876     -0.054858
     10.92735     12.58503      8.98344        -0.040343      0.054586      0.024652
      6.90307     15.76083      9.50002         0.044844     -0.038216     -0.050268
      8.90650      7.46284      9.79423        -0.067283     -0.037759      0.018144
      0.83501      3.35764     12.83881         0.030805     -0.089861      0.059892
      6.90349     11.51302     13.13193        -0.064488     -0.120891      0.039105
     11.51631     14.63145     13.66459         0.063667      0.119604     -0.038312
      4.87804      6.31676     13.95771        -0.031180      0.089240     -0.058993
      5.46240      2.21155     17.00229         0.067104      0.036837     -0.018122
      2.86088     10.38364     17.29650        -0.045592      0.038482      0.050592
      7.49245     13.55943     17.81308         0.040021     -0.055104     -0.024469
      9.51228      5.22666     18.04706        -0.051934     -0.071986      0.055900
 -----------------------------------------------------------------------------------
    total drift:                                0.024395      0.018842     -0.025302
```

The slab's point 2, which is its lowest:

```
       N       E                     dE             d eps       ncg     rms          rms(c)
DAV:   1    -0.634098526980E+03   -0.63410E+03   -0.50885E+02  4950   0.559E+01    0.374E+00
DAV:   2    -0.639039100350E+03   -0.49406E+01   -0.49097E+01  6345   0.435E+01    0.116E+00
DAV:   3    -0.639451159577E+03   -0.41206E+00   -0.42427E+00  6540   0.102E+01    0.782E-01
DAV:   4    -0.639470205338E+03   -0.19046E-01   -0.30032E-01  6255   0.232E+00    0.737E-01
DAV:   5    -0.639461722691E+03    0.84826E-02   -0.22634E-02  6030   0.598E-01    0.554E-01
DAV:   6    -0.639451715418E+03    0.10007E-01   -0.36635E-02  5565   0.685E-01    0.167E-01
DAV:   7    -0.639452643628E+03   -0.92821E-03   -0.12673E-02  5805   0.326E-01    0.156E-01
DAV:   8    -0.639452624274E+03    0.19354E-04   -0.24189E-03  6195   0.179E-01    0.116E-01
DAV:   9    -0.639452529535E+03    0.94739E-04   -0.22530E-04  4575   0.781E-02    0.105E-01
DAV:  10    -0.639452432394E+03    0.97141E-04   -0.87116E-04  4560   0.109E-01    0.632E-02
DAV:  11    -0.639452344293E+03    0.88101E-04   -0.24434E-04  4035   0.805E-02    0.352E-02
DAV:  12    -0.639452389324E+03   -0.45031E-04   -0.23310E-04  3855   0.576E-02    0.181E-02
DAV:  13    -0.639452386328E+03    0.29961E-05   -0.62543E-05  3375   0.513E-02
   1 F= -.63945239E+03 E0= -.63945239E+03  d E =-.358955E-18

  FREE ENERGIE OF THE ION-ELECTRON SYSTEM (eV)
  ---------------------------------------------------
  free  energy   TOTEN  =      -639.45238633 eV

  energy  without entropy=     -639.45238633  energy(sigma->0) =     -639.45238633

 POSITION                                       TOTAL-FORCE (eV/Angst)
 -----------------------------------------------------------------------------------
      6.78396     11.50772      8.47802         0.000224      0.013479      0.005749
      9.07618      3.22752      8.61176         0.001003      0.013871      0.001471
      4.71360      8.68633      9.78022        -0.000092     -0.006064     -0.003660
      6.99121      0.48911      9.92838        -0.001697     -0.015504      0.001946
      2.73957     10.31184     12.62431         0.104459     -0.084646     -0.089623
      4.99893      2.06475     12.66868        -0.009574     -0.025881      0.008580
      9.36997      7.60964     14.12784         0.007823      0.026776     -0.010533
      7.02438     15.83262     14.17221        -0.105122      0.083685      0.089779
      7.37769      9.18529     16.86814         0.001136      0.010263     -0.000554
      0.99945      0.98806     17.01630        -0.000091      0.004611      0.001907
      5.29272      6.44688     18.18476        -0.001264     -0.017476     -0.001656
     11.63584     14.63674     18.31850        -0.000531     -0.013532     -0.005315
      8.13782     13.10297      7.55082        -0.000226     -0.015319      0.003079
      8.28245      5.03461      7.62509         0.006900     -0.012011      0.003723
      2.40482      2.36716      7.85718         0.005324      0.010353      0.013457
      8.74482     10.28594      8.23297        -0.012994      0.013519     -0.010436
      5.27136     13.29379      8.25936         0.005489     -0.033992     -0.000918
      6.13234      7.47674      8.33062         0.006477      0.020407     -0.020434
      7.17071      2.13378      8.25623         0.010782     -0.006120      0.019918
     10.03044     15.64448      8.36267        -0.007127      0.010720     -0.014429
      4.73695     10.48983      8.34294         0.019035      0.003124     -0.002889
      3.19332      7.21462      8.80679         0.002692      0.012051     -0.002034
      1.81528      4.51661      9.76994        -0.010599      0.002427     -0.022664
      0.53841      1.48628     10.03596        -0.015522      0.003123      0.006811
      7.61483     12.68426     10.24798        -0.000046     -0.022286     -0.012298
      6.67478      9.86665     10.21908         0.012728      0.018328     -0.028466
      7.68132      4.19993     10.31052         0.015180     -0.003127     -0.003659
      3.78614     15.19992     10.25316         0.002998      0.007328     -0.022090
      5.04632      1.66215     10.29745        -0.010465      0.003687      0.037478
      2.63538      9.66726     10.38991         0.005433      0.009256      0.011933
      5.50309      6.77603     10.86652        -0.021562      0.018395      0.006821
      9.70639     15.25032     11.05072        -0.034122     -0.017358      0.119696
      4.10846     12.02676     11.57790        -0.059371      0.049657      0.033199
      4.14619      3.99515     11.80991         0.048827     -0.064156      0.031379
      7.12871      1.14092     12.19973        -0.061224      0.008250     -0.158324
      4.69151      9.16034     12.28999        -0.027699      0.025999     -0.000814
     10.00865     12.09292     12.31501         0.023373     -0.021908     -0.021937
      2.08301      6.66020     12.35740        -0.025214      0.022136      0.046361
      3.04699      0.90242     12.37422         0.026439     -0.008225     -0.021635
      6.17165     14.60236     12.45455        -0.030335      0.030526     -0.023823
      9.26564      9.27773     12.56119         0.021336      0.024173     -0.030786
      7.98320      6.23007     12.95965        -0.019248      0.020297      0.022051
      6.38570      3.44433     13.83687         0.040738     -0.034183     -0.022444
      5.10326      0.39667     14.23533         0.011588     -0.023106      0.014954
      3.59231     11.54210     14.34197         0.015620     -0.041329      0.016672
      2.66606      8.77198     14.42230        -0.040456      0.011066      0.031054
      3.63004      3.01420     14.43912         0.040689     -0.012337     -0.040340
      8.41115     14.05154     14.48151        -0.008186      0.013421      0.020759
      1.02154      0.51406     14.50653         0.034923     -0.031394     -0.005598
      7.24019      8.53348     14.59679         0.043911     -0.018192      0.171900
      1.56685      5.67925     14.98661        -0.066579      0.067798     -0.028610
      5.65549     14.11771     15.21862         0.056195     -0.047823     -0.030356
      8.71342     10.89415     15.74580         0.041260      0.003918     -0.124059
      8.86582      2.89837     15.93000         0.007459     -0.007788     -0.001542
      3.07767      0.00714     16.40661        -0.004453     -0.012960     -0.012891
      9.32258      8.01224     16.49907         0.004789     -0.013280     -0.033912
      5.97782     10.94455     16.54336        -0.001721     -0.005878      0.014996
      6.68758      5.47447     16.48600         0.000963      0.015012      0.010196
     11.74502     16.27782     16.57744        -0.010447     -0.009702      0.014564
     10.80497     13.46021     16.54854         0.005685      0.017617      0.021969
      5.17464      8.18811     16.76056        -0.009777     -0.005774     -0.004859
      3.89777      5.15779     17.02658        -0.017649      0.011119      0.018504
      2.51973      2.45977     17.98973         0.001887      0.001145     -0.005976
      5.02700     15.65464     18.45358        -0.033530     -0.019136      0.008052
      8.38937     10.49999     18.43385        -0.011300     -0.007024      0.004206
      7.19819      7.54062     18.54029         0.007925      0.000001     -0.004719
      8.23656      2.19765     18.46590         0.000037     -0.008638      0.014740
      4.49259     12.85067     18.53716        -0.006717      0.031634     -0.000491
      9.67498     15.85852     18.56355         0.006825     -0.001551      0.024574
      3.30823      7.30723     18.93934         0.006714      0.009910     -0.019990
      6.08645      4.63978     19.17143        -0.018530      0.010645      0.000117
     10.28198     13.04150     19.24570         0.031546      0.016757     -0.007494
      4.89070      4.48760      8.70017        -0.023800     -0.039786      0.003556
     10.90320     12.61252      9.00063         0.009052     -0.031002     -0.001298
      6.91498     15.74871      9.46118        -0.014260      0.020622      0.014356
      8.87851      7.44480      9.79766         0.010294      0.017713      0.014537
      0.83501      3.35764     12.83881         0.041905     -0.097112      0.038491
      6.90349     11.51302     13.13193        -0.072608     -0.125964      0.010210
     11.51631     14.63145     13.66459         0.071891      0.124023     -0.010440
      4.87804      6.31676     13.95771        -0.041970      0.095764     -0.038719
      5.49039      2.22959     16.99886        -0.011225     -0.018759     -0.014736
      2.84897     10.39576     17.33534         0.013158     -0.022416     -0.014955
      7.51661     13.53195     17.79589        -0.009429      0.029930      0.002248
      9.47820      5.18680     18.09635         0.024053      0.038199     -0.003584
 -----------------------------------------------------------------------------------
    total drift:                                0.034214      0.063440     -0.001880
```

For each point the relaxation's driver returned the following. Its force is the largest on a free atom, after the crystal's are taken off.

| Point | Energy (eV) | Work added back (eV) | Largest force (eV/Å) | Surface energy (J/m²) | Expected further fall (J/m²) | Electronic cycles |
| --- | --- | --- | --- | --- | --- | --- |
| 1 | −639.4206 | 0.0128 | 0.120 | 0.4433 | 0.0026 | 21 |
| 2 | −639.4524 | 0.0040 | 0.032 | 0.4411 | 0.0002 | 13 |

At the lowest point, γ = (E_slab + W − N e_crystal)/2A = (−639.4524 + (0.0040) − 84 × (−7.70592))/(2 × 142.56) = 0.02753 eV/Å², or 0.441 J/m². PET-MAD gave 0.518. The largest force on a held atom is 0.18 eV/Å. The relaxation ends here, since the forces on free atoms are under 0.04 eV/Å.

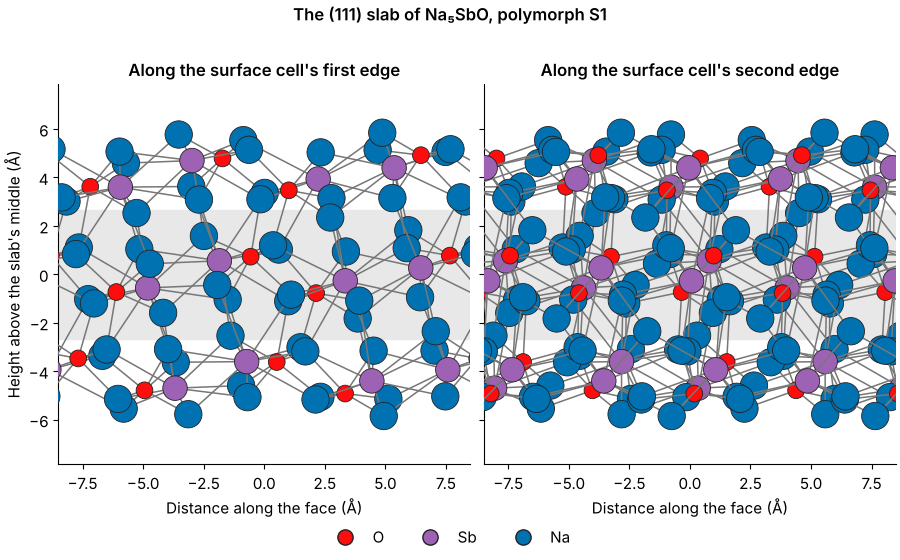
The (111) slab at its lowest point in DFT, seen edge on from two directions, with vacuum above and below. The grey band spans the atoms that were held where the crystal has them.

To test the thickness, the same cut is relaxed in PET-MAD with more repeats and a deeper skin of free atoms, in the cut's own symmetry. It returned:

| Atoms | Thickness (Å) | Energy (eV) | Crystal's energy per atom (eV) | γ (J/m²) |
| --- | --- | --- | --- | --- |
| 84 | 11.98 | −283.7198 | −3.487473 | 0.5185 |
| 112 | 16.14 | −381.4075 | −3.487473 | 0.5164 |

Once relaxed it has Na outermost. The atom that moved most is Na 18, by 0.35 Å. The atoms are numbered in the order of VASP's output. In the table x and y lie in the face and z is the height above the slab's middle, all in Å. The move is from the atom's place in the crystal, and a positive outward move is away from the middle. Neighbours are counted out to the bonds' cutoffs.

| Atom | x | y | z | Move | Outward | Neighbours in the crystal, as cut and relaxed |
| --- | --- | --- | --- | --- | --- | --- |
| O 1 | 6.784 | 11.508 | −4.920 | 0.067 | −0.022 | 7, 6, 6 |
| O 2 | 9.076 | 3.228 | −4.786 | 0.118 | −0.111 | 7, 6, 6 |
| O 3 | 4.714 | 8.686 | −3.618 | 0.195 | +0.180 | 7, 7, 7 |
| O 4 | 6.991 | 0.489 | −3.470 | 0.083 | +0.076 | 7, 7, 7 |
| O 5 | 2.740 | 10.312 | −0.774 | held |  | 7, 7, 7 |
| O 6 | 4.999 | 2.065 | −0.730 | held |  | 7, 7, 7 |
| O 7 | 9.370 | 7.610 | 0.730 | held |  | 7, 7, 7 |
| O 8 | 7.024 | 15.833 | 0.774 | held |  | 7, 7, 7 |
| O 9 | 7.378 | 9.185 | 3.470 | 0.083 | +0.076 | 7, 7, 7 |
| O 10 | 0.999 | 0.988 | 3.618 | 0.195 | +0.180 | 7, 7, 7 |
| O 11 | 5.293 | 6.447 | 4.787 | 0.118 | −0.111 | 7, 6, 6 |
| O 12 | 11.636 | 14.637 | 4.920 | 0.067 | −0.022 | 7, 6, 6 |
| Na 13 | 8.138 | 13.103 | −5.847 | 0.153 | −0.141 | 4, 3, 3 |
| Na 14 | 8.282 | 5.035 | −5.773 | 0.127 | +0.017 | 4, 3, 3 |
| Na 15 | 2.405 | 2.367 | −5.541 | 0.231 | +0.175 | 4, 3, 3 |
| Na 16 | 8.745 | 10.286 | −5.165 | 0.111 | −0.111 | 4, 3, 3 |
| Na 17 | 5.271 | 13.294 | −5.139 | 0.186 | −0.112 | 4, 3, 3 |
| Na 18 | 6.132 | 7.477 | −5.068 | 0.346 | −0.141 | 4, 3, 3 |
| Na 19 | 7.171 | 2.134 | −5.142 | 0.132 | −0.050 | 4, 3, 3 |
| Na 20 | 10.030 | 15.644 | −5.036 | 0.226 | −0.076 | 4, 3, 3 |
| Na 21 | 4.737 | 10.490 | −5.055 | 0.121 | +0.050 | 4, 3, 3 |
| Na 22 | 3.193 | 7.215 | −4.591 | 0.237 | −0.015 | 4, 3, 3 |
| Na 23 | 1.815 | 4.517 | −3.628 | 0.123 | −0.101 | 4, 4, 4 |
| Na 24 | 0.538 | 1.486 | −3.362 | 0.067 | +0.031 | 4, 4, 4 |
| Na 25 | 7.615 | 12.684 | −3.150 | 0.080 | −0.074 | 4, 4, 4 |
| Na 26 | 6.675 | 9.867 | −3.179 | 0.067 | +0.035 | 4, 4, 4 |
| Na 27 | 7.681 | 4.200 | −3.088 | 0.066 | −0.039 | 4, 4, 4 |
| Na 28 | 3.786 | 15.200 | −3.145 | 0.066 | +0.060 | 4, 4, 4 |
| Na 29 | 5.046 | 1.662 | −3.101 | 0.051 | +0.041 | 4, 4, 4 |
| Na 30 | 2.635 | 9.667 | −3.008 | 0.039 | +0.039 | 4, 4, 4 |
| Na 31 | 5.503 | 6.776 | −2.532 | 0.129 | −0.048 | 4, 4, 4 |
| Na 32 | 9.706 | 15.250 | −2.348 | held |  | 4, 4, 4 |
| Na 33 | 4.108 | 12.027 | −1.820 | held |  | 4, 4, 4 |
| Na 34 | 4.146 | 3.995 | −1.588 | held |  | 4, 4, 4 |
| Na 35 | 7.129 | 1.141 | −1.199 | held |  | 4, 4, 4 |
| Na 36 | 4.692 | 9.160 | −1.108 | held |  | 4, 4, 4 |
| Na 37 | 10.009 | 12.093 | −1.083 | held |  | 4, 4, 4 |
| Na 38 | 2.083 | 6.660 | −1.041 | held |  | 4, 4, 4 |
| Na 39 | 3.047 | 0.902 | −1.024 | held |  | 4, 4, 4 |
| Na 40 | 6.172 | 14.602 | −0.944 | held |  | 4, 4, 4 |
| Na 41 | 9.266 | 9.278 | −0.837 | held |  | 4, 4, 4 |
| Na 42 | 7.983 | 6.230 | −0.439 | held |  | 4, 4, 4 |
| Na 43 | 6.386 | 3.444 | 0.439 | held |  | 4, 4, 4 |
| Na 44 | 5.103 | 0.397 | 0.837 | held |  | 4, 4, 4 |
| Na 45 | 3.592 | 11.542 | 0.944 | held |  | 4, 4, 4 |
| Na 46 | 2.666 | 8.772 | 1.024 | held |  | 4, 4, 4 |
| Na 47 | 3.630 | 3.014 | 1.041 | held |  | 4, 4, 4 |
| Na 48 | 8.411 | 14.052 | 1.083 | held |  | 4, 4, 4 |
| Na 49 | 1.022 | 0.514 | 1.108 | held |  | 4, 4, 4 |
| Na 50 | 7.240 | 8.533 | 1.199 | held |  | 4, 4, 4 |
| Na 51 | 1.567 | 5.679 | 1.588 | held |  | 4, 4, 4 |
| Na 52 | 5.655 | 14.118 | 1.820 | held |  | 4, 4, 4 |
| Na 53 | 8.713 | 10.894 | 2.348 | held |  | 4, 4, 4 |
| Na 54 | 8.866 | 2.898 | 2.532 | 0.129 | −0.048 | 4, 4, 4 |
| Na 55 | 3.078 | 0.007 | 3.008 | 0.039 | +0.039 | 4, 4, 4 |
| Na 56 | 9.323 | 8.012 | 3.101 | 0.051 | +0.041 | 4, 4, 4 |
| Na 57 | 5.978 | 10.945 | 3.145 | 0.066 | +0.060 | 4, 4, 4 |
| Na 58 | 6.688 | 5.474 | 3.088 | 0.066 | −0.039 | 4, 4, 4 |
| Na 59 | 11.745 | 16.278 | 3.179 | 0.067 | +0.035 | 4, 4, 4 |
| Na 60 | 10.805 | 13.460 | 3.150 | 0.080 | −0.074 | 4, 4, 4 |
| Na 61 | 5.175 | 8.188 | 3.362 | 0.067 | +0.031 | 4, 4, 4 |
| Na 62 | 3.898 | 5.158 | 3.628 | 0.123 | −0.101 | 4, 4, 4 |
| Na 63 | 2.520 | 2.460 | 4.591 | 0.237 | −0.015 | 4, 3, 3 |
| Na 64 | 5.027 | 15.655 | 5.055 | 0.121 | +0.050 | 4, 3, 3 |
| Na 65 | 8.389 | 10.500 | 5.036 | 0.226 | −0.076 | 4, 3, 3 |
| Na 66 | 7.198 | 7.541 | 5.142 | 0.132 | −0.050 | 4, 3, 3 |
| Na 67 | 8.237 | 2.198 | 5.068 | 0.346 | −0.141 | 4, 3, 3 |
| Na 68 | 4.493 | 12.851 | 5.139 | 0.186 | −0.112 | 4, 3, 3 |
| Na 69 | 9.675 | 15.859 | 5.165 | 0.111 | −0.111 | 4, 3, 3 |
| Na 70 | 3.308 | 7.307 | 5.541 | 0.231 | +0.175 | 4, 3, 3 |
| Na 71 | 6.086 | 4.640 | 5.773 | 0.127 | +0.017 | 4, 3, 3 |
| Na 72 | 10.282 | 13.041 | 5.847 | 0.153 | −0.141 | 4, 3, 3 |
| Sb 73 | 4.891 | 4.488 | −4.698 | 0.030 | −0.029 | 13, 10, 10 |
| Sb 74 | 10.903 | 12.613 | −4.398 | 0.071 | −0.037 | 13, 11, 11 |
| Sb 75 | 6.915 | 15.749 | −3.937 | 0.039 | +0.036 | 13, 11, 11 |
| Sb 76 | 8.879 | 7.445 | −3.601 | 0.051 | −0.008 | 13, 12, 12 |
| Sb 77 | 0.835 | 3.358 | −0.559 | held |  | 13, 13, 13 |
| Sb 78 | 6.903 | 11.513 | −0.266 | held |  | 13, 13, 13 |
| Sb 79 | 11.516 | 14.631 | 0.266 | held |  | 13, 13, 13 |
| Sb 80 | 4.878 | 6.317 | 0.559 | held |  | 13, 13, 13 |
| Sb 81 | 5.490 | 2.230 | 3.601 | 0.051 | −0.008 | 13, 12, 12 |
| Sb 82 | 2.849 | 10.396 | 3.937 | 0.039 | +0.036 | 13, 11, 11 |
| Sb 83 | 7.517 | 13.532 | 4.398 | 0.071 | −0.037 | 13, 11, 11 |
| Sb 84 | 9.478 | 5.187 | 4.698 | 0.030 | −0.029 | 13, 10, 10 |

These are the cut slab's bonds that have an atom within 2 Å of the outermost ones, with the same pairs of atoms after relaxing.

| Bond | Count | Mean and range as cut (Å) | Relaxed (Å) |
| --- | --- | --- | --- |
| Na–O | 34 | 2.329 (2.28 to 2.43) | 2.304 (2.21 to 2.40) |
| Na–Sb | 72 | 3.327 (3.24 to 3.56) | 3.297 (3.11 to 3.60) |

The surface stress f is the face's pull on the crystal along it. VASP printed these stresses for the slab's lowest point and then for the crystal, where a negative one is tension. x and y are those of the coordinates above, in which the surface cell's edges are (8.656, 0.000) and (4.051, 16.470) Å.

```
  Direction    XX          YY          ZZ          XY          YZ          ZX
  in kB      -4.10870    -2.58245    -0.25944     0.87185     0.14591     0.01024

  Direction    XX          YY          ZZ          XY          YZ          ZX
  in kB      -1.26230     1.35123    -1.26771    -0.43794     0.76844     1.61157
```

With the slab's cell of 3820.2 Å³, and the 1782.6 Å³ that its atoms fill in the crystal, f = −0.01 (σ_slab V_slab − σ_crystal V_crystal)/2A in N/m. So f_xx = −0.01 × (−4.109 × 3820.2 − (−1.262) × 1782.6)/(2 × 142.56) = 0.47 N/m, and likewise f_yy = 0.43 and f_xy = −0.14. Its principal values are 0.31 and 0.60 N/m. A positive value means that the face would shrink, and each is the mean of the slab's two sides.

At point 1, one step from the lowest, the slab's stress was:

```
  Direction    XX          YY          ZZ          XY          YZ          ZX
  in kB      -3.70301    -2.56049     0.44796     0.87380    -0.07032     0.15571
```

That step changes a principal value by at most 0.03 N/m.

The error bar of this face's principal stresses, in N/m, is 0.030 for the last step and 0.017 for the mesh, as tested on (001), which combine as √(0.030² + 0.017²) = 0.034. It leaves out the thickness and the held atoms.

By Tersoff and Hamann's rule, an STM's current follows the density of the states between the Fermi level and the bias, at the tip. The tip is set to follow the density that those states have on average 2.5 Å above the outermost atom, or 8 times their largest near 5 Å if that is more. From VASP's partial densities the program returned:

| States | Window on the slab's zero (eV) | Levels in it | Density followed (e/Å³) | Lowest and highest tip (Å) | Corrugation (Å) |
| --- | --- | --- | --- | --- | --- |
| filled | −1.46 to −0.95 | 64 | 2.20e−04 | 0.23 and 3.22 | at least 2.99 |
| empty | 0.14 to 0.65 | 4 | 4.21e−04 | −1.59 and 3.15 | at least 4.74 |

The tip is kept between −2.0 and 5 Å. An image that rests on few levels depends on the k-mesh. A crystal with a gap would have to be doped, or be a thin film on a conductor, to be imaged.

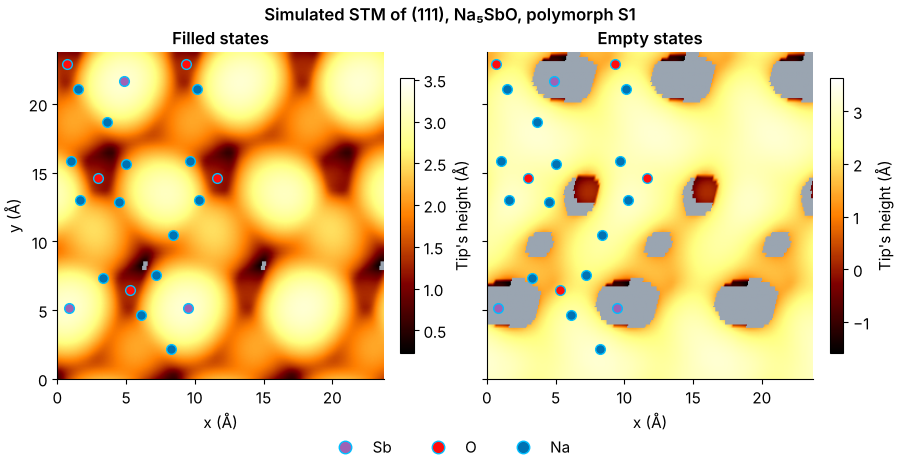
The (111) slab's upper side in a simulated constant-current STM, from its filled and empty states within 0.5 eV of the gap. Heights are from the outermost atom, and the atoms within 1.2 Å of that are marked in the left half. In the grey areas the tip came within 1.5 Å of an atom, or within 0.15 Å of its lowest allowed height, before it reached that current, and gaps of under about 1 Å between such areas are grey too.

#### The (001) face

The slab has 28 atoms in 1 repeat of the crystal, and as cut is 13.4 Å thick between its outermost atoms, with 14.8 Å of vacuum. Its surface cell is 5.921 by 6.313 Å at 90.0°, with an area of 37.39 Å², and its k-mesh is 4×4×1. The cut breaks 6 Na–Sb bonds in each surface cell. A symmetry turns one side into the other, so the slab has no dipole. The 10 atoms nearest the middle are held.

The crystal itself is calculated first, in a cell with the same surface vectors and a 4×4×2 mesh, so that errors of the mesh cancel. VASP printed:

```
  FREE ENERGIE OF THE ION-ELECTRON SYSTEM (eV)
  ---------------------------------------------------
  free  energy   TOTEN  =      -215.75703300 eV

  energy  without entropy=     -215.75703300  energy(sigma->0) =     -215.75703300

 POSITION                                       TOTAL-FORCE (eV/Angst)
 -----------------------------------------------------------------------------------
      1.44886      1.57837     10.81358        -0.006625     -0.000000     -0.012806
      1.51189      4.73510      2.86674         0.006625     -0.000000     -0.012806
      4.47263      4.73510      5.08010         0.006625     -0.000000      0.012806
      4.40960      1.57837     13.02694        -0.006625     -0.000000      0.012806
      0.09847      2.98795     12.01246         0.003227     -0.017228      0.000457
      3.05921      2.98795     11.82806         0.003227     -0.017228     -0.000457
      5.82302      3.32551      3.88122        -0.003227      0.017228     -0.000457
      2.86228      3.32551      4.06562        -0.003227      0.017228      0.000457
      1.12157      6.27029      1.22911        -0.014323      0.007245      0.011264
      4.08231      3.19990      6.71773        -0.014323     -0.007245     -0.011264
      4.79992      0.04317     14.66457         0.014323     -0.007245     -0.011264
      1.83918      3.11356      9.17594         0.014323      0.007245      0.011264
      1.83918      0.04317      9.17594         0.014323     -0.007245      0.011264
      2.40859      1.57837     14.40743        -0.006545     -0.000000     -0.009603
      0.55215      4.73510      6.46059         0.006545     -0.000000     -0.009603
      1.12157      3.19990      1.22911        -0.014323     -0.007245      0.011264
      4.08231      6.27029      6.71773        -0.014323      0.007245     -0.011264
      3.51289      4.73510      1.48625         0.006545     -0.000000      0.009603
      5.36934      1.57837      9.43309        -0.006545     -0.000000      0.009603
      4.79992      3.11356     14.66457         0.014323      0.007245     -0.011264
      0.09847      0.16878     12.01246         0.003227      0.017228      0.000457
      3.05921      0.16878     11.82806         0.003227      0.017228     -0.000457
      5.82302      6.14468      3.88122        -0.003227     -0.017228     -0.000457
      2.86228      6.14468      4.06562        -0.003227     -0.017228      0.000457
      1.27215      1.57837      6.37235         0.003222     -0.000000     -0.020099
      4.23289      1.57837      1.57449         0.003222     -0.000000      0.020099
      4.64934      4.73510      9.52133        -0.003222     -0.000000      0.020099
      1.68859      4.73510     14.31919        -0.003222     -0.000000     -0.020099
 -----------------------------------------------------------------------------------
    total drift:                               -0.000000      0.000000      0.000000
```

Its 28 atoms have −215.7570 eV, or −7.70561 eV each, and its largest force is 0.020 eV/Å. Those leftover forces are taken off the slab's, and the work that they do is added back to its energy, so that only the face moves the atoms.

The slab's point 1:

```
       N       E                     dE             d eps       ncg     rms          rms(c)
DAV:   1    -0.213720371241E+03   -0.21372E+03   -0.53366E+00  3630   0.117E+01    0.200E+00
DAV:   2    -0.213658244012E+03    0.62127E-01   -0.58416E-01  4995   0.567E+00    0.156E+00
DAV:   3    -0.213649331303E+03    0.89127E-02   -0.10523E+00  4305   0.415E+00    0.210E+00
DAV:   4    -0.213612385629E+03    0.36946E-01   -0.13627E-01  4515   0.159E+00    0.157E+00
DAV:   5    -0.213577960194E+03    0.34425E-01   -0.11435E-01  4545   0.112E+00    0.468E-01
DAV:   6    -0.213574123057E+03    0.38371E-02   -0.45243E-02  4155   0.814E-01    0.283E-01
DAV:   7    -0.213573123352E+03    0.99970E-03   -0.66166E-03  4500   0.517E-01    0.220E-01
DAV:   8    -0.213571105353E+03    0.20180E-02   -0.51537E-03  4920   0.347E-01    0.360E-02
DAV:   9    -0.213571903552E+03   -0.79820E-03   -0.56666E-04  3405   0.138E-01    0.237E-02
DAV:  10    -0.213572343339E+03   -0.43979E-03   -0.18001E-04  2760   0.968E-02    0.132E-02
DAV:  11    -0.213572532875E+03   -0.18954E-03   -0.85193E-05  2820   0.650E-02    0.191E-02
DAV:  12    -0.213573099643E+03   -0.56677E-03   -0.25793E-04  2280   0.683E-02    0.868E-03
DAV:  13    -0.213573280272E+03   -0.18063E-03   -0.75719E-05  3135   0.574E-02    0.993E-03
DAV:  14    -0.213573435697E+03   -0.15543E-03   -0.83008E-05  2265   0.384E-02    0.930E-03
DAV:  15    -0.213573427133E+03    0.85644E-05   -0.22599E-05  2475   0.428E-02    0.893E-03
DAV:  16    -0.213573491240E+03   -0.64107E-04   -0.50754E-05  2460   0.444E-02    0.577E-03
DAV:  17    -0.213573522941E+03   -0.31701E-04   -0.95360E-06  2595   0.360E-02    0.567E-03
DAV:  18    -0.213573562518E+03   -0.39577E-04   -0.15264E-05  2100   0.354E-02    0.459E-03
DAV:  19    -0.213573581521E+03   -0.19002E-04   -0.51670E-06  2460   0.347E-02    0.435E-03
DAV:  20    -0.213573598597E+03   -0.17076E-04   -0.25656E-06  2130   0.242E-02    0.253E-03
DAV:  21    -0.213573623412E+03   -0.24815E-04   -0.71556E-06  2055   0.272E-02    0.145E-03
DAV:  22    -0.213573634878E+03   -0.11466E-04   -0.18695E-06  2340   0.157E-02    0.124E-03
DAV:  23    -0.213573641885E+03   -0.70071E-05   -0.14539E-06  2085   0.207E-02
   1 F= -.21357364E+03 E0= -.21357364E+03  d E =-.453827E-21

  FREE ENERGIE OF THE ION-ELECTRON SYSTEM (eV)
  ---------------------------------------------------
  free  energy   TOTEN  =      -213.57364188 eV

  energy  without entropy=     -213.57364188  energy(sigma->0) =     -213.57364188

 POSITION                                       TOTAL-FORCE (eV/Angst)
 -----------------------------------------------------------------------------------
      1.54141      4.73510      8.97871        -0.005279     -0.000000     -0.051137
      4.47263      4.73510     11.26099         0.058676     -0.000000      0.007020
      1.44886      1.57837     16.99448        -0.058676     -0.000000     -0.007020
      4.38008      1.57837     19.27676         0.005279     -0.000000      0.051137
      1.20647      0.07233      7.47462        -0.009426      0.005855     -0.000875
      1.20647      3.08440      7.47462        -0.009426     -0.005855     -0.000875
      3.78349      4.73510      7.78963        -0.021370     -0.000000     -0.001575
      5.83572      3.31445     10.09160         0.011614     -0.011001     -0.036245
      5.83572      6.15574     10.09160         0.011614      0.011001     -0.036245
      2.87198      3.32232     10.25744         0.012718     -0.010506     -0.011542
      2.87198      6.14787     10.25744         0.012718      0.010506     -0.011542
      0.55215      4.73510     12.64148        -0.004064     -0.000000      0.062810
      4.08231      3.19990     12.89863        -0.006807     -0.018146     -0.003308
      4.08231      6.27029     12.89863        -0.006807      0.018146     -0.003308
      1.83918      3.11356     15.35684         0.006807      0.018146      0.003308
      1.83918      0.04317     15.35684         0.006807     -0.018146      0.003308
      5.36934      1.57837     15.61398         0.004064     -0.000000     -0.062810
      3.04951      2.99114     17.99803        -0.012718      0.010506      0.011542
      3.04951      0.16559     17.99803        -0.012718     -0.010506      0.011542
      0.08577      2.99901     18.16386        -0.011614      0.011001      0.036245
      0.08577      0.15772     18.16386        -0.011614     -0.011001      0.036245
      2.13800      1.57837     20.46583         0.021370     -0.000000      0.001575
      4.71502      6.24113     20.78085         0.009426     -0.005855      0.000875
      4.71502      3.22906     20.78085         0.009426      0.005855      0.000875
      4.26233      1.57837      7.85203        -0.014963     -0.000000     -0.015351
      1.27215      1.57837     12.55324         0.007575     -0.000000      0.049429
      4.64934      4.73510     15.70222        -0.007575     -0.000000     -0.049429
      1.65916      4.73510     20.40344         0.014963     -0.000000      0.015351
 -----------------------------------------------------------------------------------
    total drift:                                0.000000      0.000000     -0.000000
```

The slab's point 2, which is its lowest:

```
       N       E                     dE             d eps       ncg     rms          rms(c)
DAV:   1    -0.212827688692E+03   -0.21283E+03   -0.11170E+02  3480   0.383E+01    0.126E+00
DAV:   2    -0.213579867538E+03   -0.75218E+00   -0.70802E+00  4875   0.259E+01    0.382E-01
DAV:   3    -0.213585798798E+03   -0.59313E-02   -0.11026E-01  3645   0.182E+00    0.334E-01
DAV:   4    -0.213580770241E+03    0.50286E-02   -0.22894E-02  5130   0.932E-01    0.158E-01
DAV:   5    -0.213580243470E+03    0.52677E-03   -0.50461E-03  4305   0.230E-01    0.104E-01
DAV:   6    -0.213580220930E+03    0.22540E-04   -0.88366E-04  4425   0.145E-01    0.713E-02
DAV:   7    -0.213580123003E+03    0.97927E-04   -0.32538E-04  3330   0.608E-02    0.429E-02
DAV:   8    -0.213580080995E+03    0.42008E-04   -0.50215E-05  2760   0.658E-02    0.215E-02
DAV:   9    -0.213580031871E+03    0.49124E-04   -0.94689E-05  3540   0.519E-02    0.126E-02
DAV:  10    -0.213580034861E+03   -0.29902E-05   -0.10309E-05  2430   0.365E-02
   1 F= -.21358003E+03 E0= -.21358003E+03  d E =-.117322E-19

  FREE ENERGIE OF THE ION-ELECTRON SYSTEM (eV)
  ---------------------------------------------------
  free  energy   TOTEN  =      -213.58003486 eV

  energy  without entropy=     -213.58003486  energy(sigma->0) =     -213.58003486

 POSITION                                       TOTAL-FORCE (eV/Angst)
 -----------------------------------------------------------------------------------
      1.54407      4.73510      8.94000         0.008917     -0.000000     -0.014888
      4.47263      4.73510     11.26099         0.091234     -0.000000     -0.068914
      1.44886      1.57837     16.99448        -0.091234     -0.000000      0.068914
      4.37742      1.57837     19.31546        -0.008917     -0.000000      0.014888
      1.19616      0.07225      7.43828         0.003102      0.011220     -0.014107
      1.19616      3.08448      7.43828         0.003102     -0.011220     -0.014107
      3.75395      4.73510      7.75177         0.020119     -0.000000     -0.000692
      5.84000      3.31269     10.06524        -0.015167      0.009920      0.031229
      5.84000      6.15750     10.06524        -0.015167     -0.009920      0.031229
      2.88015      3.31718     10.23539         0.004075      0.018079     -0.023782
      2.88015      6.15301     10.23539         0.004075     -0.018079     -0.023782
      0.55215      4.73510     12.64148        -0.007882     -0.000000      0.038513
      4.08231      3.19990     12.89863        -0.010017     -0.015982     -0.024715
      4.08231      6.27029     12.89863        -0.010017      0.015982     -0.024715
      1.83918      3.11356     15.35684         0.010017      0.015982      0.024715
      1.83918      0.04317     15.35684         0.010017     -0.015982      0.024715
      5.36934      1.57837     15.61398         0.007882     -0.000000     -0.038513
      3.04133      2.99628     18.02007        -0.004075     -0.018079      0.023782
      3.04133      0.16045     18.02007        -0.004075      0.018079      0.023782
      0.08148      3.00077     18.19023         0.015167     -0.009920     -0.031229
      0.08148      0.15596     18.19023         0.015167      0.009920     -0.031229
      2.16753      1.57837     20.50369        -0.020119     -0.000000      0.000692
      4.72532      6.24121     20.81718        -0.003102     -0.011220      0.014107
      4.72532      3.22898     20.81718        -0.003102      0.011220      0.014107
      4.25273      1.57837      7.81213         0.006177     -0.000000      0.032162
      1.27215      1.57837     12.55324         0.009815     -0.000000     -0.000474
      4.64934      4.73510     15.70222        -0.009815     -0.000000      0.000474
      1.66875      4.73510     20.44334        -0.006177     -0.000000     -0.032162
 -----------------------------------------------------------------------------------
    total drift:                                0.000000      0.000000      0.000000
```

For each point the relaxation's driver returned the following. Its force is the largest on a free atom, after the crystal's are taken off.

| Point | Energy (eV) | Work added back (eV) | Largest force (eV/Å) | Surface energy (J/m²) | Expected further fall (J/m²) | Electronic cycles |
| --- | --- | --- | --- | --- | --- | --- |
| 1 | −213.5736 | 0.0111 | 0.048 | 0.4702 | 0.0017 | 23 |
| 2 | −213.5800 | 0.0081 | 0.035 | 0.4682 | 0.0008 | 10 |

At the lowest point, γ = (E_slab + W − N e_crystal)/2A = (−213.5800 + (0.0081) − 28 × (−7.70561))/(2 × 37.39) = 0.02922 eV/Å², or 0.468 J/m². PET-MAD gave 0.540. The largest force on a held atom is 0.11 eV/Å. The relaxation ends here, since the forces on free atoms are under 0.04 eV/Å.

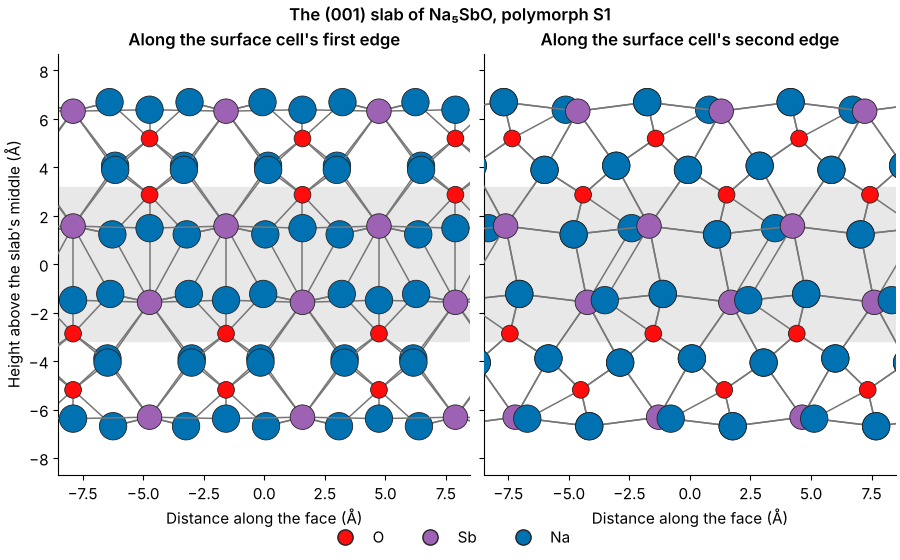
The (001) slab at its lowest point in DFT, seen edge on from two directions, with vacuum above and below. The grey band spans the atoms that were held where the crystal has them.

To test the thickness, the same cut is relaxed in PET-MAD with more repeats and a deeper skin of free atoms, in the cut's own symmetry. It returned:

| Atoms | Thickness (Å) | Energy (eV) | Crystal's energy per atom (eV) | γ (J/m²) |
| --- | --- | --- | --- | --- |
| 28 | 13.44 | −95.1447 | −3.488015 | 0.5399 |
| 56 | 29.33 | −192.8235 | −3.488015 | 0.5368 |
| 84 | 45.22 | −290.4998 | −3.488015 | 0.5343 |

To test the mesh, the first point is run again on 5×5×1, with the crystal on 5×5×2. The crystal's energy and then the slab's:

```
  FREE ENERGIE OF THE ION-ELECTRON SYSTEM (eV)
  ---------------------------------------------------
  free  energy   TOTEN  =      -215.76151100 eV

  energy  without entropy=     -215.76151100  energy(sigma->0) =     -215.76151100

  FREE ENERGIE OF THE ION-ELECTRON SYSTEM (eV)
  ---------------------------------------------------
  free  energy   TOTEN  =      -213.58015185 eV

  energy  without entropy=     -213.58015185  energy(sigma->0) =     -213.58015185
```

With 0.0111 eV of work added back, they give 0.4698 J/m² against 0.4702, a change of −0.0004.

Once relaxed it has Na and Sb outermost. The atom that moved most is Na 22, by 0.26 Å. The atoms are numbered in the order of VASP's output. In the table x and y lie in the face and z is the height above the slab's middle, all in Å. The move is from the atom's place in the crystal, and a positive outward move is away from the middle. Neighbours are counted out to the bonds' cutoffs.

| Atom | x | y | z | Move | Outward | Neighbours in the crystal, as cut and relaxed |
| --- | --- | --- | --- | --- | --- | --- |
| O 1 | 1.544 | 4.735 | −5.188 | 0.112 | +0.108 | 7, 7, 7 |
| O 2 | 4.473 | 4.735 | −2.867 | held |  | 7, 7, 7 |
| O 3 | 1.449 | 1.578 | 2.867 | held |  | 7, 7, 7 |
| O 4 | 4.377 | 1.578 | 5.188 | 0.112 | +0.108 | 7, 7, 7 |
| Na 5 | 1.196 | 6.386 | −6.689 | 0.140 | −0.028 | 4, 3, 3 |
| Na 6 | 1.196 | 3.084 | −6.689 | 0.140 | −0.028 | 4, 3, 3 |
| Na 7 | 3.754 | 4.735 | −6.376 | 0.255 | −0.085 | 4, 3, 3 |
| Na 8 | 5.840 | 3.313 | −4.062 | 0.022 | −0.003 | 4, 4, 4 |
| Na 9 | 5.840 | 6.157 | −4.062 | 0.022 | −0.003 | 4, 4, 4 |
| Na 10 | 2.880 | 3.317 | −3.892 | 0.023 | +0.011 | 4, 4, 4 |
| Na 11 | 2.880 | 6.153 | −3.892 | 0.023 | +0.011 | 4, 4, 4 |
| Na 12 | 0.552 | 4.735 | −1.486 | held |  | 4, 4, 4 |
| Na 13 | 4.082 | 3.200 | −1.229 | held |  | 4, 4, 4 |
| Na 14 | 4.082 | 6.270 | −1.229 | held |  | 4, 4, 4 |
| Na 15 | 1.839 | 3.114 | 1.229 | held |  | 4, 4, 4 |
| Na 16 | 1.839 | 0.043 | 1.229 | held |  | 4, 4, 4 |
| Na 17 | 5.369 | 1.578 | 1.486 | held |  | 4, 4, 4 |
| Na 18 | 3.041 | 2.996 | 3.892 | 0.023 | +0.011 | 4, 4, 4 |
| Na 19 | 3.041 | 0.160 | 3.892 | 0.023 | +0.011 | 4, 4, 4 |
| Na 20 | 0.081 | 3.001 | 4.062 | 0.022 | −0.003 | 4, 4, 4 |
| Na 21 | 0.081 | 0.156 | 4.062 | 0.022 | −0.003 | 4, 4, 4 |
| Na 22 | 2.168 | 1.578 | 6.376 | 0.255 | −0.085 | 4, 3, 3 |
| Na 23 | 4.725 | −0.072 | 6.689 | 0.140 | −0.028 | 4, 3, 3 |
| Na 24 | 4.725 | 3.229 | 6.689 | 0.140 | −0.028 | 4, 3, 3 |
| Sb 25 | 4.253 | 1.578 | −6.316 | 0.060 | −0.057 | 13, 10, 10 |
| Sb 26 | 1.272 | 1.578 | −1.574 | held |  | 13, 13, 13 |
| Sb 27 | 4.649 | 4.735 | 1.574 | held |  | 13, 13, 13 |
| Sb 28 | 1.669 | 4.735 | 6.316 | 0.060 | −0.057 | 13, 10, 10 |

These are the cut slab's bonds that have an atom within 2 Å of the outermost ones, with the same pairs of atoms after relaxing.

| Bond | Count | Mean and range as cut (Å) | Relaxed (Å) |
| --- | --- | --- | --- |
| Na–O | 14 | 2.329 (2.28 to 2.43) | 2.368 (2.26 to 2.51) |
| Na–Sb | 20 | 3.333 (3.24 to 3.53) | 3.284 (3.20 to 3.43) |

The surface stress f is the face's pull on the crystal along it. VASP printed these stresses for the slab's lowest point and then for the crystal, where a negative one is tension. x and y are those of the coordinates above, in which the surface cell's edges are (5.921, 0.000) and (0.000, 6.313) Å.

```
  Direction    XX          YY          ZZ          XY          YZ          ZX
  in kB      -7.37322    -1.68347     0.45461     0.00000     0.00000     0.28974

  Direction    XX          YY          ZZ          XY          YZ          ZX
  in kB      -2.41581     0.57693     2.00345     0.00000     0.00000     0.00000
```

With the slab's cell of 1056.3 Å³, and the 594.2 Å³ that its atoms fill in the crystal, f = −0.01 (σ_slab V_slab − σ_crystal V_crystal)/2A in N/m. So f_xx = −0.01 × (−7.373 × 1056.3 − (−2.416) × 594.2)/(2 × 37.39) = 0.85 N/m, and likewise f_yy = 0.28 and f_xy = 0.00. Its principal values are 0.28 and 0.85 N/m. A positive value means that the face would shrink, and each is the mean of the slab's two sides.

At point 1, one step from the lowest, the slab's stress was:

```
  Direction    XX          YY          ZZ          XY          YZ          ZX
  in kB      -6.64561    -1.06872     2.12189     0.00000     0.00000     0.43895
```

That step changes a principal value by at most 0.10 N/m.

At the starting geometry the slab's stress and the crystal's on the finer mesh were:

```
  Direction    XX          YY          ZZ          XY          YZ          ZX
  in kB      -6.74850    -1.10730     2.07988     0.00000     0.00000     0.44067

  Direction    XX          YY          ZZ          XY          YZ          ZX
  in kB      -2.37962     0.72659     2.15490    -0.00000     0.00000     0.00000
```

There f_xx, f_yy and f_xy are 0.75, 0.20 and 0.00 N/m on the usual mesh, and 0.76, 0.21 and 0.00 on the finer. The largest change of a principal value is 0.02 N/m.

The error bar of this face's principal stresses, in N/m, is 0.103 for the last step and 0.017 for the mesh, which combine as √(0.103² + 0.017²) = 0.104. It leaves out the thickness and the held atoms.

By Tersoff and Hamann's rule, an STM's current follows the density of the states between the Fermi level and the bias, at the tip. The tip is set to follow the density that those states have on average 2.5 Å above the outermost atom, or 8 times their largest near 5 Å if that is more. From VASP's partial densities the program returned:

| States | Window on the slab's zero (eV) | Levels in it | Density followed (e/Å³) | Lowest and highest tip (Å) | Corrugation (Å) |
| --- | --- | --- | --- | --- | --- |
| filled | −1.39 to −0.88 | 52 | 1.32e−03 | 0.94 and 3.00 | at least 2.06 |
| empty | 0.33 to 0.84 | 2 | 2.54e−04 | −1.70 and 3.09 | at least 4.79 |

The tip is kept between −2.0 and 5 Å. An image that rests on few levels depends on the k-mesh. A crystal with a gap would have to be doped, or be a thin film on a conductor, to be imaged.

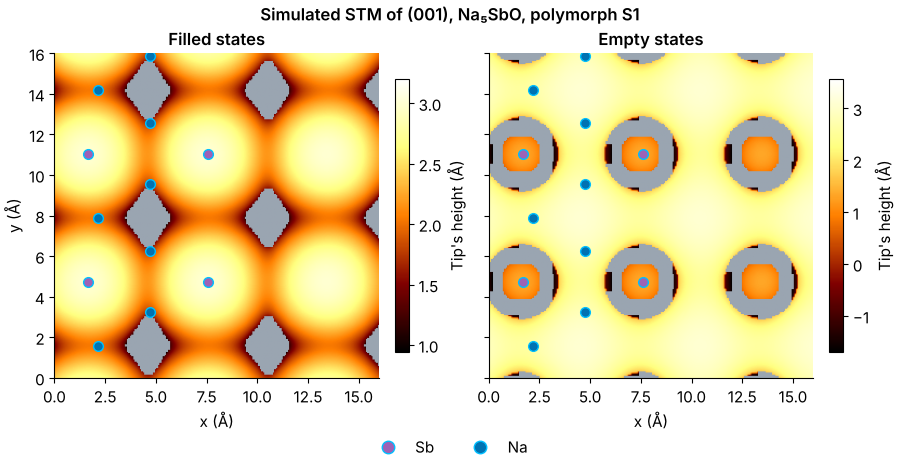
The (001) slab's upper side in a simulated constant-current STM, from its filled and empty states within 0.5 eV of the gap. Heights are from the outermost atom, and the atoms within 1.2 Å of that are marked in the left half. In the grey areas the tip came within 1.5 Å of an atom, or within 0.15 Å of its lowest allowed height, before it reached that current, and gaps of under about 1 Å between such areas are grey too.

#### The (013) face

The slab has 84 atoms in 3 repeats of the crystal, and as cut is 11.9 Å thick between its outermost atoms, with 14.8 Å of vacuum. Its surface cell is 5.921 by 24.725 Å at 90.0°, with an area of 146.41 Å², and its k-mesh is 4×1×1. The cut breaks 20 Na–Sb bonds and 4 Na–O bonds in each surface cell. For speed the projectors are applied in real space, here and in the crystal's run. A symmetry turns one side into the other, so the slab has no dipole. The 32 atoms nearest the middle are held.

The crystal itself is calculated first, in a cell with the same surface vectors and a 4×1×6 mesh, so that errors of the mesh cancel. VASP printed:

```
  FREE ENERGIE OF THE ION-ELECTRON SYSTEM (eV)
  ---------------------------------------------------
  free  energy   TOTEN  =      -215.76184304 eV

  energy  without entropy=     -215.76184304  energy(sigma->0) =     -215.76184304

 POSITION                                       TOTAL-FORCE (eV/Angst)
 -----------------------------------------------------------------------------------
      1.44886     14.14717      1.70028        -0.006939      0.008486     -0.010113
      1.51189     26.50989      1.70028         0.006939      0.008486     -0.010113
      4.47263     25.08713      3.39577         0.006939     -0.008486      0.010113
      4.40960     12.72441      3.39577        -0.006939     -0.008486      0.010113
      0.09847     14.45631      3.52474        -0.005901     -0.009195     -0.004121
      3.05921     14.57484      3.38349        -0.005901     -0.005654     -0.008340
      5.82302     24.77799      1.57130         0.005901      0.009195      0.004121
      2.86228     24.65946      1.71256         0.005901      0.005654      0.008340
      1.12157      4.01315      1.43264        -0.016314     -0.017258      0.001120
      4.08231     22.85844      3.66341        -0.016314      0.017258     -0.001120
      4.79992     10.49572      3.66341         0.016314      0.017258     -0.001120
      1.83918     16.37586      1.43264         0.016314     -0.017258      0.001120
      1.83918     18.86014      3.51730         0.016314      0.001893      0.017190
      2.40859      7.00073      0.39493        -0.007493      0.009080     -0.010820
      0.55215     19.36345      0.39493         0.007493      0.009080     -0.010820
      1.12157      6.49742      3.51730        -0.016314      0.001893      0.017190
      4.08231     20.37416      1.57875        -0.016314     -0.001893     -0.017190
      3.51289      2.67185      0.64278         0.007493     -0.009080      0.010820
      5.36934     15.03456      0.64278        -0.007493     -0.009080      0.010820
      4.79992      8.01145      1.57875         0.016314     -0.001893     -0.017190
      0.09847     12.29674      1.71256        -0.005901      0.005654      0.008340
      3.05921     12.41527      1.57130        -0.005901      0.009195      0.004121
      5.82302     26.93756      3.38349         0.005901     -0.005654     -0.008340
      2.86228     26.81902      3.52474         0.005901     -0.009195     -0.004121
      1.27215     21.83832      2.35650         0.003853      0.013157     -0.015679
      4.23289      5.03327      2.73954         0.003853     -0.013157      0.015679
      4.64934     17.39598      2.73954        -0.003853     -0.013157      0.015679
      1.68859      9.47560      2.35650        -0.003853      0.013157     -0.015679
 -----------------------------------------------------------------------------------
    total drift:                               -0.000005     -0.000897      0.001972
```

Its 28 atoms have −215.7618 eV, or −7.70578 eV each, and its largest force is 0.024 eV/Å. Those leftover forces are taken off the slab's, and the work that they do is added back to its energy, so that only the face moves the atoms.

The slab's point 1:

```
       N       E                     dE             d eps       ncg     rms          rms(c)
DAV:   1    -0.637542992860E+03   -0.63754E+03   -0.15920E+01  3090   0.150E+01    0.290E+00
DAV:   2    -0.637664735588E+03   -0.12174E+00   -0.26534E+00  5220   0.917E+00    0.194E+00
DAV:   3    -0.637597082424E+03    0.67653E-01   -0.30464E-01  3930   0.205E+00    0.719E-01
DAV:   4    -0.637585501766E+03    0.11581E-01   -0.47794E-02  4560   0.835E-01    0.391E-01
DAV:   5    -0.637577367321E+03    0.81344E-02   -0.24211E-02  4635   0.562E-01    0.236E-01
DAV:   6    -0.637576303146E+03    0.10642E-02   -0.48997E-03  4515   0.292E-01    0.167E-01
DAV:   7    -0.637572211403E+03    0.40917E-02   -0.49791E-03  3930   0.370E-01    0.126E-01
DAV:   8    -0.637571262876E+03    0.94853E-03   -0.17588E-03  4410   0.158E-01    0.536E-02
DAV:   9    -0.637571581061E+03   -0.31819E-03   -0.65578E-04  3075   0.865E-02    0.622E-02
DAV:  10    -0.637572212789E+03   -0.63173E-03   -0.22694E-04  3015   0.109E-01    0.313E-02
DAV:  11    -0.637572931514E+03   -0.71873E-03   -0.62806E-04  2850   0.952E-02    0.453E-02
DAV:  12    -0.637573468454E+03   -0.53694E-03   -0.37840E-04  2760   0.874E-02    0.162E-02
DAV:  13    -0.637573610124E+03   -0.14167E-03   -0.19482E-04  2955   0.592E-02    0.314E-02
DAV:  14    -0.637574030558E+03   -0.42043E-03   -0.93777E-05  2355   0.506E-02    0.177E-02
DAV:  15    -0.637574623370E+03   -0.59281E-03   -0.35765E-04  2700   0.541E-02    0.229E-02
DAV:  16    -0.637574632643E+03   -0.92729E-05   -0.22030E-05  2235   0.396E-02
   1 F= -.63757463E+03 E0= -.63757463E+03  d E =-.257989E-26

  FREE ENERGIE OF THE ION-ELECTRON SYSTEM (eV)
  ---------------------------------------------------
  free  energy   TOTEN  =      -637.57463264 eV

  energy  without entropy=     -637.57463264  energy(sigma->0) =     -637.57463264

 POSITION                                       TOTAL-FORCE (eV/Angst)
 -----------------------------------------------------------------------------------
      1.60582      1.82601      8.54905        -0.001819      0.003013     -0.042836
      1.35492     14.18873      8.54905         0.001819      0.003013     -0.042836
      4.53599      0.40607     10.11084         0.024935     -0.040165      0.006388
      4.34624     12.76879     10.11084        -0.024935     -0.040165      0.006388
      1.44886     18.98346     12.52583         0.007512      0.010426     -0.101085
      1.51189      6.62074     12.52583        -0.007512      0.010426     -0.101085
      4.40960     17.56070     14.22132         0.007512     -0.010426      0.101085
      4.47263      5.19798     14.22132        -0.007512     -0.010426      0.101085
      1.38550     23.77537     16.63632        -0.024935      0.040165     -0.006388
      1.57524     11.41266     16.63632         0.024935      0.040165     -0.006388
      4.31567     22.35543     18.19811         0.001819     -0.003013      0.042836
      4.56656      9.99272     18.19811        -0.001819     -0.003013      0.042836
      3.51052      2.67204      7.68109        -0.005197     -0.016042     -0.004601
      5.37171     15.03476      7.68109         0.005197     -0.016042     -0.004601
      1.06087      4.02042      8.28282        -0.004871      0.030542      0.023389
      1.89988     16.38313      8.28282         0.004871      0.030542      0.023389
      0.09051      0.10309      8.34335        -0.023008      0.003896      0.035175
      2.87023     12.46581      8.34335         0.023008      0.003896      0.035175
      4.58038     20.31525      8.19300         0.003279     -0.015980     -0.012870
      4.30185      7.95253      8.19300        -0.003279     -0.015980     -0.012870
      2.81509     24.62113      8.74162         0.015153      0.008670     -0.002109
      0.14565     12.25842      8.74162        -0.015153      0.008670     -0.002109
      5.90231      2.22553     10.24822        -0.036270      0.004409     -0.048370
      2.97992     14.58825     10.24822         0.036270      0.004409     -0.048370
      1.08677      6.61364     10.21521        -0.001097     -0.028031     -0.031700
      1.87397     18.97635     10.21521         0.001097     -0.028031     -0.031700
      0.04613     14.52213     10.41129        -0.019842     -0.000909     -0.029775
      2.91461      2.15941     10.41129         0.019842     -0.000909     -0.029775
      4.19567     22.80029     10.41137         0.002994      0.017857     -0.034720
      4.68656     10.43757     10.41137        -0.002994      0.017857     -0.034720
      0.55215     24.19974     11.22048         0.068064     -0.017219      0.091516
      2.40859     11.83702     11.22048        -0.068064     -0.017219      0.091516
      3.51289      7.50813     11.46834        -0.016028     -0.037202      0.029008
      5.36934     19.87085     11.46834         0.016028     -0.037202      0.029008
      1.83918     21.21215     12.25819         0.038101      0.046276     -0.022140
      1.12157      8.84943     12.25819        -0.038101      0.046276     -0.022140
      5.82302      4.88885     12.39686         0.069524      0.050010     -0.030691
      3.05921     17.25156     12.39686        -0.069524      0.050010     -0.030691
      4.08231      0.48502     12.40430         0.018668     -0.084104     -0.038540
      4.79992     12.84773     12.40430        -0.018668     -0.084104     -0.038540
      2.86228      4.77031     12.53811        -0.029531      0.060923      0.011136
      0.09847     17.13303     12.53811         0.029531      0.060923      0.011136
      5.82302      7.04841     14.20904        -0.029531     -0.060923     -0.011136
      3.05921     19.41113     14.20904         0.029531     -0.060923     -0.011136
      1.83918     23.69643     14.34285        -0.018668      0.084104      0.038540
      1.12157     11.33371     14.34285         0.018668      0.084104      0.038540
      0.09847     19.29260     14.35030        -0.069524     -0.050010      0.030691
      2.86228      6.92988     14.35030         0.069524     -0.050010      0.030691
      4.79992     15.33201     14.48896         0.038101     -0.046276      0.022140
      4.08231      2.96929     14.48896        -0.038101     -0.046276      0.022140
      0.55215      4.31059     15.27882        -0.016028      0.037202     -0.029008
      2.40859     16.67331     15.27882         0.016028      0.037202     -0.029008
      5.36934     24.70714     15.52667        -0.068064      0.017219     -0.091516
      3.51289     12.34442     15.52667         0.068064      0.017219     -0.091516
      1.23493     13.74387     16.33579         0.002994     -0.017857      0.034720
      1.72582      1.38116     16.33579        -0.002994     -0.017857      0.034720
      5.87536      9.65932     16.33587         0.019842      0.000909      0.029775
      3.00687     22.02203     16.33587        -0.019842      0.000909      0.029775
      4.83471     17.56781     16.53195         0.001097      0.028031      0.031700
      4.04752      5.20509     16.53195        -0.001097      0.028031      0.031700
      2.94157      9.59320     16.49894        -0.036270     -0.004409      0.048370
      0.01918     21.95591     16.49894         0.036270     -0.004409      0.048370
      5.77583     11.92303     18.00554         0.015153     -0.008670      0.002109
      3.10640     24.28574     18.00554        -0.015153     -0.008670      0.002109
      1.61963     16.22891     18.55416         0.003279      0.015980      0.012870
      1.34111      3.86620     18.55416        -0.003279      0.015980      0.012870
      5.83097     24.07835     18.40380         0.023008     -0.003896     -0.035175
      3.05126     11.71563     18.40380        -0.023008     -0.003896     -0.035175
      4.02161      7.79831     18.46434        -0.004871     -0.030542     -0.023389
      4.86062     20.16103     18.46434         0.004871     -0.030542     -0.023389
      0.54978      9.14668     19.06606        -0.005197      0.016042      0.004601
      2.41097     21.50940     19.06606         0.005197      0.016042      0.004601
      1.38275     21.91225      9.16214        -0.089837     -0.034727     -0.012841
      1.57799      9.54953      9.16214         0.089837     -0.034727     -0.012841
      4.25972      4.99941      9.52229        -0.051465      0.044714     -0.057889
      4.62251     17.36212      9.52229         0.051465      0.044714     -0.057889
      1.27215      1.94917     13.18206         0.020331     -0.021332     -0.000621
      1.68859     14.31189     13.18206        -0.020331     -0.021332     -0.000621
      4.64934     22.23227     13.56510        -0.020331      0.021332      0.000621
      4.23289      9.86956     13.56510         0.020331      0.021332      0.000621
      1.66177     19.18204     17.22487         0.051465     -0.044714      0.057889
      1.29897      6.81932     17.22487        -0.051465     -0.044714      0.057889
      4.34349     14.63191     17.58501        -0.089837      0.034727      0.012841
      4.53874      2.26919     17.58501         0.089837      0.034727      0.012841
 -----------------------------------------------------------------------------------
    total drift:                                0.000000      0.000011      0.000458
```

The slab's point 2, which is its lowest:

```
       N       E                     dE             d eps       ncg     rms          rms(c)
DAV:   1    -0.632577782360E+03   -0.63258E+03   -0.51457E+02  3765   0.616E+01    0.401E+00
DAV:   2    -0.637392364649E+03   -0.48146E+01   -0.48808E+01  5055   0.337E+01    0.801E-01
DAV:   3    -0.637612175091E+03   -0.21981E+00   -0.21591E+00  4845   0.580E+00    0.780E-01
DAV:   4    -0.637618367402E+03   -0.61923E-02   -0.21517E-01  4905   0.188E+00    0.721E-01
DAV:   5    -0.637606940737E+03    0.11427E-01   -0.50297E-02  4575   0.823E-01    0.435E-01
DAV:   6    -0.637603266560E+03    0.36742E-02   -0.22311E-02  4440   0.508E-01    0.158E-01
DAV:   7    -0.637603757444E+03   -0.49088E-03   -0.60624E-03  4860   0.251E-01    0.104E-01
DAV:   8    -0.637603715151E+03    0.42293E-04   -0.47994E-04  3810   0.966E-02    0.871E-02
DAV:   9    -0.637603491415E+03    0.22374E-03   -0.47942E-04  3360   0.891E-02    0.352E-02
DAV:  10    -0.637603522067E+03   -0.30652E-04   -0.86796E-05  2730   0.609E-02    0.235E-02
DAV:  11    -0.637603621013E+03   -0.98946E-04   -0.28843E-04  3165   0.651E-02    0.244E-02
DAV:  12    -0.637603607409E+03    0.13605E-04   -0.22422E-05  2280   0.521E-02
   1 F= -.63760361E+03 E0= -.63760361E+03  d E =-.368259E-15

  FREE ENERGIE OF THE ION-ELECTRON SYSTEM (eV)
  ---------------------------------------------------
  free  energy   TOTEN  =      -637.60360741 eV

  energy  without entropy=     -637.60360741  energy(sigma->0) =     -637.60360741

 POSITION                                       TOTAL-FORCE (eV/Angst)
 -----------------------------------------------------------------------------------
      1.57867      1.82543      8.52020        -0.003906      0.008674     -0.003901
      1.38207     14.18815      8.52020         0.003906      0.008674     -0.003901
      4.51645      0.39438     10.10228         0.000889     -0.010611      0.012687
      4.36578     12.75710     10.10228        -0.000889     -0.010611      0.012687
      1.44886     18.98346     12.52583         0.017466     -0.007438     -0.114711
      1.51189      6.62074     12.52583        -0.017466     -0.007438     -0.114711
      4.40960     17.56070     14.22132         0.017466      0.007438      0.114711
      4.47263      5.19798     14.22132        -0.017466      0.007438      0.114711
      1.40504     23.78706     16.64487        -0.000889      0.010611     -0.012687
      1.55570     11.42435     16.64487         0.000889      0.010611     -0.012687
      4.34281     22.35601     18.22695         0.003906     -0.008674      0.003901
      4.53942      9.99330     18.22695        -0.003906     -0.008674      0.003901
      3.46922      2.67340      7.63204        -0.016615     -0.009714      0.002634
      5.41301     15.03612      7.63204         0.016615     -0.009714      0.002634
      1.04806      4.04211      8.28053        -0.012733     -0.016496     -0.002535
      1.91269     16.40483      8.28053         0.012733     -0.016496     -0.002535
      0.06009      0.09387      8.34320         0.027176      0.002692     -0.003623
      2.90065     12.45658      8.34320        -0.027176      0.002692     -0.003623
      4.59241     20.29305      8.16635         0.009122      0.004312     -0.017038
      4.28982      7.93034      8.16635        -0.009122      0.004312     -0.017038
      2.78977     24.61377      8.72790         0.021019      0.005888      0.014548
      0.17097     12.25105      8.72790        -0.021019      0.005888      0.014548
      5.86283      2.22982     10.21175         0.003172     -0.006461     -0.003004
      3.01940     14.59254     10.21175        -0.003172     -0.006461     -0.003004
      1.10160      6.60077     10.19140        -0.005306      0.005521      0.020584
      1.85914     18.96349     10.19140         0.005306      0.005521      0.020584
      0.06644     14.51963     10.38393         0.015144     -0.007477     -0.000528
      2.89430      2.15691     10.38393        -0.015144     -0.007477     -0.000528
      4.19045     22.79069     10.38198        -0.029377      0.020607     -0.010699
      4.69179     10.42798     10.38198         0.029377      0.020607     -0.010699
      0.55215     24.19974     11.22048         0.037271     -0.013693      0.088977
      2.40859     11.83702     11.22048        -0.037271     -0.013693      0.088977
      3.51289      7.50813     11.46834        -0.017713     -0.024312      0.015244
      5.36934     19.87085     11.46834         0.017713     -0.024312      0.015244
      1.83918     21.21215     12.25819         0.033993      0.037112     -0.037932
      1.12157      8.84943     12.25819        -0.033993      0.037112     -0.037932
      5.82302      4.88885     12.39686         0.064028      0.049417     -0.056623
      3.05921     17.25156     12.39686        -0.064028      0.049417     -0.056623
      4.08231      0.48502     12.40430         0.007094     -0.082802     -0.073081
      4.79992     12.84773     12.40430        -0.007094     -0.082802     -0.073081
      2.86228      4.77031     12.53811        -0.032627      0.049540      0.001556
      0.09847     17.13303     12.53811         0.032627      0.049540      0.001556
      5.82302      7.04841     14.20904        -0.032627     -0.049540     -0.001556
      3.05921     19.41113     14.20904         0.032627     -0.049540     -0.001556
      1.83918     23.69643     14.34285        -0.007094      0.082802      0.073081
      1.12157     11.33371     14.34285         0.007094      0.082802      0.073081
      0.09847     19.29260     14.35030        -0.064028     -0.049417      0.056623
      2.86228      6.92988     14.35030         0.064028     -0.049417      0.056623
      4.79992     15.33201     14.48896         0.033993     -0.037112      0.037932
      4.08231      2.96929     14.48896        -0.033993     -0.037112      0.037932
      0.55215      4.31059     15.27882        -0.017713      0.024312     -0.015244
      2.40859     16.67331     15.27882         0.017713      0.024312     -0.015244
      5.36934     24.70714     15.52667        -0.037271      0.013693     -0.088977
      3.51289     12.34442     15.52667         0.037271      0.013693     -0.088977
      1.22970     13.75347     16.36518        -0.029377     -0.020607      0.010699
      1.73104      1.39075     16.36518         0.029377     -0.020607      0.010699
      5.85504      9.66182     16.36322        -0.015144      0.007477      0.000528
      3.02719     22.02453     16.36322         0.015144      0.007477      0.000528
      4.81988     17.58068     16.55575         0.005306     -0.005521     -0.020584
      4.06235      5.21796     16.55575        -0.005306     -0.005521     -0.020584
      2.90209      9.58890     16.53541         0.003172      0.006461      0.003004
      0.05866     21.95162     16.53541        -0.003172      0.006461      0.003004
      5.75051     11.93039     18.01925         0.021019     -0.005888     -0.014548
      3.13172     24.29311     18.01925        -0.021019     -0.005888     -0.014548
      1.63166     16.25111     18.58081         0.009122     -0.004312      0.017038
      1.32908      3.88839     18.58081        -0.009122     -0.004312      0.017038
      5.86139     24.08758     18.40396        -0.027176     -0.002692      0.003623
      3.02084     11.72486     18.40396         0.027176     -0.002692      0.003623
      4.00880      7.77662     18.46663        -0.012733      0.016496      0.002535
      4.87343     20.13933     18.46663         0.012733      0.016496      0.002535
      0.50848      9.14533     19.11512        -0.016615      0.009714     -0.002634
      2.45226     21.50804     19.11512         0.016615      0.009714     -0.002634
      1.32710     21.89722      9.16088         0.003002      0.022253     -0.005690
      1.63365      9.53451      9.16088        -0.003002      0.022253     -0.005690
      4.21935      5.01337      9.47765         0.005733     -0.021520      0.020609
      4.66288     17.37609      9.47765        -0.005733     -0.021520      0.020609
      1.27215      1.94917     13.18206         0.010775     -0.012514     -0.044491
      1.68859     14.31189     13.18206        -0.010775     -0.012514     -0.044491
      4.64934     22.23227     13.56510        -0.010775      0.012514      0.044491
      4.23289      9.86956     13.56510         0.010775      0.012514      0.044491
      1.70213     19.16807     17.26951        -0.005733      0.021520     -0.020609
      1.25861      6.80535     17.26951         0.005733      0.021520     -0.020609
      4.28784     14.64694     17.58628         0.003002     -0.022253      0.005690
      4.59439      2.28422     17.58628        -0.003002     -0.022253      0.005690
 -----------------------------------------------------------------------------------
    total drift:                                0.000000     -0.000561     -0.000460
```

For each point the relaxation's driver returned the following. Its force is the largest on a free atom, after the crystal's are taken off.

| Point | Energy (eV) | Work added back (eV) | Largest force (eV/Å) | Surface energy (J/m²) | Expected further fall (J/m²) | Electronic cycles |
| --- | --- | --- | --- | --- | --- | --- |
| 1 | −637.5746 | 0.0011 | 0.109 | 0.5314 | 0.0025 | 16 |
| 2 | −637.6036 | −0.0111 | 0.024 | 0.5291 | 0.0002 | 12 |

At the lowest point, γ = (E_slab + W − N e_crystal)/2A = (−637.6036 + (−0.0111) − 84 × (−7.70578))/(2 × 146.41) = 0.03303 eV/Å², or 0.529 J/m². PET-MAD gave 0.595. The largest force on a held atom is 0.12 eV/Å. The relaxation ends here, since the forces on free atoms are under 0.04 eV/Å.

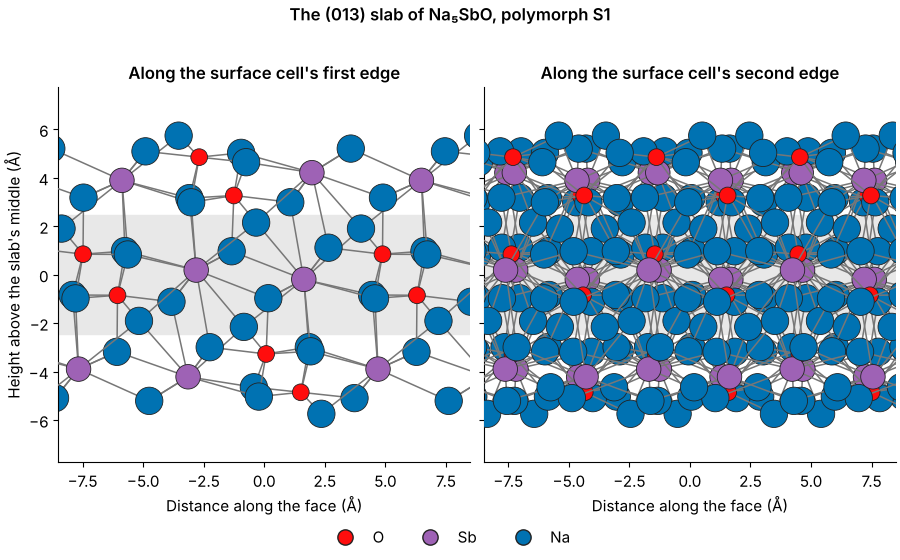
The (013) slab at its lowest point in DFT, seen edge on from two directions, with vacuum above and below. The grey band spans the atoms that were held where the crystal has them.

To test the thickness, the same cut is relaxed in PET-MAD with more repeats and a deeper skin of free atoms, in the cut's own symmetry. It returned:

| Atoms | Thickness (Å) | Energy (eV) | Crystal's energy per atom (eV) | γ (J/m²) |
| --- | --- | --- | --- | --- |
| 84 | 11.93 | −282.0923 | −3.487625 | 0.5946 |
| 112 | 15.99 | −379.7628 | −3.487625 | 0.5937 |

Once relaxed it has Na outermost. The atom that moved most is Na 19, by 0.55 Å. The atoms are numbered in the order of VASP's output. In the table x and y lie in the face and z is the height above the slab's middle, all in Å. The move is from the atom's place in the crystal, and a positive outward move is away from the middle. Neighbours are counted out to the bonds' cutoffs.

| Atom | x | y | z | Move | Outward | Neighbours in the crystal, as cut and relaxed |
| --- | --- | --- | --- | --- | --- | --- |
| O 1 | 1.579 | 1.825 | −4.853 | 0.094 | −0.053 | 7, 6, 6 |
| O 2 | 1.382 | 14.188 | −4.853 | 0.094 | −0.053 | 7, 6, 6 |
| O 3 | 4.516 | 0.394 | −3.271 | 0.082 | +0.061 | 7, 7, 7 |
| O 4 | 4.366 | 12.757 | −3.271 | 0.082 | +0.061 | 7, 7, 7 |
| O 5 | 1.449 | 18.983 | −0.848 | held |  | 7, 7, 7 |
| O 6 | 1.512 | 6.621 | −0.848 | held |  | 7, 7, 7 |
| O 7 | 4.410 | 17.561 | 0.848 | held |  | 7, 7, 7 |
| O 8 | 4.473 | 5.198 | 0.848 | held |  | 7, 7, 7 |
| O 9 | 1.405 | 23.787 | 3.271 | 0.082 | +0.061 | 7, 7, 7 |
| O 10 | 1.556 | 11.424 | 3.271 | 0.082 | +0.061 | 7, 7, 7 |
| O 11 | 4.343 | 22.356 | 4.853 | 0.094 | −0.053 | 7, 6, 6 |
| O 12 | 4.539 | 9.993 | 4.853 | 0.094 | −0.053 | 7, 6, 6 |
| Na 13 | 3.469 | 2.673 | −5.742 | 0.226 | −0.222 | 4, 2, 2 |
| Na 14 | 5.413 | 15.036 | −5.742 | 0.226 | −0.222 | 4, 2, 2 |
| Na 15 | 1.048 | 4.042 | −5.093 | 0.113 | −0.081 | 4, 3, 3 |
| Na 16 | 1.913 | 16.405 | −5.093 | 0.113 | −0.081 | 4, 3, 3 |
| Na 17 | 5.982 | 0.094 | −5.030 | 0.164 | −0.005 | 4, 3, 3 |
| Na 18 | 2.901 | 12.457 | −5.030 | 0.164 | −0.005 | 4, 3, 3 |
| Na 19 | 4.592 | 20.293 | −5.207 | 0.547 | +0.180 | 4, 3, 3 |
| Na 20 | 4.290 | 7.930 | −5.207 | 0.547 | +0.180 | 4, 3, 3 |
| Na 21 | 2.790 | 24.614 | −4.646 | 0.263 | −0.248 | 4, 3, 3 |
| Na 22 | 0.171 | 12.251 | −4.646 | 0.263 | −0.248 | 4, 3, 3 |
| Na 23 | 5.863 | 2.230 | −3.162 | 0.075 | −0.061 | 4, 4, 4 |
| Na 24 | 3.019 | 14.593 | −3.162 | 0.075 | −0.061 | 4, 4, 4 |
| Na 25 | 1.102 | 6.601 | −3.182 | 0.141 | +0.093 | 4, 4, 4 |
| Na 26 | 1.859 | 18.963 | −3.182 | 0.141 | +0.093 | 4, 4, 4 |
| Na 27 | 0.066 | 14.520 | −2.990 | 0.116 | −0.092 | 4, 4, 4 |
| Na 28 | 2.894 | 2.157 | −2.990 | 0.116 | −0.092 | 4, 4, 4 |
| Na 29 | 4.190 | 22.791 | −2.992 | 0.137 | +0.049 | 4, 4, 4 |
| Na 30 | 4.692 | 10.428 | −2.992 | 0.137 | +0.049 | 4, 4, 4 |
| Na 31 | 0.552 | 24.200 | −2.153 | held |  | 4, 4, 4 |
| Na 32 | 2.409 | 11.837 | −2.153 | held |  | 4, 4, 4 |
| Na 33 | 3.513 | 7.508 | −1.905 | held |  | 4, 4, 4 |
| Na 34 | 5.369 | 19.871 | −1.905 | held |  | 4, 4, 4 |
| Na 35 | 1.839 | 21.212 | −1.115 | held |  | 4, 4, 4 |
| Na 36 | 1.122 | 8.849 | −1.115 | held |  | 4, 4, 4 |
| Na 37 | 5.823 | 4.889 | −0.977 | held |  | 4, 4, 4 |
| Na 38 | 3.059 | 17.252 | −0.977 | held |  | 4, 4, 4 |
| Na 39 | 4.082 | 0.485 | −0.969 | held |  | 4, 4, 4 |
| Na 40 | 4.800 | 12.848 | −0.969 | held |  | 4, 4, 4 |
| Na 41 | 2.862 | 4.770 | −0.835 | held |  | 4, 4, 4 |
| Na 42 | 0.098 | 17.133 | −0.835 | held |  | 4, 4, 4 |
| Na 43 | 5.823 | 7.048 | 0.835 | held |  | 4, 4, 4 |
| Na 44 | 3.059 | 19.411 | 0.835 | held |  | 4, 4, 4 |
| Na 45 | 1.839 | 23.696 | 0.969 | held |  | 4, 4, 4 |
| Na 46 | 1.122 | 11.334 | 0.969 | held |  | 4, 4, 4 |
| Na 47 | 0.098 | 19.293 | 0.977 | held |  | 4, 4, 4 |
| Na 48 | 2.862 | 6.930 | 0.977 | held |  | 4, 4, 4 |
| Na 49 | 4.800 | 15.332 | 1.115 | held |  | 4, 4, 4 |
| Na 50 | 4.082 | 2.969 | 1.115 | held |  | 4, 4, 4 |
| Na 51 | 0.552 | 4.311 | 1.905 | held |  | 4, 4, 4 |
| Na 52 | 2.409 | 16.673 | 1.905 | held |  | 4, 4, 4 |
| Na 53 | 5.369 | 24.707 | 2.153 | held |  | 4, 4, 4 |
| Na 54 | 3.513 | 12.344 | 2.153 | held |  | 4, 4, 4 |
| Na 55 | 1.230 | 13.753 | 2.992 | 0.137 | +0.049 | 4, 4, 4 |
| Na 56 | 1.731 | 1.391 | 2.992 | 0.137 | +0.049 | 4, 4, 4 |
| Na 57 | 5.855 | 9.662 | 2.990 | 0.116 | −0.092 | 4, 4, 4 |
| Na 58 | 3.027 | 22.025 | 2.990 | 0.116 | −0.092 | 4, 4, 4 |
| Na 59 | 4.820 | 17.581 | 3.182 | 0.141 | +0.093 | 4, 4, 4 |
| Na 60 | 4.062 | 5.218 | 3.182 | 0.141 | +0.093 | 4, 4, 4 |
| Na 61 | 2.902 | 9.589 | 3.162 | 0.075 | −0.061 | 4, 4, 4 |
| Na 62 | 0.059 | 21.952 | 3.162 | 0.075 | −0.061 | 4, 4, 4 |
| Na 63 | 5.751 | 11.930 | 4.646 | 0.263 | −0.248 | 4, 3, 3 |
| Na 64 | 3.132 | 24.293 | 4.646 | 0.263 | −0.248 | 4, 3, 3 |
| Na 65 | 1.632 | 16.251 | 5.207 | 0.547 | +0.180 | 4, 3, 3 |
| Na 66 | 1.329 | 3.888 | 5.207 | 0.547 | +0.180 | 4, 3, 3 |
| Na 67 | −0.060 | 24.088 | 5.030 | 0.164 | −0.005 | 4, 3, 3 |
| Na 68 | 3.021 | 11.725 | 5.030 | 0.164 | −0.005 | 4, 3, 3 |
| Na 69 | 4.009 | 7.777 | 5.093 | 0.113 | −0.081 | 4, 3, 3 |
| Na 70 | 4.873 | 20.139 | 5.093 | 0.113 | −0.081 | 4, 3, 3 |
| Na 71 | 0.508 | 9.145 | 5.742 | 0.226 | −0.222 | 4, 2, 2 |
| Na 72 | 2.452 | 21.508 | 5.742 | 0.226 | −0.222 | 4, 2, 2 |
| Sb 73 | 1.327 | 21.897 | −4.213 | 0.089 | −0.037 | 13, 10, 10 |
| Sb 74 | 1.634 | 9.535 | −4.213 | 0.089 | −0.037 | 13, 10, 10 |
| Sb 75 | 4.219 | 5.013 | −3.896 | 0.038 | +0.029 | 13, 11, 11 |
| Sb 76 | 4.663 | 17.376 | −3.896 | 0.038 | +0.029 | 13, 11, 11 |
| Sb 77 | 1.272 | 1.949 | −0.192 | held |  | 13, 13, 13 |
| Sb 78 | 1.689 | 14.312 | −0.192 | held |  | 13, 13, 13 |
| Sb 79 | 4.649 | 22.232 | 0.192 | held |  | 13, 13, 13 |
| Sb 80 | 4.233 | 9.870 | 0.192 | held |  | 13, 13, 13 |
| Sb 81 | 1.702 | 19.168 | 3.896 | 0.038 | +0.029 | 13, 11, 11 |
| Sb 82 | 1.259 | 6.805 | 3.896 | 0.038 | +0.029 | 13, 11, 11 |
| Sb 83 | 4.288 | 14.647 | 4.213 | 0.089 | −0.037 | 13, 10, 10 |
| Sb 84 | 4.594 | 2.284 | 4.213 | 0.089 | −0.037 | 13, 10, 10 |

These are the cut slab's bonds that have an atom within 2 Å of the outermost ones, with the same pairs of atoms after relaxing.

| Bond | Count | Mean and range as cut (Å) | Relaxed (Å) |
| --- | --- | --- | --- |
| Na–O | 32 | 2.336 (2.28 to 2.43) | 2.302 (2.25 to 2.39) |
| Na–Sb | 84 | 3.338 (3.24 to 3.56) | 3.315 (3.07 to 3.77) |

The surface stress f is the face's pull on the crystal along it. VASP printed these stresses for the slab's lowest point and then for the crystal, where a negative one is tension. x and y are those of the coordinates above, in which the surface cell's edges are (5.921, 0.000) and (0.000, 24.725) Å.

```
  Direction    XX          YY          ZZ          XY          YZ          ZX
  in kB      -3.73242    -2.97716    -0.35949     0.00000     0.08649     0.00000

  Direction    XX          YY          ZZ          XY          YZ          ZX
  in kB      -2.41327     1.03461     1.26449     0.00000    -0.65206     0.00000
```

With the slab's cell of 3916.1 Å³, and the 1782.6 Å³ that its atoms fill in the crystal, f = −0.01 (σ_slab V_slab − σ_crystal V_crystal)/2A in N/m. So f_xx = −0.01 × (−3.732 × 3916.1 − (−2.413) × 1782.6)/(2 × 146.41) = 0.35 N/m, and likewise f_yy = 0.46 and f_xy = 0.00. Its principal values are 0.35 and 0.46 N/m. A positive value means that the face would shrink, and each is the mean of the slab's two sides.

At point 1, one step from the lowest, the slab's stress was:

```
  Direction    XX          YY          ZZ          XY          YZ          ZX
  in kB      -3.07860    -2.46660     0.59621     0.00000     0.10091     0.00000
```

That step changes a principal value by at most 0.09 N/m.

The error bar of this face's principal stresses, in N/m, is 0.087 for the last step and 0.017 for the mesh, as tested on (001), which combine as √(0.087² + 0.017²) = 0.089. It leaves out the thickness and the held atoms.

By Tersoff and Hamann's rule, an STM's current follows the density of the states between the Fermi level and the bias, at the tip. The tip is set to follow the density that those states have on average 2.5 Å above the outermost atom, or 8 times their largest near 5 Å if that is more. From VASP's partial densities the program returned:

| States | Window on the slab's zero (eV) | Levels in it | Density followed (e/Å³) | Lowest and highest tip (Å) | Corrugation (Å) |
| --- | --- | --- | --- | --- | --- |
| filled | −1.36 to −0.85 | 38 | 1.33e−04 | 0.39 and 3.18 | at least 2.79 |

The tip is kept between −2.0 and 5 Å. An image that rests on few levels depends on the k-mesh. A crystal with a gap would have to be doped, or be a thin film on a conductor, to be imaged.

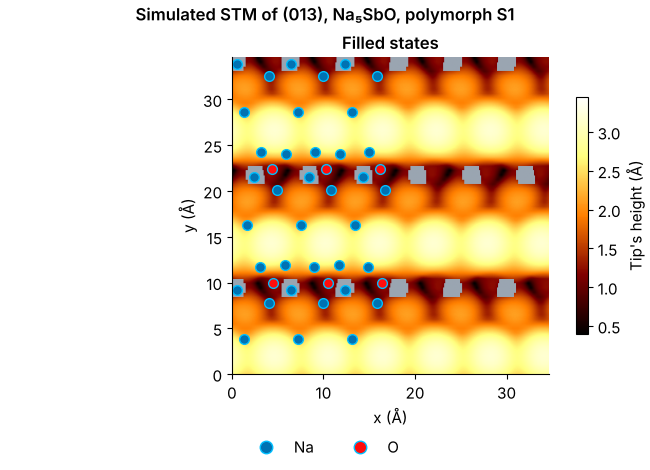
The (013) slab's upper side in a simulated constant-current STM, from its filled states within 0.5 eV of the gap. Heights are from the outermost atom, and the atoms within 1.2 Å of that are marked in the left half. In the grey areas the tip came within 1.5 Å of an atom, or within 0.15 Å of its lowest allowed height, before it reached that current, and gaps of under about 1 Å between such areas are grey too.

### What the slabs give

| Face | DFT (J/m²) | PET-MAD (J/m²) | Ratio | 2γ in DFT (meV/Å²) |
| --- | --- | --- | --- | --- |
| (111) | 0.441 | 0.518 | 0.85 | 55.1 |
| (001) | 0.468 | 0.540 | 0.87 | 58.4 |
| (013) | 0.529 | 0.595 | 0.89 | 66.1 |

The errors of (111) in J/m² are 0.000 for further relaxation, 0.002 for the thickness and 0.000 for the mesh, which combine as √(0.000² + 0.002² + 0.000²) = 0.002 (rounded up to 0.01). The errors of (001) in J/m² are 0.001 for further relaxation, 0.006 for the thickness and 0.000 for the mesh, which combine as √(0.001² + 0.006² + 0.000²) = 0.006. The errors of (013) in J/m² are 0.000 for further relaxation, 0.001 for the thickness and 0.000 for the mesh, which combine as √(0.000² + 0.001² + 0.000²) = 0.001 (rounded up to 0.01). The mesh's was found on (001), and is taken for every face. The error bars cover further relaxation, the thickness and the mesh. They don't cover the functional's own error.

The least work that parts the crystal along (111) is that of making two faces, 2γ = 0.882 J/m². A real crack takes more.

### Result

Of the 3 faces calculated in r²SCAN+rVV10, the lowest is (111) at 0.44 ± 0.01 J/m², with Na outermost. Its cut breaks 16 Na–Sb bonds and 4 Na–O bonds in each surface cell. Making two such faces takes 2γ = 0.88 J/m², or 55 meV/Å². Next come (001) at 0.47 ± 0.01 and (013) at 0.53 ± 0.01 J/m². PET-MAD gives 0.52, 0.54 and 0.59 for these. The error bars cover further relaxation, the thickness and the mesh. They don't cover the functional's own error. In PET-MAD the 11 faces run from 0.52 to 0.85 J/m².

By PET-MAD's energies the equilibrium crystal has the most area on (111) (69% of its area), (001) (18%) and (013) (12%), with a mean of 0.53 J/m².

### Limits

The faces are clean, in vacuum and at 0 K, and have the crystal's own composition. A rearrangement that one shake missed, a reconstruction in a larger cell, another termination or adsorbed molecules could lower them. In PET-MAD an atom moves over 2 Å on (110), which may be a reaction. DFT didn't check that, and the ranking depends on it.

## Band edges against the vacuum of Na₅SbO, polymorph S1

### Set-up

The slabs are cut from polymorph S1, as DFT relaxed it. The slabs are those of the surface energies, with the same indices.

A crystal's levels have no zero of their own, so a slab ties them to the vacuum. A thin slab's own levels are moved by its faces and by confinement, so the crystal's edges are carried into it instead, by the potential at the cores of the atoms in its middle. The ionisation energy runs from the valence top to the vacuum, and the electron affinity from the conduction bottom. Both depend on the face, through its dipole.

### The crystal

In r²SCAN+rVV10 on a 4×4×2 mesh, VASP printed the potential at each atom's core, and the levels at the k-points of the two edges:

```
 average (electrostatic) potential at core
       1-120.3856       2-120.3856       3-120.3856       4-120.3856       5 -52.0654
       6 -52.0654       7 -52.0654       8 -52.0654       9 -52.4903      10 -52.4903
      11 -52.4903      12 -52.4903      13 -52.4903      14 -52.8672      15 -52.8672
      16 -52.4903      17 -52.4903      18 -52.8672      19 -52.8672      20 -52.4903
      21 -52.0654      22 -52.0654      23 -52.0654      24 -52.0654      25 -88.9144
      26 -88.9144      27 -88.9144      28 -88.9144

 k-point     1 :       0.0000    0.0000    0.0000
  band No.  band energies     occupation 
    110       1.1234      2.00000
    111       1.2549      2.00000
    112       1.2876      2.00000
    113       2.6537      0.00000
    114       3.2424      0.00000
    115       3.3828      0.00000
```

The highest filled level is 1.288 eV and the lowest empty one 2.654, on the crystal's own zero. The band structure of this state, which has more k-points and is given with its DFT results, found its top 0.000 eV above the mesh's, so at 1.288 eV, and a gap of 1.366.

### The (111) face

The slab has 84 atoms in 3 repeats of the crystal, and as cut is 12.0 Å thick. No thicker one was run in DFT.

This is VASP's electrostatic energy of an electron, averaged over planes, on the slab's own zero. Each pair is a height above the slab's middle in Å and the energy in eV.

```
−12.90 2.037; −12.40 2.037; −11.90 2.037; −11.40 2.036; −10.90 2.036; −10.40 2.035; −9.90 2.034; −9.40 2.032; −8.90 2.027; −8.40 2.015; −7.90 1.984; −7.40 1.905; −6.90 1.710; −6.40 1.123; −5.90 −0.044; −5.40 −1.964; −4.90 −3.917; −4.40 −2.933; −3.90 −3.099; −3.40 −3.823; −2.90 −2.002; −2.40 −0.576; −1.90 −0.406; −1.40 −1.654; −0.90 −3.772; −0.40 −3.151; 0.10 −2.443; 0.60 −3.821; 1.10 −2.949; 1.60 −1.024; 2.10 −0.282; 2.60 −1.056; 3.10 −2.783; 3.60 −3.913; 4.10 −2.623; 4.60 −3.572; 5.10 −3.367; 5.60 −1.142; 6.10 0.520; 6.60 1.451; 7.10 1.809; 7.60 1.946; 8.10 2.000; 8.60 2.022; 9.10 2.030; 9.60 2.033; 10.10 2.035; 10.60 2.035; 11.10 2.036; 11.60 2.036; 12.10 2.037; 12.60 2.037; 13.10 2.037
```

The vacuum level, read 1.5 Å from the cell's edge, is 2.036 eV. It changes by 0.000 eV over the next 0.7 Å inward.

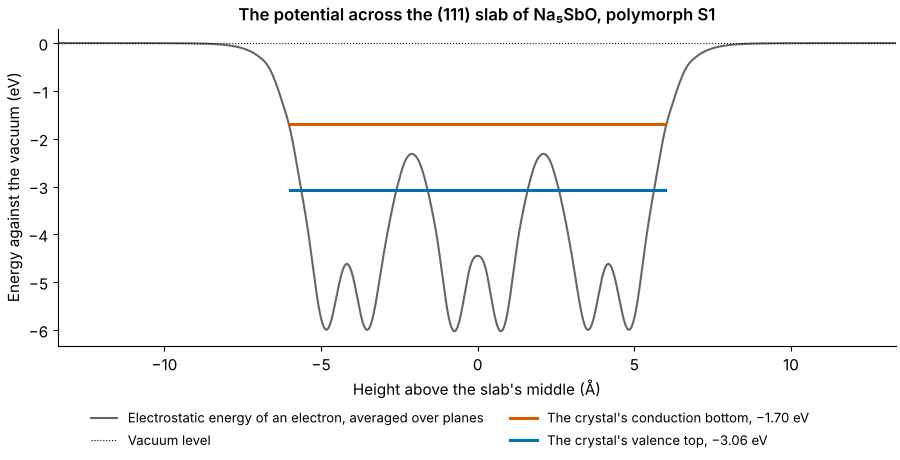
The potential across the (111) slab in r²SCAN+rVV10, with the crystal's band edges placed on it.

VASP printed the potential at each atom's core, and the levels at the k-points of the slab's highest filled one and its lowest empty one:

```
 average (electrostatic) potential at core
       1-122.7427       2-122.5122       3-122.9817       4-122.7707       5-122.7022
       6-122.6415       7-122.6417       8-122.7025       9-122.7705      10-122.9820
      11-122.5121      12-122.7432      13 -55.4905      14 -55.2711      15 -55.1228
      16 -55.0881      17 -55.0751      18 -55.4303      19 -54.6794      20 -55.3111
      21 -54.7427      22 -55.0158      23 -54.6348      24 -54.3039      25 -54.6982
      26 -54.5601      27 -54.9265      28 -54.7993      29 -54.2988      30 -54.3995
      31 -54.8842      32 -55.1548      33 -55.1473      34 -54.6907      35 -54.4755
      36 -54.7260      37 -54.7261      38 -55.2004      39 -54.3685      40 -54.7766
      41 -54.3399      42 -54.7645      43 -54.7645      44 -54.3400      45 -54.7765
      46 -54.3684      47 -55.2002      48 -54.7262      49 -54.7262      50 -54.4752
      51 -54.6912      52 -55.1472      53 -55.1548      54 -54.8839      55 -54.3997
      56 -54.2991      57 -54.7994      58 -54.9263      59 -54.5603      60 -54.6982
      61 -54.3039      62 -54.6347      63 -55.0154      64 -54.7430      65 -55.3109
      66 -54.6792      67 -55.4303      68 -55.0753      69 -55.0876      70 -55.1227
      71 -55.2709      72 -55.4906      73 -91.0555      74 -91.1500      75 -91.1585
      76 -91.2408      77 -91.2151      78 -91.2217      79 -91.2216      80 -91.2151
      81 -91.2408      82 -91.1584      83 -91.1501      84 -91.0554

 k-point     1 :       0.0000    0.0000    0.0000
  band No.  band energies     occupation 
    334      -1.0401      2.00000
    335      -1.0228      2.00000
    336      -0.9633      2.00000
    337       0.1532      0.00000
    338       0.6142      0.00000
    339       0.9323      0.00000
```

The potential at each atom's core, in eV, is compared with that at the same site of the crystal. The atoms marked as inner give the shift between the two zeros, and the others show how far the face's influence reaches.

| Atom | Height (Å) | In the slab | In the crystal | Shift | Inner |
| --- | --- | --- | --- | --- | --- |
| Na 13 | −5.85 | −55.490 | −52.867 | −2.623 |  |
| Na 14 | −5.77 | −55.271 | −52.490 | −2.781 |  |
| Na 15 | −5.54 | −55.123 | −52.065 | −3.057 |  |
| Na 16 | −5.17 | −55.088 | −52.065 | −3.023 |  |
| Na 19 | −5.14 | −54.679 | −52.065 | −2.614 |  |
| Na 17 | −5.14 | −55.075 | −52.490 | −2.585 |  |
| Na 18 | −5.07 | −55.430 | −52.867 | −2.563 |  |
| Na 21 | −5.06 | −54.743 | −52.065 | −2.677 |  |
| Na 20 | −5.04 | −55.311 | −52.490 | −2.821 |  |
| O 1 | −4.92 | −122.743 | −120.386 | −2.357 |  |
| O 2 | −4.79 | −122.512 | −120.386 | −2.127 |  |
| Sb 73 | −4.70 | −91.055 | −88.914 | −2.141 |  |
| Na 22 | −4.59 | −55.016 | −52.490 | −2.526 |  |
| Sb 74 | −4.40 | −91.150 | −88.914 | −2.236 |  |
| Sb 75 | −3.94 | −91.159 | −88.914 | −2.244 |  |
| Na 23 | −3.63 | −54.635 | −52.490 | −2.145 |  |
| O 3 | −3.62 | −122.982 | −120.386 | −2.596 |  |
| Sb 76 | −3.60 | −91.241 | −88.914 | −2.326 |  |
| O 4 | −3.47 | −122.771 | −120.386 | −2.385 |  |
| Na 24 | −3.36 | −54.304 | −52.065 | −2.239 |  |
| Na 26 | −3.18 | −54.560 | −52.065 | −2.495 |  |
| Na 25 | −3.15 | −54.698 | −52.490 | −2.208 |  |
| Na 28 | −3.15 | −54.799 | −52.490 | −2.309 |  |
| Na 29 | −3.10 | −54.299 | −52.065 | −2.233 |  |
| Na 27 | −3.09 | −54.926 | −52.867 | −2.059 |  |
| Na 30 | −3.01 | −54.400 | −52.065 | −2.334 |  |
| Na 31 | −2.53 | −54.884 | −52.490 | −2.394 |  |
| Na 32 | −2.35 | −55.155 | −52.867 | −2.288 | yes |
| Na 33 | −1.82 | −55.147 | −52.867 | −2.280 | yes |
| Na 34 | −1.59 | −54.691 | −52.490 | −2.200 | yes |
| Na 35 | −1.20 | −54.475 | −52.065 | −2.410 | yes |
| Na 36 | −1.11 | −54.726 | −52.065 | −2.661 | yes |
| Na 37 | −1.08 | −54.726 | −52.490 | −2.236 | yes |
| Na 38 | −1.04 | −55.200 | −52.867 | −2.333 | yes |
| Na 39 | −1.02 | −54.368 | −52.065 | −2.303 | yes |
| Na 40 | −0.94 | −54.777 | −52.490 | −2.286 | yes |
| Na 41 | −0.84 | −54.340 | −52.065 | −2.275 | yes |
| O 5 | −0.77 | −122.702 | −120.386 | −2.317 | yes |
| O 6 | −0.73 | −122.641 | −120.386 | −2.256 | yes |
| Sb 77 | −0.56 | −91.215 | −88.914 | −2.301 | yes |
| Na 42 | −0.44 | −54.764 | −52.490 | −2.274 | yes |
| Sb 78 | −0.27 | −91.222 | −88.914 | −2.307 | yes |
| Sb 79 | 0.27 | −91.222 | −88.914 | −2.307 | yes |
| Na 43 | 0.44 | −54.764 | −52.490 | −2.274 | yes |
| Sb 80 | 0.56 | −91.215 | −88.914 | −2.301 | yes |
| O 7 | 0.73 | −122.642 | −120.386 | −2.256 | yes |
| O 8 | 0.77 | −122.703 | −120.386 | −2.317 | yes |
| Na 44 | 0.84 | −54.340 | −52.065 | −2.275 | yes |
| Na 45 | 0.94 | −54.776 | −52.490 | −2.286 | yes |
| Na 46 | 1.02 | −54.368 | −52.065 | −2.303 | yes |
| Na 47 | 1.04 | −55.200 | −52.867 | −2.333 | yes |
| Na 48 | 1.08 | −54.726 | −52.490 | −2.236 | yes |
| Na 49 | 1.11 | −54.726 | −52.065 | −2.661 | yes |
| Na 50 | 1.20 | −54.475 | −52.065 | −2.410 | yes |
| Na 51 | 1.59 | −54.691 | −52.490 | −2.201 | yes |
| Na 52 | 1.82 | −55.147 | −52.867 | −2.280 | yes |
| Na 53 | 2.35 | −55.155 | −52.867 | −2.288 | yes |
| Na 54 | 2.53 | −54.884 | −52.490 | −2.394 |  |
| Na 55 | 3.01 | −54.400 | −52.065 | −2.334 |  |
| Na 58 | 3.09 | −54.926 | −52.867 | −2.059 |  |
| Na 56 | 3.10 | −54.299 | −52.065 | −2.234 |  |
| Na 57 | 3.15 | −54.799 | −52.490 | −2.309 |  |
| Na 60 | 3.15 | −54.698 | −52.490 | −2.208 |  |
| Na 59 | 3.18 | −54.560 | −52.065 | −2.495 |  |
| Na 61 | 3.36 | −54.304 | −52.065 | −2.239 |  |
| O 9 | 3.47 | −122.770 | −120.386 | −2.385 |  |
| Sb 81 | 3.60 | −91.241 | −88.914 | −2.326 |  |
| O 10 | 3.62 | −122.982 | −120.386 | −2.596 |  |
| Na 62 | 3.63 | −54.635 | −52.490 | −2.144 |  |
| Sb 82 | 3.94 | −91.158 | −88.914 | −2.244 |  |
| Sb 83 | 4.40 | −91.150 | −88.914 | −2.236 |  |
| Na 63 | 4.59 | −55.015 | −52.490 | −2.525 |  |
| Sb 84 | 4.70 | −91.055 | −88.914 | −2.141 |  |
| O 11 | 4.79 | −122.512 | −120.386 | −2.127 |  |
| O 12 | 4.92 | −122.743 | −120.386 | −2.358 |  |
| Na 65 | 5.04 | −55.311 | −52.490 | −2.821 |  |
| Na 64 | 5.06 | −54.743 | −52.065 | −2.678 |  |
| Na 67 | 5.07 | −55.430 | −52.867 | −2.563 |  |
| Na 68 | 5.14 | −55.075 | −52.490 | −2.585 |  |
| Na 66 | 5.14 | −54.679 | −52.065 | −2.614 |  |
| Na 69 | 5.17 | −55.088 | −52.065 | −3.022 |  |
| Na 70 | 5.54 | −55.123 | −52.065 | −3.057 |  |
| Na 71 | 5.77 | −55.271 | −52.490 | −2.781 |  |
| Na 72 | 5.85 | −55.491 | −52.867 | −2.623 |  |

The 30 inner atoms' mean shift is −2.315 eV, with a scatter of 0.103.

So the crystal's valence top lies at 1.288 + (−2.315) = −1.027 eV on the slab's zero. The ionisation energy is 2.036 − (−1.027) = 3.063 eV. The electron affinity is that less the gap, 3.063 − 1.366 = 1.697 eV.

At each point of the relaxation the driver returned the mean vacuum level and the held cores' mean potential, in eV.

| Point | Vacuum | Cores | Difference |
| --- | --- | --- | --- |
| 1 | 2.024 | −68.663 | 70.687 |
| 2 | 2.036 | −68.677 | 70.713 |

For both energies the error in eV is 0.103 for the inner cores' scatter, 0.026 for the last step of the relaxation and 0.007 for the mesh, which combine as √(0.103² + 0.026² + 0.007²) = 0.106, with the mesh's taken from (001). The slab's highest filled level lies 0.06 eV above the crystal's valence top. Within the atoms' spheres it is 82% Sb p, 14% O p and 4% Na p, with 74% on the 48% of the atoms that lie within 2.5 Å of the outermost. The slab's lowest empty level lies 0.19 eV below the crystal's conduction bottom. Within the atoms' spheres it is 50% Na s, 39% Sb s and 6% O s, with 59% on the 48% of the atoms that lie within 2.5 Å of the outermost.

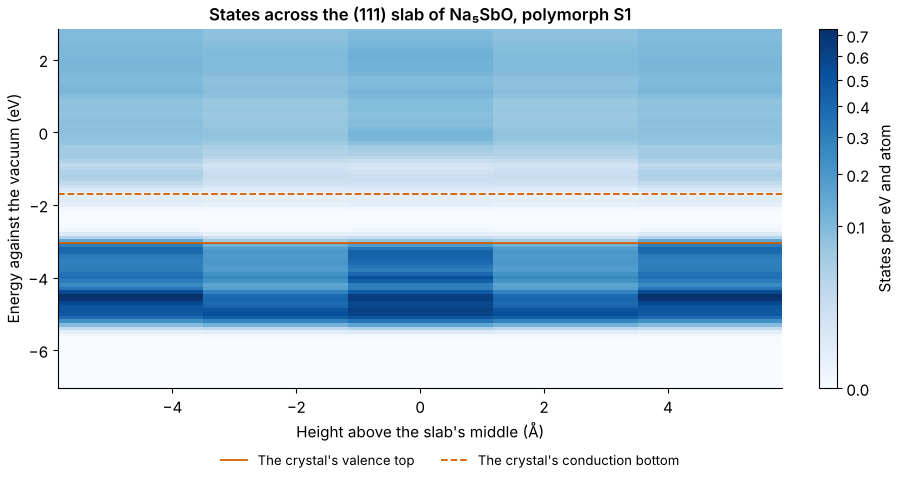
The density of states in slices across the (111) slab in r²SCAN+rVV10, counting only what lies within the atoms' spheres, with each atom shared between its two nearest slices. It comes from a 3×2×1 mesh with each level broadened by a Gaussian of 0.1 eV, so edges are blurred and a wide band can show false dips. The colour scale is stretched at its low end, so that faint states show.

These are the states per eV and atom near the edges, by slices of height in Å, for the upper half of the slab. Energies are in eV from the crystal's valence top.

| Energy | −1.2 to 1.2 | 1.2 to 3.5 | 3.5 to 5.8 |
| --- | --- | --- | --- |
| −2.34 | 0.044 | 0.030 | 0.022 |
| −2.14 | 0.339 | 0.280 | 0.226 |
| −1.94 | 0.600 | 0.536 | 0.476 |
| −1.74 | 0.592 | 0.415 | 0.501 |
| −1.54 | 0.638 | 0.401 | 0.703 |
| −1.34 | 0.472 | 0.282 | 0.556 |
| −1.14 | 0.303 | 0.164 | 0.250 |
| −0.94 | 0.520 | 0.261 | 0.365 |
| −0.74 | 0.306 | 0.186 | 0.305 |
| −0.54 | 0.385 | 0.204 | 0.299 |
| −0.34 | 0.431 | 0.196 | 0.320 |
| −0.14 | 0.338 | 0.183 | 0.404 |
| 0.06 | 0.077 | 0.058 | 0.150 |
| 0.26 | 0.002 | 0.002 | 0.005 |
| 0.46 | 0.000 | 0.000 | 0.000 |
| 0.66 | 0.000 | 0.000 | 0.000 |
| 0.86 | 0.000 | 0.000 | 0.000 |
| 1.06 | 0.002 | 0.001 | 0.002 |
| 1.26 | 0.002 | 0.002 | 0.003 |
| 1.46 | 0.004 | 0.003 | 0.006 |
| 1.66 | 0.014 | 0.013 | 0.027 |
| 1.86 | 0.017 | 0.019 | 0.046 |
| 2.06 | 0.009 | 0.013 | 0.033 |
| 2.26 | 0.020 | 0.022 | 0.043 |
| 2.46 | 0.047 | 0.042 | 0.061 |
| 2.66 | 0.062 | 0.048 | 0.061 |
| 2.86 | 0.104 | 0.075 | 0.080 |
| 3.06 | 0.110 | 0.076 | 0.083 |
| 3.26 | 0.090 | 0.069 | 0.082 |
| 3.46 | 0.087 | 0.068 | 0.079 |
| 3.66 | 0.094 | 0.072 | 0.082 |
| 3.86 | 0.093 | 0.068 | 0.078 |

### The (001) face

The slab has 28 atoms in 1 repeat of the crystal, and as cut is 13.4 Å thick. No thicker one was run in DFT.

This is VASP's electrostatic energy of an electron, averaged over planes, on the slab's own zero. Each pair is a height above the slab's middle in Å and the energy in eV.

```
−13.63 2.966; −13.13 2.965; −12.63 2.965; −12.13 2.964; −11.63 2.963; −11.13 2.961; −10.63 2.956; −10.13 2.947; −9.63 2.922; −9.13 2.857; −8.63 2.683; −8.13 2.223; −7.63 1.071; −7.13 −2.391; −6.63 −6.287; −6.13 −4.998; −5.63 −1.038; −5.13 −0.798; −4.63 −0.841; −4.13 −3.715; −3.63 −2.859; −3.13 −0.776; −2.63 −0.230; −2.13 −1.595; −1.63 −6.034; −1.13 −5.533; −0.63 −0.898; −0.13 1.404; 0.37 0.783; 0.87 −3.255; 1.37 −6.598; 1.87 −4.125; 2.37 −0.035; 2.87 −0.759; 3.37 −1.363; 3.87 −3.849; 4.37 −2.512; 4.87 −0.295; 5.37 −0.820; 5.87 −2.653; 6.37 −6.380; 6.87 −4.770; 7.37 −0.344; 7.87 1.754; 8.37 2.502; 8.87 2.789; 9.37 2.897; 9.87 2.937; 10.37 2.952; 10.87 2.959; 11.37 2.962; 11.87 2.963; 12.37 2.964; 12.87 2.965; 13.37 2.965; 13.87 2.966
```

The vacuum level, read 1.5 Å from the cell's edge, is 2.965 eV. It changes by 0.001 eV over the next 0.7 Å inward.

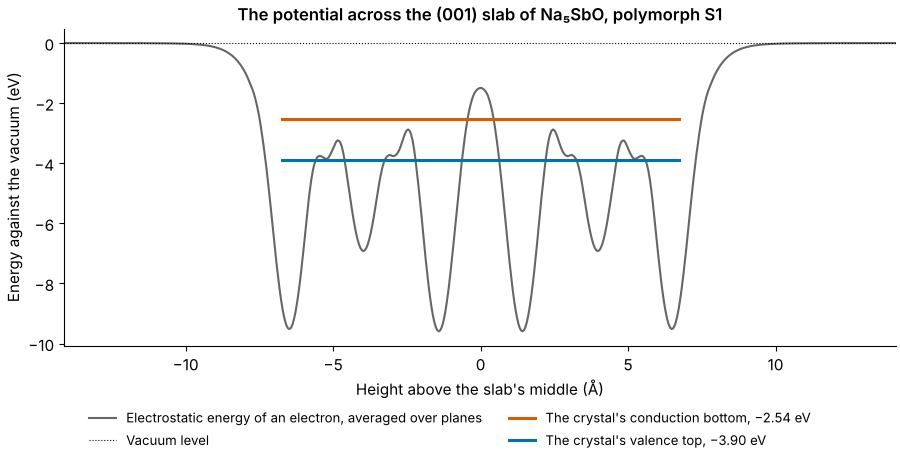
The potential across the (001) slab in r²SCAN+rVV10, with the crystal's band edges placed on it.

VASP printed the potential at each atom's core, and the levels at the k-points of the slab's highest filled one and its lowest empty one:

```
 average (electrostatic) potential at core
       1-122.8059       2-122.6301       3-122.6301       4-122.8059       5 -55.1550
       6 -55.1550       7 -55.2524       8 -54.3473       9 -54.3473      10 -54.3030
      11 -54.3030      12 -55.1087      13 -54.7010      14 -54.7010      15 -54.7010
      16 -54.7010      17 -55.1087      18 -54.3030      19 -54.3030      20 -54.3473
      21 -54.3473      22 -55.2524      23 -55.1550      24 -55.1550      25 -90.9788
      26 -91.1252      27 -91.1252      28 -90.9788

 k-point     4 :       0.0000    0.2500    0.0000
  band No.  band energies     occupation 
    110      -1.0420      2.00000
    111      -1.0417      2.00000
    112      -0.8921      2.00000
    113       0.9893      0.00000
    114       1.0774      0.00000
    115       1.5308      0.00000

 k-point     1 :       0.0000    0.0000    0.0000
  band No.  band energies     occupation 
    110      -1.0627      2.00000
    111      -1.0093      2.00000
    112      -0.9567      2.00000
    113       0.3358      0.00000
    114       0.6890      0.00000
    115       1.1410      0.00000
```

The potential at each atom's core, in eV, is compared with that at the same site of the crystal. The atoms marked as inner give the shift between the two zeros, and the others show how far the face's influence reaches.

| Atom | Height (Å) | In the slab | In the crystal | Shift | Inner |
| --- | --- | --- | --- | --- | --- |
| Na 5 | −6.69 | −55.155 | −52.490 | −2.665 |  |
| Na 6 | −6.69 | −55.155 | −52.490 | −2.665 |  |
| Na 7 | −6.38 | −55.252 | −52.867 | −2.385 |  |
| Sb 25 | −6.32 | −90.979 | −88.914 | −2.064 |  |
| O 1 | −5.19 | −122.806 | −120.386 | −2.420 |  |
| Na 8 | −4.06 | −54.347 | −52.065 | −2.282 |  |
| Na 9 | −4.06 | −54.347 | −52.065 | −2.282 |  |
| Na 10 | −3.89 | −54.303 | −52.065 | −2.238 |  |
| Na 11 | −3.89 | −54.303 | −52.065 | −2.238 |  |
| O 2 | −2.87 | −122.630 | −120.386 | −2.245 | yes |
| Sb 26 | −1.57 | −91.125 | −88.914 | −2.211 | yes |
| Na 12 | −1.49 | −55.109 | −52.867 | −2.242 | yes |
| Na 13 | −1.23 | −54.701 | −52.490 | −2.211 | yes |
| Na 14 | −1.23 | −54.701 | −52.490 | −2.211 | yes |
| Na 15 | 1.23 | −54.701 | −52.490 | −2.211 | yes |
| Na 16 | 1.23 | −54.701 | −52.490 | −2.211 | yes |
| Na 17 | 1.49 | −55.109 | −52.867 | −2.242 | yes |
| Sb 27 | 1.57 | −91.125 | −88.914 | −2.211 | yes |
| O 3 | 2.87 | −122.630 | −120.386 | −2.245 | yes |
| Na 18 | 3.89 | −54.303 | −52.065 | −2.238 |  |
| Na 19 | 3.89 | −54.303 | −52.065 | −2.238 |  |
| Na 20 | 4.06 | −54.347 | −52.065 | −2.282 |  |
| Na 21 | 4.06 | −54.347 | −52.065 | −2.282 |  |
| O 4 | 5.19 | −122.806 | −120.386 | −2.420 |  |
| Sb 28 | 6.32 | −90.979 | −88.914 | −2.064 |  |
| Na 22 | 6.38 | −55.252 | −52.867 | −2.385 |  |
| Na 23 | 6.69 | −55.155 | −52.490 | −2.665 |  |
| Na 24 | 6.69 | −55.155 | −52.490 | −2.665 |  |

The 10 inner atoms' mean shift is −2.224 eV, with a scatter of 0.016.

So the crystal's valence top lies at 1.288 + (−2.224) = −0.936 eV on the slab's zero. The ionisation energy is 2.965 − (−0.936) = 3.901 eV. The electron affinity is that less the gap, 3.901 − 1.366 = 2.535 eV.

To test the mesh, the slab's starting geometry is run on 4×4×1 and on 5×5×1. The cores' potentials and the planar averages, on each in turn:

```
 average (electrostatic) potential at core
       1-122.7993       2-122.6367       3-122.6367       4-122.7993       5 -55.1452
       6 -55.1452       7 -55.2681       8 -54.3072       9 -54.3072      10 -54.2745
      11 -54.2745      12 -55.1351      13 -54.7222      14 -54.7222      15 -54.7222
      16 -54.7222      17 -55.1351      18 -54.2745      19 -54.2745      20 -54.3072
      21 -54.3072      22 -55.2681      23 -55.1452      24 -55.1452      25 -90.9654
      26 -91.1333      27 -91.1333      28 -90.9654

−12.63 2.958; −11.13 2.957; −9.63 2.927; −8.13 2.284; −6.63 −6.116; −5.13 −0.873; −3.63 −2.982; −2.13 −1.633; −0.63 −0.910; 0.87 −3.269; 2.37 −0.084; 3.87 −3.861; 5.37 −0.818; 6.87 −4.431; 8.37 2.542; 9.87 2.940; 11.37 2.958; 12.87 2.958

 average (electrostatic) potential at core
       1-122.7965       2-122.6316       3-122.6316       4-122.7965       5 -55.1405
       6 -55.1405       7 -55.2656       8 -54.3048       9 -54.3048      10 -54.2721
      11 -54.2721      12 -55.1327      13 -54.7196      14 -54.7196      15 -54.7196
      16 -54.7196      17 -55.1327      18 -54.2721      19 -54.2721      20 -54.3048
      21 -54.3048      22 -55.2656      23 -55.1405      24 -55.1405      25 -90.9681
      26 -91.1323      27 -91.1323      28 -90.9681

−12.63 2.954; −11.13 2.958; −9.63 2.930; −8.13 2.286; −6.63 −6.116; −5.13 −0.873; −3.63 −2.981; −2.13 −1.632; −0.63 −0.910; 0.87 −3.269; 2.37 −0.084; 3.87 −3.860; 5.37 −0.818; 6.87 −4.431; 8.37 2.545; 9.87 2.942; 11.37 2.957; 12.87 2.954
```

The vacuum level less the inner cores' mean is 2.958 − (−75.670) = 78.628 eV on the first, and 2.954 − (−75.667) = 78.621 on the second.

At each point of the relaxation the driver returned the mean vacuum level and the held cores' mean potential, in eV.

| Point | Vacuum | Cores | Difference |
| --- | --- | --- | --- |
| 1 | 2.958 | −75.670 | 78.628 |
| 2 | 2.965 | −75.653 | 78.618 |

For both energies the error in eV is 0.016 for the inner cores' scatter, 0.010 for the last step of the relaxation and 0.007 for the mesh, which combine as √(0.016² + 0.010² + 0.007²) = 0.020. The slab's highest filled level lies 0.04 eV above the crystal's valence top. Within the atoms' spheres it is 87% Sb p, 7% O p and 4% Na p, with 47% on the 36% of the atoms that lie within 2.5 Å of the outermost. The slab's lowest empty level lies 0.09 eV below the crystal's conduction bottom. Within the atoms' spheres it is 53% Na s, 38% Sb s and 6% O s, with 51% on the 36% of the atoms that lie within 2.5 Å of the outermost.

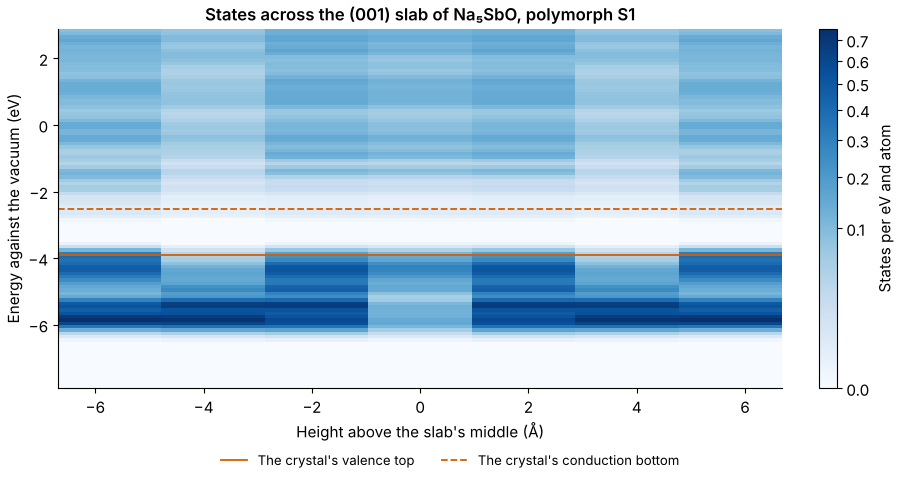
The density of states in slices across the (001) slab in r²SCAN+rVV10, counting only what lies within the atoms' spheres, with each atom shared between its two nearest slices. It comes from a 4×4×1 mesh with each level broadened by a Gaussian of 0.1 eV, so edges are blurred and a wide band can show false dips. The colour scale is stretched at its low end, so that faint states show.

These are the states per eV and atom near the edges, by slices of height in Å, for the upper half of the slab. Energies are in eV from the crystal's valence top.

| Energy | −1.0 to 1.0 | 1.0 to 2.9 | 2.9 to 4.8 | 4.8 to 6.7 |
| --- | --- | --- | --- | --- |
| −2.36 | 0.022 | 0.059 | 0.047 | 0.035 |
| −2.16 | 0.110 | 0.360 | 0.371 | 0.341 |
| −1.96 | 0.147 | 0.589 | 0.735 | 0.758 |
| −1.76 | 0.121 | 0.480 | 0.537 | 0.528 |
| −1.56 | 0.127 | 0.678 | 0.663 | 0.522 |
| −1.36 | 0.064 | 0.417 | 0.402 | 0.294 |
| −1.16 | 0.087 | 0.294 | 0.188 | 0.112 |
| −0.96 | 0.153 | 0.435 | 0.232 | 0.152 |
| −0.76 | 0.154 | 0.334 | 0.148 | 0.255 |
| −0.56 | 0.255 | 0.479 | 0.164 | 0.398 |
| −0.36 | 0.296 | 0.502 | 0.126 | 0.466 |
| −0.16 | 0.159 | 0.261 | 0.053 | 0.365 |
| 0.04 | 0.116 | 0.186 | 0.036 | 0.316 |
| 0.24 | 0.007 | 0.011 | 0.002 | 0.017 |
| 0.44 | 0.000 | 0.000 | 0.000 | 0.000 |
| 0.64 | 0.000 | 0.000 | 0.000 | 0.000 |
| 0.84 | 0.000 | 0.000 | 0.000 | 0.000 |
| 1.04 | 0.000 | 0.000 | 0.000 | 0.000 |
| 1.24 | 0.004 | 0.004 | 0.003 | 0.007 |
| 1.44 | 0.002 | 0.002 | 0.001 | 0.003 |
| 1.64 | 0.002 | 0.003 | 0.002 | 0.009 |
| 1.84 | 0.006 | 0.009 | 0.006 | 0.023 |
| 2.04 | 0.020 | 0.025 | 0.014 | 0.058 |
| 2.24 | 0.018 | 0.022 | 0.013 | 0.063 |
| 2.44 | 0.078 | 0.091 | 0.036 | 0.117 |
| 2.64 | 0.058 | 0.066 | 0.020 | 0.059 |
| 2.84 | 0.054 | 0.064 | 0.022 | 0.055 |
| 3.04 | 0.119 | 0.141 | 0.045 | 0.051 |
| 3.24 | 0.082 | 0.097 | 0.052 | 0.074 |
| 3.44 | 0.117 | 0.140 | 0.077 | 0.140 |
| 3.64 | 0.100 | 0.117 | 0.068 | 0.115 |
| 3.84 | 0.092 | 0.114 | 0.068 | 0.144 |

### The (013) face

The slab has 84 atoms in 3 repeats of the crystal, and as cut is 11.9 Å thick. No thicker one was run in DFT.

This is VASP's electrostatic energy of an electron, averaged over planes, on the slab's own zero. Each pair is a height above the slab's middle in Å and the energy in eV.

```
−12.87 1.961; −12.37 1.961; −11.87 1.961; −11.37 1.961; −10.87 1.960; −10.37 1.960; −9.87 1.959; −9.37 1.957; −8.87 1.953; −8.37 1.943; −7.87 1.917; −7.37 1.854; −6.87 1.696; −6.37 1.227; −5.87 0.263; −5.37 −1.389; −4.87 −3.449; −4.37 −3.336; −3.87 −3.172; −3.37 −3.744; −2.87 −2.109; −2.37 −0.781; −1.87 −0.558; −1.37 −1.525; −0.87 −3.478; −0.37 −3.169; 0.13 −2.916; 0.63 −3.586; 1.13 −2.554; 1.63 −0.914; 2.13 −0.515; 2.63 −1.297; 3.13 −3.219; 3.63 −3.501; 4.13 −3.184; 4.63 −3.654; 5.13 −2.543; 5.63 −0.507; 6.13 0.846; 6.63 1.547; 7.13 1.793; 7.63 1.893; 8.13 1.933; 8.63 1.949; 9.13 1.956; 9.63 1.958; 10.13 1.960; 10.63 1.960; 11.13 1.961; 11.63 1.961; 12.13 1.961; 12.63 1.961
```

The vacuum level, read 1.5 Å from the cell's edge, is 1.961 eV. It changes by 0.000 eV over the next 0.7 Å inward.

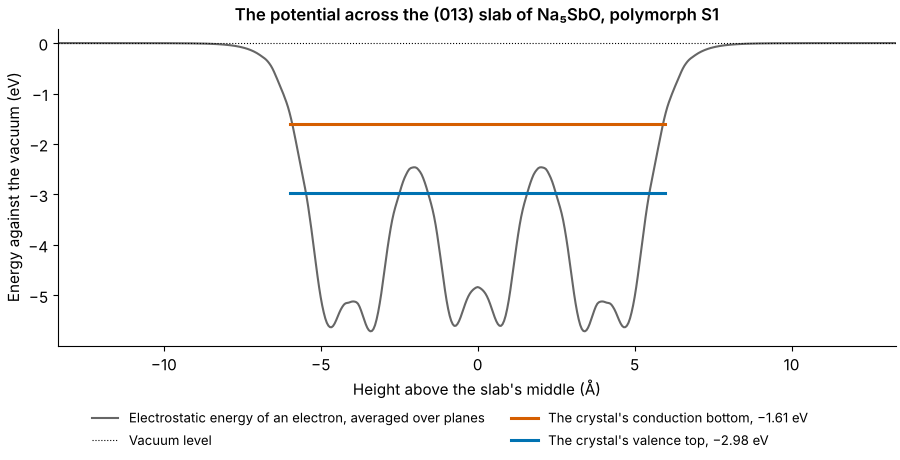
The potential across the (013) slab in r²SCAN+rVV10, with the crystal's band edges placed on it.

VASP printed the potential at each atom's core, and the levels at the k-points of the slab's highest filled one and its lowest empty one:

```
 average (electrostatic) potential at core
       1-122.9460       2-122.9460       3-122.9279       4-122.9279       5-122.6825
       6-122.6825       7-122.6827       8-122.6827       9-122.9278      10-122.9278
      11-122.9458      12-122.9458      13 -55.9420      14 -55.9420      15 -55.3789
      16 -55.3789      17 -54.9114      18 -54.9114      19 -55.6375      20 -55.6375
      21 -54.6714      22 -54.6714      23 -54.4672      24 -54.4672      25 -54.7973
      26 -54.7973      27 -54.5544      28 -54.5544      29 -54.8048      30 -54.8048
      31 -55.0698      32 -55.0698      33 -55.1986      34 -55.1986      35 -54.6545
      36 -54.6545      37 -54.3755      38 -54.3755      39 -54.9829      40 -54.9829
      41 -54.3825      42 -54.3825      43 -54.3823      44 -54.3823      45 -54.9828
      46 -54.9828      47 -54.3753      48 -54.3753      49 -54.6548      50 -54.6548
      51 -55.1988      52 -55.1988      53 -55.0698      54 -55.0698      55 -54.8050
      56 -54.8050      57 -54.5542      58 -54.5542      59 -54.7974      60 -54.7974
      61 -54.4669      62 -54.4669      63 -54.6714      64 -54.6714      65 -55.6376
      66 -55.6376      67 -54.9113      68 -54.9113      69 -55.3787      70 -55.3787
      71 -55.9418      72 -55.9418      73 -90.9986      74 -90.9986      75 -91.3013
      76 -91.3013      77 -91.2218      78 -91.2218      79 -91.2215      80 -91.2215
      81 -91.3012      82 -91.3012      83 -90.9988      84 -90.9988

 k-point     1 :       0.0000    0.0000    0.0000
  band No.  band energies     occupation 
    334      -0.9462      2.00000
    335      -0.9426      2.00000
    336      -0.8619      2.00000
    337      -0.0385      0.00000
    338       0.2742      0.00000
    339       0.3380      0.00000
```

The potential at each atom's core, in eV, is compared with that at the same site of the crystal. The atoms marked as inner give the shift between the two zeros, and the others show how far the face's influence reaches.

| Atom | Height (Å) | In the slab | In the crystal | Shift | Inner |
| --- | --- | --- | --- | --- | --- |
| Na 13 | −5.74 | −55.942 | −52.867 | −3.075 |  |
| Na 14 | −5.74 | −55.942 | −52.867 | −3.075 |  |
| Na 19 | −5.21 | −55.638 | −52.490 | −3.147 |  |
| Na 20 | −5.21 | −55.638 | −52.490 | −3.147 |  |
| Na 15 | −5.09 | −55.379 | −52.490 | −2.889 |  |
| Na 16 | −5.09 | −55.379 | −52.490 | −2.889 |  |
| Na 17 | −5.03 | −54.911 | −52.065 | −2.846 |  |
| Na 18 | −5.03 | −54.911 | −52.065 | −2.846 |  |
| O 1 | −4.85 | −122.946 | −120.386 | −2.560 |  |
| O 2 | −4.85 | −122.946 | −120.386 | −2.560 |  |
| Na 21 | −4.65 | −54.671 | −52.065 | −2.606 |  |
| Na 22 | −4.65 | −54.671 | −52.065 | −2.606 |  |
| Sb 73 | −4.21 | −90.999 | −88.914 | −2.084 |  |
| Sb 74 | −4.21 | −90.999 | −88.914 | −2.084 |  |
| Sb 75 | −3.90 | −91.301 | −88.914 | −2.387 |  |
| Sb 76 | −3.90 | −91.301 | −88.914 | −2.387 |  |
| O 3 | −3.27 | −122.928 | −120.386 | −2.542 |  |
| O 4 | −3.27 | −122.928 | −120.386 | −2.542 |  |
| Na 25 | −3.18 | −54.797 | −52.490 | −2.307 |  |
| Na 26 | −3.18 | −54.797 | −52.490 | −2.307 |  |
| Na 23 | −3.16 | −54.467 | −52.065 | −2.402 |  |
| Na 24 | −3.16 | −54.467 | −52.065 | −2.402 |  |
| Na 29 | −2.99 | −54.805 | −52.490 | −2.315 |  |
| Na 30 | −2.99 | −54.805 | −52.490 | −2.315 |  |
| Na 27 | −2.99 | −54.554 | −52.065 | −2.489 |  |
| Na 28 | −2.99 | −54.554 | −52.065 | −2.489 |  |
| Na 31 | −2.15 | −55.070 | −52.867 | −2.203 | yes |
| Na 32 | −2.15 | −55.070 | −52.867 | −2.203 | yes |
| Na 33 | −1.91 | −55.199 | −52.867 | −2.331 | yes |
| Na 34 | −1.91 | −55.199 | −52.867 | −2.331 | yes |
| Na 35 | −1.12 | −54.654 | −52.490 | −2.164 | yes |
| Na 36 | −1.12 | −54.654 | −52.490 | −2.164 | yes |
| Na 37 | −0.98 | −54.376 | −52.065 | −2.310 | yes |
| Na 38 | −0.98 | −54.376 | −52.065 | −2.310 | yes |
| Na 39 | −0.97 | −54.983 | −52.490 | −2.493 | yes |
| Na 40 | −0.97 | −54.983 | −52.490 | −2.493 | yes |
| O 5 | −0.85 | −122.683 | −120.386 | −2.297 | yes |
| O 6 | −0.85 | −122.683 | −120.386 | −2.297 | yes |
| Na 41 | −0.84 | −54.383 | −52.065 | −2.317 | yes |
| Na 42 | −0.84 | −54.383 | −52.065 | −2.317 | yes |
| Sb 77 | −0.19 | −91.222 | −88.914 | −2.307 | yes |
| Sb 78 | −0.19 | −91.222 | −88.914 | −2.307 | yes |
| Sb 79 | 0.19 | −91.222 | −88.914 | −2.307 | yes |
| Sb 80 | 0.19 | −91.222 | −88.914 | −2.307 | yes |
| Na 43 | 0.84 | −54.382 | −52.065 | −2.317 | yes |
| Na 44 | 0.84 | −54.382 | −52.065 | −2.317 | yes |
| O 7 | 0.85 | −122.683 | −120.386 | −2.297 | yes |
| O 8 | 0.85 | −122.683 | −120.386 | −2.297 | yes |
| Na 45 | 0.97 | −54.983 | −52.490 | −2.492 | yes |
| Na 46 | 0.97 | −54.983 | −52.490 | −2.492 | yes |
| Na 47 | 0.98 | −54.375 | −52.065 | −2.310 | yes |
| Na 48 | 0.98 | −54.375 | −52.065 | −2.310 | yes |
| Na 49 | 1.12 | −54.655 | −52.490 | −2.165 | yes |
| Na 50 | 1.12 | −54.655 | −52.490 | −2.165 | yes |
| Na 51 | 1.91 | −55.199 | −52.867 | −2.332 | yes |
| Na 52 | 1.91 | −55.199 | −52.867 | −2.332 | yes |
| Na 53 | 2.15 | −55.070 | −52.867 | −2.203 | yes |
| Na 54 | 2.15 | −55.070 | −52.867 | −2.203 | yes |
| Na 57 | 2.99 | −54.554 | −52.065 | −2.489 |  |
| Na 58 | 2.99 | −54.554 | −52.065 | −2.489 |  |
| Na 55 | 2.99 | −54.805 | −52.490 | −2.315 |  |
| Na 56 | 2.99 | −54.805 | −52.490 | −2.315 |  |
| Na 61 | 3.16 | −54.467 | −52.065 | −2.402 |  |
| Na 62 | 3.16 | −54.467 | −52.065 | −2.402 |  |
| Na 59 | 3.18 | −54.797 | −52.490 | −2.307 |  |
| Na 60 | 3.18 | −54.797 | −52.490 | −2.307 |  |
| O 9 | 3.27 | −122.928 | −120.386 | −2.542 |  |
| O 10 | 3.27 | −122.928 | −120.386 | −2.542 |  |
| Sb 81 | 3.90 | −91.301 | −88.914 | −2.387 |  |
| Sb 82 | 3.90 | −91.301 | −88.914 | −2.387 |  |
| Sb 83 | 4.21 | −90.999 | −88.914 | −2.084 |  |
| Sb 84 | 4.21 | −90.999 | −88.914 | −2.084 |  |
| Na 63 | 4.65 | −54.671 | −52.065 | −2.606 |  |
| Na 64 | 4.65 | −54.671 | −52.065 | −2.606 |  |
| O 11 | 4.85 | −122.946 | −120.386 | −2.560 |  |
| O 12 | 4.85 | −122.946 | −120.386 | −2.560 |  |
| Na 67 | 5.03 | −54.911 | −52.065 | −2.846 |  |
| Na 68 | 5.03 | −54.911 | −52.065 | −2.846 |  |
| Na 69 | 5.09 | −55.379 | −52.490 | −2.888 |  |
| Na 70 | 5.09 | −55.379 | −52.490 | −2.888 |  |
| Na 65 | 5.21 | −55.638 | −52.490 | −3.147 |  |
| Na 66 | 5.21 | −55.638 | −52.490 | −3.147 |  |
| Na 71 | 5.74 | −55.942 | −52.867 | −3.075 |  |
| Na 72 | 5.74 | −55.942 | −52.867 | −3.075 |  |

The 32 inner atoms' mean shift is −2.303 eV, with a scatter of 0.091.

So the crystal's valence top lies at 1.288 + (−2.303) = −1.015 eV on the slab's zero. The ionisation energy is 1.961 − (−1.015) = 2.976 eV. The electron affinity is that less the gap, 2.976 − 1.366 = 1.610 eV.

At each point of the relaxation the driver returned the mean vacuum level and the held cores' mean potential, in eV.

| Point | Vacuum | Cores | Difference |
| --- | --- | --- | --- |
| 1 | 1.951 | −67.811 | 69.762 |
| 2 | 1.961 | −67.821 | 69.782 |

For both energies the error in eV is 0.091 for the inner cores' scatter, 0.020 for the last step of the relaxation and 0.007 for the mesh, which combine as √(0.091² + 0.020² + 0.007²) = 0.093, with the mesh's taken from (001). The slab's highest filled level lies 0.15 eV above the crystal's valence top. Within the atoms' spheres it is 92% Sb p, 4% Na p and 3% O p, with 73% on the 43% of the atoms that lie within 2.5 Å of the outermost. The slab's lowest empty level lies 0.39 eV below the crystal's conduction bottom. Within the atoms' spheres it is 48% Na s, 29% Sb s and 9% O p, with 66% on the 43% of the atoms that lie within 2.5 Å of the outermost.

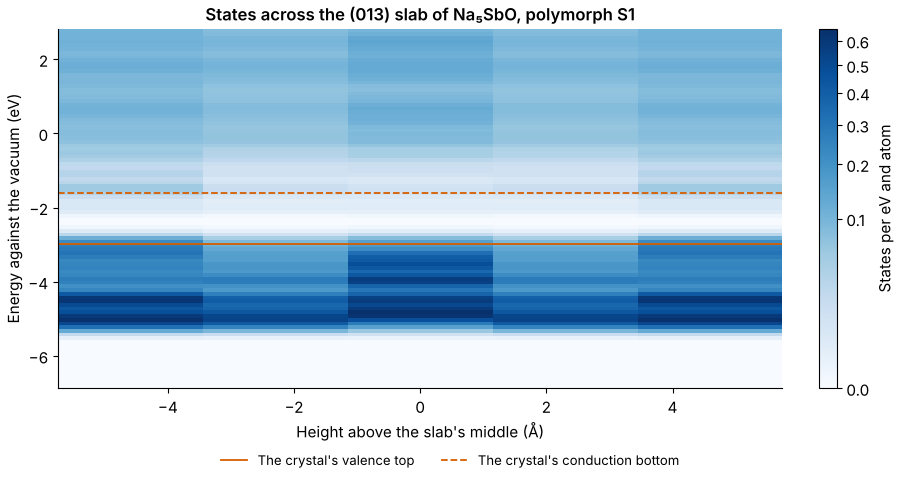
The density of states in slices across the (013) slab in r²SCAN+rVV10, counting only what lies within the atoms' spheres, with each atom shared between its two nearest slices. It comes from a 4×1×1 mesh with each level broadened by a Gaussian of 0.1 eV, so edges are blurred and a wide band can show false dips. The colour scale is stretched at its low end, so that faint states show.

These are the states per eV and atom near the edges, by slices of height in Å, for the upper half of the slab. Energies are in eV from the crystal's valence top.

| Energy | −1.1 to 1.1 | 1.1 to 3.4 | 3.4 to 5.7 |
| --- | --- | --- | --- |
| −2.45 | 0.012 | 0.017 | 0.023 |
| −2.25 | 0.150 | 0.251 | 0.326 |
| −2.05 | 0.472 | 0.541 | 0.644 |
| −1.85 | 0.654 | 0.436 | 0.474 |
| −1.65 | 0.515 | 0.361 | 0.506 |
| −1.45 | 0.546 | 0.387 | 0.610 |
| −1.25 | 0.291 | 0.177 | 0.242 |
| −1.05 | 0.553 | 0.276 | 0.258 |
| −0.85 | 0.430 | 0.218 | 0.239 |
| −0.65 | 0.431 | 0.187 | 0.250 |
| −0.45 | 0.427 | 0.160 | 0.231 |
| −0.25 | 0.324 | 0.157 | 0.306 |
| −0.05 | 0.178 | 0.113 | 0.268 |
| 0.15 | 0.085 | 0.046 | 0.115 |
| 0.35 | 0.003 | 0.001 | 0.004 |
| 0.55 | 0.000 | 0.000 | 0.000 |
| 0.75 | 0.000 | 0.000 | 0.000 |
| 0.95 | 0.003 | 0.003 | 0.006 |
| 1.15 | 0.003 | 0.002 | 0.006 |
| 1.35 | 0.008 | 0.011 | 0.034 |
| 1.55 | 0.010 | 0.016 | 0.055 |
| 1.75 | 0.005 | 0.007 | 0.022 |
| 1.95 | 0.014 | 0.013 | 0.031 |
| 2.15 | 0.017 | 0.015 | 0.026 |
| 2.35 | 0.044 | 0.033 | 0.052 |
| 2.55 | 0.048 | 0.037 | 0.053 |
| 2.75 | 0.087 | 0.067 | 0.073 |
| 2.95 | 0.089 | 0.069 | 0.080 |
| 3.15 | 0.089 | 0.064 | 0.079 |
| 3.35 | 0.112 | 0.074 | 0.088 |
| 3.55 | 0.118 | 0.082 | 0.105 |
| 3.75 | 0.115 | 0.082 | 0.104 |

### The hybrid's correction

A semilocal functional usually puts a crystal's filled levels too high and its gap too narrow. The effect of the hybrid HSE06 is found on a thin slab of 28 atoms cut on (001) and relaxed in PET-MAD, and on the crystal. Each is run in both functionals at one geometry, cutoff (500 eV) and mesh, so that those errors cancel. The slab gives the move of the valence top against the vacuum, and the crystal the change of the gap.

The thin slab in r²SCAN+rVV10, with its cycles, its levels at the two edges and its planar average:

```
       N       E                     dE             d eps       ncg     rms          rms(c)
DAV:   1    -0.213690967468E+03   -0.21369E+03   -0.52955E+00  1575   0.115E+01    0.207E+00
DAV:   2    -0.213613329541E+03    0.77638E-01   -0.53576E-01  2115   0.504E+00    0.160E+00
DAV:   3    -0.213614109295E+03   -0.77975E-03   -0.11832E+00  2040   0.406E+00    0.227E+00
DAV:   4    -0.213568667039E+03    0.45442E-01   -0.14146E-01  1950   0.154E+00    0.163E+00
DAV:   5    -0.213532409432E+03    0.36258E-01   -0.11414E-01  2010   0.107E+00    0.552E-01
DAV:   6    -0.213528338444E+03    0.40710E-02   -0.63824E-02  1860   0.873E-01    0.331E-01
DAV:   7    -0.213527091409E+03    0.12470E-02   -0.77991E-03  2040   0.520E-01    0.249E-01
DAV:   8    -0.213525320088E+03    0.17713E-02   -0.62502E-03  2085   0.363E-01    0.381E-02
DAV:   9    -0.213526030654E+03   -0.71057E-03   -0.60620E-04  1590   0.139E-01    0.244E-02
DAV:  10    -0.213526041430E+03   -0.10777E-04   -0.12482E-04  1275   0.656E-02    0.187E-02
DAV:  11    -0.213526503331E+03   -0.46190E-03   -0.16648E-04  1155   0.657E-02    0.222E-02
DAV:  12    -0.213526770958E+03   -0.26763E-03   -0.69502E-05  1410   0.735E-02    0.182E-02
DAV:  13    -0.213526927559E+03   -0.15660E-03   -0.81485E-05  1155   0.589E-02    0.206E-02
DAV:  14    -0.213527076513E+03   -0.14895E-03   -0.15593E-04  1110   0.628E-02    0.139E-02
DAV:  15    -0.213527144944E+03   -0.68431E-04   -0.47815E-05  1290   0.462E-02    0.102E-02
DAV:  16    -0.213527207100E+03   -0.62156E-04   -0.70667E-05  1065   0.358E-02    0.946E-03
DAV:  17    -0.213527226992E+03   -0.19892E-04   -0.27434E-05  1185   0.380E-02    0.930E-03
DAV:  18    -0.213527278383E+03   -0.51391E-04   -0.94833E-06   945   0.328E-02    0.528E-03
DAV:  19    -0.213527332477E+03   -0.54094E-04   -0.97782E-06  1035   0.272E-02    0.358E-03
DAV:  20    -0.213527379630E+03   -0.47153E-04   -0.68276E-06   960   0.355E-02    0.492E-03
DAV:  21    -0.213527364923E+03    0.14707E-04   -0.27205E-06  1065   0.253E-02    0.404E-03
DAV:  22    -0.213527381650E+03   -0.16727E-04   -0.26892E-06   885   0.236E-02    0.725E-04
DAV:  23    -0.213527388924E+03   -0.72739E-05   -0.18971E-06  1035   0.194E-02
   1 F= -.21352739E+03 E0= -.21352739E+03  d E =-.363324E-21

 k-point     3 :       0.0000    0.3333    0.0000
  band No.  band energies     occupation 
    110      -1.0642      2.00000
    111      -0.9940      2.00000
    112      -0.8849      2.00000
    113       1.2428      0.00000
    114       1.2671      0.00000
    115       1.6033      0.00000

 k-point     1 :       0.0000    0.0000    0.0000
  band No.  band energies     occupation 
    110      -1.0490      2.00000
    111      -1.0014      2.00000
    112      -0.9546      2.00000
    113       0.3436      0.00000
    114       0.7064      0.00000
    115       1.1208      0.00000

−13.63 2.959; −13.13 2.959; −12.63 2.959; −12.13 2.959; −11.63 2.959; −11.13 2.958; −10.63 2.955; −10.13 2.948; −9.63 2.927; −9.13 2.869; −8.63 2.710; −8.13 2.284; −7.63 1.220; −7.13 −2.018; −6.63 −6.113; −6.13 −5.279; −5.63 −1.194; −5.13 −0.874; −4.63 −0.737; −4.13 −3.603; −3.63 −2.984; −3.13 −0.929; −2.63 −0.297; −2.13 −1.634; −1.63 −6.057; −1.13 −5.550; −0.63 −0.911; −0.13 1.394; 0.37 0.771; 0.87 −3.269; 1.37 −6.618; 1.87 −4.155; 2.37 −0.086; 2.87 −0.842; 3.37 −1.548; 3.87 −3.863; 4.37 −2.335; 4.87 −0.396; 5.37 −0.819; 5.87 −3.015; 6.37 −6.458; 6.87 −4.429; 7.37 −0.074; 7.87 1.848; 8.37 2.543; 8.87 2.807; 9.37 2.905; 9.87 2.940; 10.37 2.953; 10.87 2.957; 11.37 2.958; 11.87 2.959; 12.37 2.959; 12.87 2.959; 13.37 2.959; 13.87 2.959
```

The crystal in r²SCAN+rVV10:

```
       N       E                     dE             d eps       ncg     rms          rms(c)
DAV:   1    -0.215724382475E+03   -0.21572E+03   -0.45894E+00  1425   0.126E+01    0.145E+00
DAV:   2    -0.215712800028E+03    0.11582E-01   -0.61269E-01  2145   0.563E+00    0.639E-01
DAV:   3    -0.215706031494E+03    0.67685E-02   -0.49374E-02  2055   0.148E+00    0.349E-01
DAV:   4    -0.215704843921E+03    0.11876E-02   -0.36549E-03  2310   0.503E-01    0.196E-01
DAV:   5    -0.215702160225E+03    0.26837E-02   -0.51764E-03  2070   0.431E-01    0.116E-01
DAV:   6    -0.215701870521E+03    0.28970E-03   -0.18975E-03  1875   0.230E-01    0.560E-02
DAV:   7    -0.215701474493E+03    0.39603E-03   -0.21404E-04  1425   0.740E-02    0.243E-02
DAV:   8    -0.215701487753E+03   -0.13260E-04   -0.84475E-05  1365   0.753E-02    0.552E-03
DAV:   9    -0.215701479803E+03    0.79500E-05   -0.96711E-06  1050   0.305E-02
   1 F= -.21570148E+03 E0= -.21570148E+03  d E =-.359433E-12

 k-point     1 :       0.0000    0.0000    0.0000
  band No.  band energies     occupation 
    110       1.1287      2.00000
    111       1.2612      2.00000
    112       1.2934      2.00000
    113       2.6538      0.00000
    114       3.2418      0.00000
    115       3.3819      0.00000
```

The thin slab in HSE06, with its cycles, its levels at the two edges and its planar average:

```
       N       E                     dE             d eps       ncg     rms          rms(c)
DAV:   1    -0.965746853793E+02   -0.96575E+02   -0.30814E+00  1725   0.126E+01    0.125E+00
DAV:   2    -0.966225394120E+02   -0.47854E-01   -0.46982E-01  2025   0.379E+00    0.101E+00
DAV:   3    -0.965824518034E+02    0.40088E-01   -0.14079E-01  1950   0.272E+00    0.678E-01
DAV:   4    -0.965922552453E+02   -0.98034E-02   -0.50120E-02  1995   0.954E-01    0.844E-01
DAV:   5    -0.966100158590E+02   -0.17761E-01   -0.32393E-01  1905   0.236E+00    0.112E+00
DAV:   6    -0.965807374209E+02    0.29278E-01   -0.50691E-02  1905   0.122E+00    0.495E-01
DAV:   7    -0.965789011677E+02    0.18363E-02   -0.23332E-02  2055   0.392E-01    0.114E-01
DAV:   8    -0.965806578869E+02   -0.17567E-02   -0.26953E-03  1935   0.243E-01    0.927E-02
DAV:   9    -0.965815984321E+02   -0.94055E-03   -0.90562E-03  1995   0.277E-01    0.207E-01
DAV:  10    -0.965817600417E+02   -0.16161E-03   -0.18622E-03  1635   0.152E-01    0.233E-01
DAV:  11    -0.965805509975E+02    0.12090E-02   -0.19905E-03  1290   0.137E-01    0.819E-02
DAV:  12    -0.965807423984E+02   -0.19140E-03   -0.25873E-03  1440   0.125E-01    0.592E-02
DAV:  13    -0.965808037058E+02   -0.61307E-04   -0.21351E-04  1380   0.467E-02    0.586E-02
DAV:  14    -0.965807380704E+02    0.65635E-04   -0.70344E-05  1440   0.395E-02    0.308E-02
DAV:  15    -0.965807381460E+02   -0.75644E-07   -0.22330E-04  1200   0.436E-02    0.140E-02
DAV:  16    -0.965807441877E+02   -0.60417E-05   -0.27661E-05  1230   0.315E-02    0.509E-03
DAV:  17    -0.965807460636E+02   -0.18759E-05   -0.10455E-05  1305   0.179E-02
   1 F= -.96580746E+02 E0= -.96580746E+02  d E =-.119746E-11

 k-point     3 :       0.0000    0.3333    0.0000
  band No.  band energies     occupation 
    110      -1.2356      2.00000
    111      -1.1805      2.00000
    112      -1.0500      2.00000
    113       1.2710      0.00000
    114       1.3056      0.00000
    115       1.6655      0.00000

 k-point     1 :       0.0000    0.0000    0.0000
  band No.  band energies     occupation 
    110      -1.2485      2.00000
    111      -1.1676      2.00000
    112      -1.1128      2.00000
    113       0.3323      0.00000
    114       0.7189      0.00000
    115       1.1882      0.00000

−13.63 2.888; −13.13 2.888; −12.63 2.888; −12.13 2.888; −11.63 2.888; −11.13 2.887; −10.63 2.884; −10.13 2.878; −9.63 2.858; −9.13 2.805; −8.63 2.656; −8.13 2.250; −7.63 1.213; −7.13 −1.995; −6.63 −6.071; −6.13 −5.231; −5.63 −1.146; −5.13 −0.821; −4.63 −0.669; −4.13 −3.527; −3.63 −2.901; −3.13 −0.859; −2.63 −0.240; −2.13 −1.579; −1.63 −5.997; −1.13 −5.483; −0.63 −0.854; −0.13 1.457; 0.37 0.830; 0.87 −3.209; 1.37 −6.559; 1.87 −4.091; 2.37 −0.035; 2.87 −0.782; 3.37 −1.476; 3.87 −3.782; 4.37 −2.260; 4.87 −0.341; 5.37 −0.774; 5.87 −2.971; 6.37 −6.409; 6.87 −4.400; 7.37 −0.065; 7.87 1.828; 8.37 2.498; 8.87 2.747; 9.37 2.838; 9.87 2.870; 10.37 2.882; 10.87 2.886; 11.37 2.887; 11.87 2.888; 12.37 2.888; 12.87 2.888; 13.37 2.888; 13.87 2.888
```

The crystal in HSE06:

```
       N       E                     dE             d eps       ncg     rms          rms(c)
DAV:   1    -0.982886691824E+02   -0.98289E+02   -0.31565E+00  1700   0.133E+01    0.129E+00
DAV:   2    -0.983216173654E+02   -0.32948E-01   -0.42157E-01  1520   0.314E+00    0.110E+00
DAV:   3    -0.982808820717E+02    0.40735E-01   -0.35332E-01  1700   0.403E+00    0.104E+00
DAV:   4    -0.983055019566E+02   -0.24620E-01   -0.10440E-01  1680   0.887E-01    0.137E+00
DAV:   5    -0.982632891384E+02    0.42213E-01   -0.19593E-01  1900   0.193E+00    0.195E-01
DAV:   6    -0.982774888188E+02   -0.14200E-01   -0.44644E-02  1280   0.659E-01    0.518E-01
DAV:   7    -0.982695901678E+02    0.78987E-02   -0.40046E-02  1880   0.107E+00    0.180E-01
DAV:   8    -0.982704430810E+02   -0.85291E-03   -0.36544E-03  1360   0.264E-01    0.591E-02
DAV:   9    -0.982707815248E+02   -0.33844E-03   -0.39690E-03  1860   0.224E-01    0.130E-01
DAV:  10    -0.982706137456E+02    0.16778E-03   -0.34621E-04  1260   0.104E-01    0.100E-01
DAV:  11    -0.982704688804E+02    0.14487E-03   -0.22192E-04  1280   0.477E-02    0.600E-02
DAV:  12    -0.982704376062E+02    0.31274E-04   -0.45530E-04  1280   0.682E-02    0.242E-03
DAV:  13    -0.982704964373E+02   -0.58831E-04   -0.23219E-04  1280   0.397E-02    0.416E-02
DAV:  14    -0.982704938002E+02    0.26371E-05   -0.10046E-05  1160   0.221E-02
   1 F= -.98270494E+02 E0= -.98270494E+02  d E =-.324455E-12

 k-point     1 :       0.0000    0.0000    0.0000
  band No.  band energies     occupation 
    110       0.8782      2.00000
    111       1.0641      2.00000
    112       1.0695      2.00000
    113       2.5589      0.00000
    114       3.2523      0.00000
    115       3.3829      0.00000
```

| eV | r²SCAN+rVV10 | HSE06 |
| --- | --- | --- |
| Slab (3×3×1): vacuum level | 2.959 | 2.888 |
| Slab: highest filled level | −0.885 | −1.050 |
| Slab: their difference | 3.844 | 3.938 |
| Crystal (3×3×1): highest filled level | 1.293 | 1.069 |
| Crystal: lowest empty level | 2.654 | 2.559 |
| Crystal: gap on that mesh | 1.361 | 1.490 |

HSE06 changes the ionisation energy by 3.938 − 3.844 = +0.094 eV, and the gap by +0.129 eV, to 1.50. The electron affinity therefore changes by −0.035 eV. These changes are applied to every face, which assumes that the thin slab's levels respond as the crystal's do. As a test, the thin slab's own gap goes from 1.229 to 1.382 eV, a change that differs from the crystal's by 0.024 eV. That is taken as the error of the shift, though it tests the gap and not the valence top alone.

### The alignment

| Face | Ionisation energy, r²SCAN+rVV10 (eV) | Electron affinity (eV) | Ionisation energy, shifted by HSE06 (eV) | Electron affinity (eV) |
| --- | --- | --- | --- | --- |
| (111) | 3.06 | 1.70 | 3.16 | 1.66 |
| (001) | 3.90 | 2.53 | 3.99 | 2.50 |
| (013) | 2.98 | 1.61 | 3.07 | 1.57 |

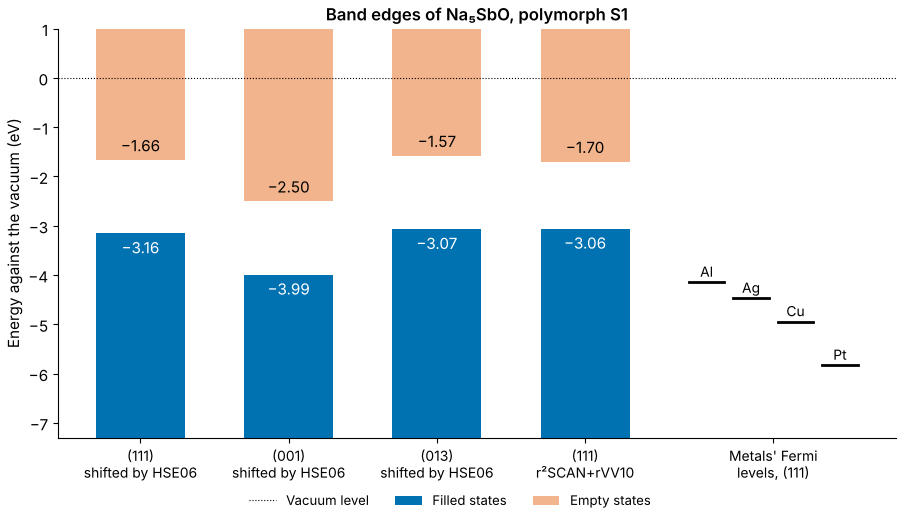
The band edges against the vacuum, face by face, beside the Fermi levels of metals as calculated in r²SCAN+rVV10.

In r²SCAN+rVV10 the (111) slab has an empty level 0.19 eV below the conduction bottom, with 59% of it on the outer 48% of the atoms.

By the Schottky–Mott rule a metal of work function Φ has a barrier of Φ less the affinity for electrons, and of the ionisation energy less Φ for holes. A negative barrier means that carriers spill in. Real interfaces have states of their own, which draw the barriers toward a common value. The metals' work functions come from (111) slabs, calculated in r²SCAN+rVV10 by the same method. For each, the Fermi level and the planar average were:

```
Al, 9 layers, 20×20×1 mesh

 E-fermi :   4.0038     XC(G=0):  -7.6679     alpha+bet : -9.9940

−14.64 8.146; −13.14 8.146; −11.64 8.032; −10.14 3.371; −8.64 −3.695; −7.14 −11.490; −5.64 3.044; −4.14 −6.661; −2.64 −9.401; −1.14 3.188; 0.36 −9.142; 1.86 −6.858; 3.36 3.047; 4.86 −11.383; 6.36 −4.547; 7.86 2.814; 9.36 −13.411; 10.86 7.278; 12.36 8.130; 13.86 8.147; 15.36 8.145
```

So Al has 8.146 − (4.004) = 4.14 eV.

```
Ag, 9 layers, 20×20×1 mesh

 E-fermi :   3.0705     XC(G=0):  -8.9833     alpha+bet : -6.3007

−15.12 7.538; −13.62 7.537; −12.12 7.489; −10.62 5.384; −9.12 −10.134; −7.62 −4.396; −6.12 2.654; −4.62 −13.264; −3.12 0.235; −1.62 −0.237; −0.12 −13.071; 1.38 2.918; 2.88 −5.026; 4.38 −9.917; 5.88 3.656; 7.38 −9.875; 8.88 −4.741; 10.38 3.585; 11.88 7.450; 13.38 7.536; 14.88 7.538
```

So Ag has 7.538 − (3.070) = 4.47 eV.

```
Cu, 10 layers, 22×22×1 mesh

 E-fermi :   1.7365     XC(G=0):  -9.4817     alpha+bet : -7.3724

−14.81 6.679; −13.31 6.674; −11.81 6.627; −10.31 4.255; −8.81 −5.879; −7.31 −8.695; −5.81 −1.137; −4.31 0.255; −2.81 −7.567; −1.31 −7.301; 0.19 0.661; 1.69 −1.623; 3.19 −9.003; 4.69 −5.147; 6.19 1.355; 7.69 −3.765; 9.19 −9.046; 10.69 5.743; 12.19 6.656; 13.69 6.675; 15.19 6.680
```

So Cu has 6.679 − (1.736) = 4.94 eV.

```
Pt, 9 layers, 20×20×1 mesh

 E-fermi :   4.3449     XC(G=0): -10.1580     alpha+bet : -9.2344

−14.69 10.172; −13.19 10.170; −11.69 10.127; −10.19 6.765; −8.69 −10.223; −7.19 −10.721; −5.69 3.965; −4.19 −12.144; −2.69 −10.215; −1.19 3.995; 0.31 −12.902; 1.81 −9.117; 3.31 3.831; 4.81 −13.684; 6.31 −8.427; 7.81 4.113; 9.31 −14.334; 10.81 9.616; 12.31 10.164; 13.81 10.171; 15.31 10.172
```

So Pt has 10.172 − (4.345) = 5.83 eV.

The barriers are those on (111) in the HSE06-shifted levels, whose ionisation energy is 3.16 eV and affinity 1.66 eV. Another face's differ as its edges do.

| Metal | Φ on (111) (eV) | Barrier for electrons (eV) | Barrier for holes (eV) |
| --- | --- | --- | --- |
| Al | 4.14 | 2.48 | −0.99 |
| Ag | 4.47 | 2.81 | −1.31 |
| Cu | 4.94 | 3.28 | −1.79 |
| Pt | 5.83 | 4.17 | −2.67 |



### Result

On (111), the lowest of the faces that give band edges in DFT, the ionisation energy is 3.16 ± 0.11 eV and the electron affinity 1.66 ± 0.11 eV in the HSE06-shifted levels, with a gap of 1.50 eV. The error in eV is 0.103 for the inner cores' scatter, 0.026 for the last step of the relaxation, 0.007 for the mesh and 0.024 for the hybrid's shift, which combine as √(0.103² + 0.026² + 0.007² + 0.024²) = 0.109, and leaves out the functional's own. In r²SCAN+rVV10 they are 3.06 and 1.70 eV, which shows how much the functional matters. In the HSE06-shifted levels they are 3.99 and 2.50 eV on (001) and 3.07 and 1.57 eV on (013).

By the Schottky–Mott rule, which ignores the interface's own states, the barrier for electrons from Al is 2.48 eV, and that for holes from Pt is none. Water's redox levels weren't simulated, so nothing is claimed about splitting it.

### Limits

The faces are clean and in vacuum. Water, adsorbates or another termination add dipoles, which would move these levels. Spin–orbit coupling is left out, and would move an edge that lies on a heavy element.

## Adsorption of small molecules on Na₅SbO, polymorph S1

### Set-up

The slabs are cut from polymorph S1, as DFT relaxed it. Its indices are those of the surface energies.

The adsorption energy is E = E_both − E_slab − E_molecule, which is negative where the molecule binds. It bears on how the crystal takes to air, and on its use as a sensor or a catalyst.

The face is (111), on its best cut. It is in a slab of 84 atoms whose surface cell is 8.66 by 16.96 Å at 76.2°, with one molecule in it. The sites are searched in PET-MAD, an open machine-learned potential trained on r²SCAN, with the D3 dispersion correction added. In each try the molecule is turned at random, lowered at a random place until it touches, and relaxed together with 28 of the slab's atoms. Those over 4 Å under the top are held. Water is also started split, as OH and H. A molecule counts as split if its own bonds have changed. After each try the molecule is taken away and the face relaxed again. If that lies over 0.05 eV under the clean face, the molecule has also set off a change of the face, and E_slab is the changed face's energy. A try doesn't count if it gains over 6 eV, if it only swaps an H with the slab, or if the molecule or a piece of it ends over 4.5 Å from the slab.

### The search

PET-MAD returned −283.7195 eV for the clean slab, and the following for the molecules alone.

| Molecule | Energy (eV) | Bonds (Å) |
| --- | --- | --- |
| H₂O | −15.3019 | O–H 0.96, O–H 0.96 |
| CO₂ | −24.7570 | C–O 1.16, C–O 1.16 |
| CO | −16.0395 | O–C 1.13 |
| NH₃ | −20.7768 | N–H 1.01, N–H 1.01, N–H 1.01 |

#### H₂O

The contacts are the shortest distance from each of the molecule's elements to the slab, and name the molecule's atom first. The height is its mean above the face's outermost atom.

| Started | Ended | Energy (eV) | E_slab (eV) | Adsorption energy (eV) | Its bonds (Å) | Closest contacts (Å) | Height (Å) | Face's largest move (Å) | Counts |
| --- | --- | --- | --- | --- | --- | --- | --- | --- | --- |
| whole | split | −301.0226 | −283.7195 | −2.001 | O–H 0.96 | H–O 0.98, O–Na 2.24 | 0.35 | 1.00 | yes |
| split | split | −299.9619 | −283.7195 | −0.940 | O–H 0.96 | H–Sb 1.71, O–Na 2.17 | 0.66 | 0.49 | yes |
| whole | whole | −299.8859 | −283.7195 | −0.864 | O–H 0.96, O–H 1.01 | O–Na 2.38, H–Sb 2.45 | 1.26 | 0.36 | yes |
| whole | whole | −299.8822 | −283.7195 | −0.861 | O–H 0.96, O–H 1.01 | O–Na 2.37, H–Sb 2.46 | 1.24 | 0.47 | yes |
| whole | whole | −299.8807 | −283.7195 | −0.859 | O–H 0.96, O–H 1.00 | O–Na 2.34, H–Na 2.49 | 1.12 | 0.25 | yes |
| whole | whole | −299.8798 | −283.7195 | −0.858 | O–H 0.96, O–H 1.00 | O–Na 2.34, H–Na 2.51 | 1.11 | 0.27 | yes |
| whole | whole | −299.8614 | −283.7195 | −0.840 | O–H 0.96, O–H 1.00 | O–Na 2.35, H–Na 2.42 | 0.95 | 0.34 | yes |
| whole | whole | −299.8403 | −283.7195 | −0.819 | O–H 0.96, O–H 1.00 | O–Na 2.41, H–Na 2.54 | 1.28 | 0.77 | yes |
| whole | whole | −299.8369 | −283.7195 | −0.815 | O–H 0.96, O–H 1.00 | O–Na 2.38, H–Sb 2.54 | 1.22 | 0.63 | yes |
| whole | whole | −299.8031 | −283.7195 | −0.782 | O–H 0.96, O–H 1.00 | O–Na 2.31, H–Sb 2.54 | 1.41 | 0.52 | yes |
| whole | whole | −299.7884 | −283.7195 | −0.767 | O–H 0.96, O–H 0.99 | O–Na 2.40, H–Na 2.57 | 1.53 | 0.18 | yes |
| whole | whole | −299.7869 | −283.7195 | −0.765 | O–H 0.96, O–H 0.99 | O–Na 2.43, H–Na 2.56 | 1.43 | 0.24 | yes |
| whole | whole | −299.7696 | −283.7195 | −0.748 | O–H 0.96, O–H 0.99 | H–Na 2.39, O–Na 2.41 | 0.78 | 0.36 | yes |
| split | split | −299.7035 | −283.7195 | −0.682 | O–H 0.96 | H–Sb 1.74, O–Na 2.28 | −0.33 | 1.73 | yes |
| whole | whole | −299.6666 | −283.7195 | −0.645 | O–H 0.97, O–H 0.99 | H–Na 2.42, O–Na 2.53 | 0.25 | 0.18 | yes |
| split | split | −299.6535 | −283.7195 | −0.632 | O–H 0.96 | H–Sb 1.71, O–Na 2.21 | 0.70 | 1.60 | yes |
| split | split | −299.6147 | −283.7195 | −0.593 | O–H 0.96 | H–Sb 1.75, O–Na 2.23 | −0.74 | 3.77 | yes |
| whole | whole | −299.4823 | −283.7195 | −0.461 | O–H 0.96, O–H 0.96 | O–Na 2.32, H–Na 2.98 | 2.68 | 0.23 | yes |
| split | split | −299.4420 | −283.7195 | −0.421 | O–H 0.96 | H–Sb 1.73, O–Na 2.15 | −0.68 | 2.54 | yes |
| split | split | −299.4107 | −283.7195 | −0.389 | O–H 0.96 | H–Sb 1.72, O–Na 2.22 | −0.07 | 0.99 | yes |
| split | split | −299.3673 | −283.7195 | −0.346 | O–H 0.96 | H–Sb 1.72, O–Na 2.14 | 0.86 | 0.39 | yes |
| split | split | −299.2344 | −283.7195 | −0.213 | O–H 0.96 | H–Sb 1.72, O–Na 2.12 | 0.57 | 0.97 | yes |
| split | split | −299.1781 | −283.7195 | −0.157 | O–H 0.96 | H–Sb 1.71, O–Na 2.14 | 0.45 | 1.57 | yes |
| split | split | −298.9954 | −283.7195 | 0.026 | O–H 0.96 | H–Na 2.18, O–Na 2.18 | 0.47 | 3.41 | yes |
| split | split | −298.6530 | −283.7195 | 0.368 | O–H 0.96 | H–Na 2.17, O–Na 2.21 | 1.18 | 2.13 | yes |
| split | split | −298.5480 | −283.7195 | 0.473 | O–H 0.97 | H–Na 2.07, O–Na 2.22 | 0.19 | 2.00 | yes |
| split | split | −298.3096 | −283.7195 | 0.712 | O–H 0.95 | H–Na 2.09, O–Na 2.11 | 0.81 | 1.01 | yes |
| split | whole | −297.4340 | −283.7195 | 1.587 | O–H 1.01, O–H 1.05 | H–Na 1.87, O–Na 1.95 | 1.70 | 0.69 | yes, though still falling |

#### CO₂

| Started | Ended | Energy (eV) | E_slab (eV) | Adsorption energy (eV) | Its bonds (Å) | Closest contacts (Å) | Height (Å) | Face's largest move (Å) | Counts |
| --- | --- | --- | --- | --- | --- | --- | --- | --- | --- |
| whole | whole | −311.6203 | −283.7195 | −3.144 | C–O 1.28, C–O 1.28 | C–O 1.31, O–O 2.23 | 0.25 | 0.74 | yes |
| whole | whole | −310.0910 | −283.7195 | −1.615 | C–O 1.27, C–O 1.29 | C–O 1.39, O–Na 2.20 | 0.39 | 1.18 | yes, though still falling |
| whole | whole | −309.8651 | −283.7195 | −1.389 | C–O 1.25, C–O 1.26 | C–Sb 2.25, O–Na 2.29 | 0.37 | 0.85 | yes |
| whole | whole | −308.9721 | −283.7195 | −0.496 | C–O 1.16, C–O 1.17 | O–Na 2.46, C–Na 3.07 | 1.30 | 0.18 | yes |
| whole | whole | −308.9411 | −283.7195 | −0.465 | C–O 1.16, C–O 1.17 | O–Na 2.47, C–Na 3.06 | 1.21 | 0.20 | yes |
| whole | whole | −308.8759 | −283.7195 | −0.399 | C–O 1.16, C–O 1.17 | O–Na 2.57, C–Na 3.43 | 1.84 | 0.21 | yes |
| whole | whole | −308.8570 | −283.7195 | −0.380 | C–O 1.16, C–O 1.17 | O–Na 2.54, C–Na 3.21 | 2.02 | 0.10 | yes |
| whole | whole | −308.8505 | −283.7195 | −0.374 | C–O 1.16, C–O 1.17 | O–Na 2.48, C–Na 3.30 | 2.20 | 0.31 | yes |
| whole | whole | −308.8451 | −283.7195 | −0.369 | C–O 1.16, C–O 1.17 | O–Na 2.50, C–Na 3.33 | 2.31 | 0.23 | yes |
| whole | whole | −308.8364 | −283.7195 | −0.360 | C–O 1.16, C–O 1.17 | O–Na 2.49, C–Na 3.02 | 1.91 | 0.13 | yes |
| whole | whole | −308.8350 | −283.7195 | −0.358 | C–O 1.16, C–O 1.17 | O–Na 2.51, C–Na 3.27 | 2.01 | 0.06 | yes |
| whole | whole | −308.7982 | −283.7195 | −0.322 | C–O 1.16, C–O 1.17 | O–Na 2.51, C–Na 3.25 | 2.22 | 0.13 | yes |
| whole | whole | −308.7500 | −283.7195 | −0.274 | C–O 1.16, C–O 1.17 | O–Na 2.56, C–Na 3.60 | 3.31 | 0.17 | yes |
| whole | whole | −308.7383 | −283.7195 | −0.262 | C–O 1.16, C–O 1.17 | O–Na 2.47, C–Na 3.43 | 3.42 | 0.07 | yes |

#### CO

| Started | Ended | Energy (eV) | E_slab (eV) | Adsorption energy (eV) | Its bonds (Å) | Closest contacts (Å) | Height (Å) | Face's largest move (Å) | Counts |
| --- | --- | --- | --- | --- | --- | --- | --- | --- | --- |
| whole | whole | −300.1193 | −283.7195 | −0.360 | O–C 1.16 | O–Na 2.49, C–Na 2.54 | 0.84 | 0.23 | yes |
| whole | whole | −300.0400 | −283.7195 | −0.281 | O–C 1.14 | C–Na 2.58, O–Na 3.60 | 1.81 | 0.09 | yes |
| whole | whole | −300.0355 | −283.7195 | −0.277 | O–C 1.13 | C–Na 2.58, O–Na 3.71 | 2.32 | 0.21 | yes |
| whole | whole | −300.0319 | −283.7195 | −0.273 | O–C 1.14 | C–Na 2.59, O–Na 3.36 | 2.12 | 0.14 | yes |
| whole | whole | −300.0304 | −283.7195 | −0.271 | O–C 1.13 | C–Na 2.57, O–Na 3.67 | 1.60 | 0.06 | yes |
| whole | whole | −300.0288 | −283.7195 | −0.270 | O–C 1.13 | C–Na 2.54, O–Na 3.65 | 2.28 | 0.11 | yes |
| whole | whole | −300.0178 | −283.7195 | −0.259 | O–C 1.13 | C–Na 2.57, O–Na 3.37 | 1.99 | 0.08 | yes |
| whole | whole | −300.0141 | −283.7195 | −0.255 | O–C 1.13 | C–Na 2.60, O–Na 3.72 | 2.30 | 0.15 | yes |
| whole | whole | −300.0135 | −283.7195 | −0.254 | O–C 1.13 | C–Na 2.57, O–Na 3.70 | 2.12 | 0.17 | yes |
| whole | whole | −300.0120 | −283.7195 | −0.253 | O–C 1.14 | C–Na 2.55, O–Na 3.67 | 1.73 | 0.11 | yes |
| whole | whole | −299.9873 | −283.7195 | −0.228 | O–C 1.13 | C–Na 2.61, O–Na 3.65 | 1.97 | 0.25 | yes |
| whole | whole | −299.9708 | −283.7195 | −0.212 | O–C 1.13 | C–Na 2.56, O–Na 3.64 | 2.65 | 0.17 | yes |
| whole | whole | −299.9587 | −283.7195 | −0.200 | O–C 1.13 | C–Na 2.55, O–Na 3.64 | 2.80 | 0.06 | yes |
| whole | whole | −299.8298 | −283.7195 | −0.071 | O–C 1.14 | O–Na 2.62, C–Na 3.34 | 2.32 | 0.13 | yes |

#### NH₃

| Started | Ended | Energy (eV) | E_slab (eV) | Adsorption energy (eV) | Its bonds (Å) | Closest contacts (Å) | Height (Å) | Face's largest move (Å) | Counts |
| --- | --- | --- | --- | --- | --- | --- | --- | --- | --- |
| whole | whole | −305.3572 | −283.7195 | −0.861 | N–H 1.01, N–H 1.01, N–H 1.08 | H–O 1.65, N–Na 2.50 | 1.10 | 0.25 | yes |
| whole | whole | −305.2242 | −283.7195 | −0.728 | N–H 1.01, N–H 1.02, N–H 1.03 | H–Na 2.48, N–Na 2.57 | 1.12 | 0.24 | yes |
| whole | whole | −305.1425 | −283.7195 | −0.646 | N–H 1.01, N–H 1.01, N–H 1.03 | N–Na 2.46, H–Na 2.83 | 1.82 | 0.65 | yes |
| whole | whole | −305.1403 | −283.7195 | −0.644 | N–H 1.01, N–H 1.01, N–H 1.02 | N–Na 2.46, H–Na 2.84 | 1.75 | 0.64 | yes |
| whole | whole | −305.1354 | −283.7195 | −0.639 | N–H 1.01, N–H 1.01, N–H 1.02 | N–Na 2.44, H–Na 2.62 | 1.72 | 0.19 | yes |
| whole | whole | −305.1294 | −283.7195 | −0.633 | N–H 1.01, N–H 1.01, N–H 1.02 | N–Na 2.47, H–Na 2.78 | 2.08 | 0.42 | yes |
| whole | whole | −305.1285 | −283.7195 | −0.632 | N–H 1.01, N–H 1.01, N–H 1.02 | N–Na 2.46, H–Na 2.79 | 2.11 | 0.42 | yes |
| whole | whole | −305.1056 | −283.7195 | −0.609 | N–H 1.01, N–H 1.01, N–H 1.02 | N–Na 2.43, H–Na 2.67 | 2.28 | 0.17 | yes |
| whole | whole | −305.0785 | −283.7195 | −0.582 | N–H 1.01, N–H 1.01, N–H 1.01 | N–Na 2.47, H–Na 2.89 | 2.59 | 0.55 | yes |
| whole | whole | −305.0736 | −283.7195 | −0.577 | N–H 1.01, N–H 1.01, N–H 1.02 | N–Na 2.45, H–Na 2.65 | 1.85 | 0.12 | yes |
| whole | whole | −305.0656 | −283.7195 | −0.569 | N–H 1.01, N–H 1.01, N–H 1.08 | H–O 1.63, N–Na 2.52 | 1.30 | 0.24 | yes, though still falling |
| whole | whole | −305.0374 | −283.7195 | −0.541 | N–H 1.01, N–H 1.01, N–H 1.02 | N–Na 2.64, H–Na 2.72 | 1.70 | 0.49 | yes |
| whole | whole | −305.0261 | −283.7195 | −0.530 | N–H 1.01, N–H 1.01, N–H 1.02 | N–Na 2.43, H–Na 2.66 | 1.68 | 0.17 | yes |
| whole | whole | −304.9666 | −283.7195 | −0.470 | N–H 1.01, N–H 1.01, N–H 1.01 | N–Na 2.48, H–Na 2.92 | 2.58 | 0.23 | yes |

For the most strongly bound try, CO₂, E = −311.6203 − (−283.7195) − (−24.7570) = −3.144 eV.

### The check in DFT

These lowest tries are run as they are in r²SCAN+rVV10, with a dipole correction, a 600 eV cutoff and a 2×1×1 mesh. Forces remain, since DFT relaxes nothing here and the held atoms never moved. For the clean slab VASP printed:

```
       N       E                     dE             d eps       ncg     rms          rms(c)
DAV:   1    -0.639314061693E+03   -0.63931E+03   -0.15609E+01  1995   0.143E+01    0.262E+00
DAV:   2    -0.639393987594E+03   -0.79926E-01   -0.30266E+00  3360   0.873E+00    0.121E+00
DAV:   3    -0.639373248749E+03    0.20739E-01   -0.33619E-01  2955   0.163E+00    0.721E-01
DAV:   4    -0.639369297159E+03    0.39516E-02   -0.44560E-02  3105   0.925E-01    0.545E-01
DAV:   5    -0.639362107956E+03    0.71892E-02   -0.25853E-02  2895   0.528E-01    0.159E-01
DAV:   6    -0.639359284121E+03    0.28238E-02   -0.88163E-03  2475   0.305E-01    0.197E-01
DAV:   7    -0.639358599594E+03    0.68453E-03   -0.16898E-03  1875   0.193E-01    0.809E-02
DAV:   8    -0.639359131124E+03   -0.53153E-03   -0.35229E-03  1845   0.166E-01    0.100E-01
DAV:   9    -0.639358517863E+03    0.61326E-03   -0.74277E-04  1830   0.160E-01    0.208E-02
DAV:  10    -0.639358602398E+03   -0.84535E-04   -0.68464E-04  1845   0.107E-01    0.350E-02
DAV:  11    -0.639358620633E+03   -0.18234E-04   -0.46214E-05  1350   0.846E-02
   1 F= -.63935862E+03 E0= -.63935862E+03  d E =-.235600E-14

  FREE ENERGIE OF THE ION-ELECTRON SYSTEM (eV)
  ---------------------------------------------------
  free  energy   TOTEN  =      -639.35862063 eV

  energy  without entropy=     -639.35862063  energy(sigma->0) =     -639.35862063

 dipolmoment           0.000000      0.000000      0.019637 electrons x Angstroem
```

With CO₂:

```
       N       E                     dE             d eps       ncg     rms          rms(c)
DAV:   1    -0.667599734035E+03   -0.66760E+03   -0.15690E+01  2085   0.143E+01    0.265E+00
DAV:   2    -0.667671259673E+03   -0.71526E-01   -0.30666E+00  3480   0.799E+00    0.130E+00
DAV:   3    -0.667645244427E+03    0.26015E-01   -0.37634E-01  3015   0.177E+00    0.769E-01
DAV:   4    -0.667642343326E+03    0.29011E-02   -0.57771E-02  3270   0.909E-01    0.591E-01
DAV:   5    -0.667633895597E+03    0.84477E-02   -0.26205E-02  2880   0.531E-01    0.149E-01
DAV:   6    -0.667631761460E+03    0.21341E-02   -0.11096E-02  2760   0.285E-01    0.180E-01
DAV:   7    -0.667630501758E+03    0.12597E-02   -0.17809E-03  2130   0.189E-01    0.691E-02
DAV:   8    -0.667630630856E+03   -0.12910E-03   -0.23405E-03  2025   0.129E-01    0.750E-02
DAV:   9    -0.667630323920E+03    0.30694E-03   -0.57391E-04  1935   0.148E-01    0.138E-02
DAV:  10    -0.667630403636E+03   -0.79716E-04   -0.32257E-04  1755   0.797E-02
   1 F= -.66763040E+03 E0= -.66763040E+03  d E =-.112152E-14

  FREE ENERGIE OF THE ION-ELECTRON SYSTEM (eV)
  ---------------------------------------------------
  free  energy   TOTEN  =      -667.63040364 eV

  energy  without entropy=     -667.63040364  energy(sigma->0) =     -667.63040364

 dipolmoment           0.000000      0.000000      0.269204 electrons x Angstroem

 POSITION                                       TOTAL-FORCE (eV/Angst)
 -----------------------------------------------------------------------------------
     11.83802     15.03012     19.47981        -0.051828     -0.049787     -0.074595
      6.80192     11.51766      8.75809         0.005857     -0.001339     -0.049971
      9.06175      3.22871      8.90265         0.045642     -0.037265     -0.034066
      4.73458      8.67750     10.06033        -0.001617      0.016694     -0.042337
      6.99027      0.47526     10.19485        -0.015559     -0.020726     -0.008527
      2.73957     10.31184     12.87373         0.074862     -0.056873     -0.018477
      4.99893      2.06475     12.91810        -0.003580     -0.051765      0.036721
      9.36997      7.60964     14.37726         0.016228      0.111911     -0.036036
      7.02438     15.83262     14.42163        -0.064887      0.004920     -0.087659
      7.40079      9.20474     17.06774        -0.011836     -0.022062     -0.001999
      1.06280      0.95200     17.21871        -0.013572     -0.004345      0.013010
      5.33340      6.44165     18.38316        -0.025057      0.022277      0.063099
     11.08238     14.77716     18.43608        -0.020623     -0.042143     -0.076959
     12.09170     16.24744     19.76667         0.064032      0.182759      0.073671
      3.64514     14.04651     20.14929         0.051250     -0.132174      0.114911
      8.14184     13.11807      7.82682        -0.006433     -0.018951      0.014772
      8.35438      5.04265      7.89333        -0.014693     -0.008167      0.000491
      2.39274      2.34296      8.13717        -0.017242      0.027378      0.030736
      8.74953     10.28713      8.44221        -0.021261      0.007354      0.052824
      5.28561     13.29669      8.54472        -0.005810     -0.020412     -0.013501
      6.14186      7.43412      8.60056        -0.018566      0.014393      0.031287
      7.15430      2.14482      8.54927        -0.012143      0.012009     -0.021607
     10.05630     15.63579      8.60344         0.026789      0.013479      0.031040
      4.77831     10.47891      8.60507        -0.025627     -0.012550      0.009679
      3.21103      7.18611      9.09017         0.013100      0.033249     -0.004244
      1.79734      4.49464     10.07999         0.041647     -0.014402     -0.031921
      0.52955      1.48411     10.31934        -0.012618      0.010635     -0.025728
      7.63682     12.67582     10.51953        -0.010224      0.019545     -0.031805
      6.69904      9.87536     10.48757        -0.007252     -0.030495     -0.042351
      7.66608      4.20931     10.58944        -0.007512     -0.005633     -0.053613
      3.78710     15.19492     10.54428        -0.006395      0.004612     -0.033141
      5.04066      1.64546     10.59128         0.004719      0.013210     -0.045240
      2.64610      9.66623     10.65203         0.007821     -0.017901     -0.063077
      5.50832      6.78133     11.15244        -0.003393     -0.006942     -0.042996
      9.70639     15.25032     11.30014        -0.041463     -0.019673      0.113651
      4.10846     12.02676     11.82732        -0.053704      0.043399      0.029043
      4.14619      3.99515     12.05933         0.049886     -0.073731      0.093020
      7.12871      1.14092     12.44915        -0.055764      0.028667     -0.110352
      4.69151      9.16034     12.53941        -0.014647      0.016601     -0.000792
     10.00865     12.09292     12.56443         0.050058     -0.016562     -0.055014
      2.08301      6.66020     12.60682        -0.016214      0.014971      0.055301
      3.04699      0.90242     12.62364         0.007487      0.003186      0.003519
      6.17165     14.60236     12.70397        -0.013101      0.041484      0.008848
      9.26564      9.27773     12.81061         0.030325     -0.009848     -0.076102
      7.98320      6.23007     13.20907        -0.002693      0.017541      0.019520
      6.38570      3.44433     14.08629         0.021186     -0.049953     -0.038484
      5.10326      0.39667     14.48475         0.035505      0.007935     -0.043010
      3.59231     11.54210     14.59139         0.033975     -0.019096      0.002774
      2.66606      8.77198     14.67172         0.024991     -0.024281      0.002242
      3.63004      3.01420     14.68854         0.007814      0.003264     -0.077196
      8.41115     14.05154     14.73093        -0.063883      0.041637     -0.023487
      1.02154      0.51406     14.75595         0.042658      0.005512      0.014642
      7.24019      8.53348     14.84621         0.020324     -0.092984      0.106230
      1.56685      5.67925     15.23603        -0.070154      0.013922     -0.032684
      5.65549     14.11771     15.46804         0.032395      0.000736      0.051998
      8.78309     10.82430     15.85937         0.003334     -0.006013      0.035283
      8.79115      2.87977     16.25255         0.025574     -0.017087      0.084986
      3.10411      0.04981     16.56161        -0.052981      0.004400      0.018281
      9.35085      8.00403     16.73547        -0.031142     -0.004555     -0.012883
      6.01177     10.97138     16.65666         0.035259      0.003269      0.042730
      6.73118      5.51118     16.66200        -0.023451      0.020920      0.093616
     11.72422     16.37186     16.82918         0.023203      0.008959      0.053447
     10.69190     13.38939     16.74331        -0.005311      0.009148      0.041407
      5.16975      8.20328     16.99412         0.061834     -0.001995      0.062451
      3.94368      5.18368     17.20469        -0.007782     -0.013909      0.035903
      2.49039      2.55369     18.14124        -0.011264     -0.016799      0.003424
      5.54889     15.80624     18.88934        -0.065857      0.027220      0.003034
      8.40761     10.50471     18.60502         0.009245     -0.011475     -0.050176
      7.22995      7.53633     18.76395        -0.038477      0.035367     -0.029313
      8.23606      1.85343     18.90977        -0.014893     -0.005741     -0.018035
      4.89296     12.43109     19.22522         0.003965     -0.012374      0.049899
      9.33112     16.13220     18.89647         0.025331     -0.035090      0.020225
      3.31474      7.22127     19.20096         0.063295     -0.000270     -0.043514
      6.17979      4.62190     19.33742        -0.004490      0.027430     -0.030791
     10.38768     12.79585     19.54966        -0.004928      0.080389      0.016592
      4.85662      4.44774      8.99888         0.055002      0.069044     -0.075976
     10.92735     12.58503      9.23286        -0.034246      0.047442      0.041616
      6.90307     15.76083      9.74944         0.041822     -0.046764     -0.047530
      8.90650      7.46284     10.04365        -0.066134     -0.011836      0.019358
      0.83501      3.35764     13.08823         0.007386     -0.107239      0.117897
      6.90349     11.51302     13.38135        -0.066375     -0.118304     -0.005844
     11.51631     14.63145     13.91401         0.056470      0.097329      0.065550
      4.87804      6.31676     14.20713        -0.046942      0.162784     -0.104359
      5.47472      2.27098     17.19928         0.039603     -0.000525     -0.036889
      2.90125     10.41674     17.57220        -0.012244     -0.006566     -0.013297
      7.54879     13.53034     18.02613         0.076685     -0.032494     -0.040533
      9.50335      5.21662     18.31593        -0.040690     -0.017886      0.027386
 -----------------------------------------------------------------------------------
    total drift:                               -0.087957      0.071899      0.016852
```

For CO₂ alone:

```
  FREE ENERGIE OF THE ION-ELECTRON SYSTEM (eV)
  ---------------------------------------------------
  free  energy   TOTEN  =       -25.19075556 eV

  energy  without entropy=      -25.19075556  energy(sigma->0) =      -25.19075556
```

So E = −667.6304 − (−639.3586) − (−25.1908) = −3.081 eV, against PET-MAD's −3.144. The largest force on the molecule's atoms is 0.21 eV/Å.

With H₂O, split:

```
       N       E                     dE             d eps       ncg     rms          rms(c)
DAV:   1    -0.656324305968E+03   -0.65632E+03   -0.15819E+01  2025   0.144E+01    0.270E+00
DAV:   2    -0.656436576951E+03   -0.11227E+00   -0.32360E+00  3345   0.890E+00    0.117E+00
DAV:   3    -0.656421086960E+03    0.15490E-01   -0.27631E-01  3060   0.171E+00    0.602E-01
DAV:   4    -0.656416388640E+03    0.46983E-02   -0.44641E-02  3045   0.879E-01    0.393E-01
DAV:   5    -0.656411858101E+03    0.45305E-02   -0.14731E-02  2850   0.480E-01    0.138E-01
DAV:   6    -0.656408821896E+03    0.30362E-02   -0.47554E-03  2280   0.228E-01    0.128E-01
DAV:   7    -0.656408428322E+03    0.39357E-03   -0.10195E-03  1980   0.159E-01    0.472E-02
DAV:   8    -0.656408593297E+03   -0.16497E-03   -0.13023E-03  1860   0.128E-01    0.561E-02
DAV:   9    -0.656408479306E+03    0.11399E-03   -0.10348E-04  1515   0.109E-01    0.309E-02
DAV:  10    -0.656408578271E+03   -0.98964E-04   -0.72388E-04  1695   0.118E-01    0.401E-02
DAV:  11    -0.656408561120E+03    0.17151E-04   -0.60795E-05  1365   0.783E-02
   1 F= -.65640856E+03 E0= -.65640856E+03  d E =-.191355E-25

  FREE ENERGIE OF THE ION-ELECTRON SYSTEM (eV)
  ---------------------------------------------------
  free  energy   TOTEN  =      -656.40856112 eV

  energy  without entropy=     -656.40856112  energy(sigma->0) =     -656.40856112

 dipolmoment           0.000000      0.000000     -0.081297 electrons x Angstroem

 POSITION                                       TOTAL-FORCE (eV/Angst)
 -----------------------------------------------------------------------------------
     11.25198     16.34990     21.12275         0.019305     -0.031643     -0.015111
     11.76098     15.15995     19.07261        -0.037591     -0.005816      0.125566
      6.80192     11.51766      8.75809         0.003986     -0.001419     -0.042670
      9.06175      3.22871      8.90265         0.045442     -0.035068     -0.034304
      4.73458      8.67750     10.06033         0.001283      0.023414     -0.041957
      6.99027      0.47526     10.19485        -0.019169     -0.019762     -0.013583
      2.73957     10.31184     12.87373         0.052384     -0.045059     -0.048655
      4.99893      2.06475     12.91810         0.002588     -0.061389      0.044947
      9.36997      7.60964     14.37726        -0.003406      0.123438     -0.056660
      7.02438     15.83262     14.42163        -0.123366      0.052154      0.006790
      7.46838      9.25496     17.07784         0.014677     -0.019797      0.004811
      0.92011      0.91550     17.27477        -0.030797     -0.010430      0.001108
      5.34296      6.48251     18.38356        -0.041882      0.005192      0.047584
     11.98825     14.45154     18.43301         0.012248     -0.065528     -0.042028
     11.03069     16.25738     20.19254        -0.069928      0.003270     -0.048783
      8.14184     13.11807      7.82682        -0.006721     -0.019661      0.017150
      8.35438      5.04265      7.89333        -0.016952     -0.006580      0.000656
      2.39274      2.34296      8.13717        -0.017205      0.028624      0.033287
      8.74953     10.28713      8.44221        -0.021034      0.006912      0.053149
      5.28561     13.29669      8.54472        -0.007309     -0.019329     -0.014117
      6.14186      7.43412      8.60056        -0.020172      0.013219      0.034035
      7.15430      2.14482      8.54927        -0.012053      0.012544     -0.020139
     10.05630     15.63579      8.60344         0.025996      0.013972      0.033163
      4.77831     10.47891      8.60507        -0.028488     -0.012118      0.008822
      3.21103      7.18611      9.09017         0.013521      0.034326     -0.003160
      1.79734      4.49464     10.07999         0.041027     -0.014614     -0.032777
      0.52955      1.48411     10.31934        -0.016378      0.012452     -0.024763
      7.63682     12.67582     10.51953        -0.007367      0.025018     -0.033714
      6.69904      9.87536     10.48757        -0.009243     -0.033449     -0.047166
      7.66608      4.20931     10.58944        -0.010165     -0.005275     -0.051677
      3.78710     15.19492     10.54428        -0.010349      0.009135     -0.030849
      5.04066      1.64546     10.59128         0.007577      0.014025     -0.042465
      2.64610      9.66623     10.65203         0.007194     -0.017227     -0.059799
      5.50832      6.78133     11.15244        -0.004959     -0.008619     -0.038987
      9.70639     15.25032     11.30014        -0.037931     -0.020643      0.113757
      4.10846     12.02676     11.82732        -0.061267      0.045042      0.030623
      4.14619      3.99515     12.05933         0.051261     -0.070968      0.097126
      7.12871      1.14092     12.44915        -0.054166      0.028621     -0.118449
      4.69151      9.16034     12.53941        -0.025865      0.013514      0.011824
     10.00865     12.09292     12.56443         0.059807     -0.007331     -0.064114
      2.08301      6.66020     12.60682        -0.015459      0.018845      0.060676
      3.04699      0.90242     12.62364         0.007963      0.011043     -0.002310
      6.17165     14.60236     12.70397        -0.018003      0.045154      0.001022
      9.26564      9.27773     12.81061         0.040739     -0.028743     -0.094313
      7.98320      6.23007     13.20907        -0.003997      0.015377      0.024787
      6.38570      3.44433     14.08629         0.013252     -0.023618     -0.048437
      5.10326      0.39667     14.48475        -0.003318      0.001695     -0.054101
      3.59231     11.54210     14.59139         0.055373     -0.025809     -0.010951
      2.66606      8.77198     14.67172         0.056730     -0.055073     -0.034175
      3.63004      3.01420     14.68854        -0.029300      0.051494     -0.096191
      8.41115     14.05154     14.73093         0.029589      0.053837      0.027689
      1.02154      0.51406     14.75595        -0.051568      0.052130      0.008732
      7.24019      8.53348     14.84621         0.068315     -0.076449      0.130327
      1.56685      5.67925     15.23603        -0.089468     -0.019033     -0.012356
      5.65549     14.11771     15.46804         0.032097      0.004069     -0.015022
      8.84415     10.80216     15.79788        -0.007794     -0.043460      0.060921
      8.68309      2.85344     16.33867         0.011272     -0.004170      0.056769
      3.08756      0.08448     16.57336        -0.017036      0.013272      0.008158
      9.36665      8.00875     16.73927        -0.025399      0.013189     -0.017311
      6.08932     10.96943     16.65149         0.025195     -0.000856      0.046398
      6.72446      5.55802     16.67021        -0.019154      0.009123      0.071554
     11.63718     16.21849     16.75035         0.037391      0.011655      0.053195
     10.77895     13.33885     16.87385         0.002139     -0.030888      0.032159
      5.18723      8.21312     16.96701         0.062302      0.000817      0.049619
      3.91727      5.19554     17.24373         0.019350     -0.019654      0.074449
      2.32232      2.54598     18.21019        -0.008302     -0.022897     -0.049396
      5.30631     15.60133     18.60197        -0.027807     -0.009092      0.008857
      8.60081     10.62969     18.59377        -0.019584     -0.030234     -0.053821
      7.23157      7.61627     18.77829        -0.017627      0.056509     -0.041713
      7.94315      1.61061     18.96302         0.010655      0.007075      0.014176
      4.63847     12.60406     18.82814        -0.011791      0.020636      0.019752
      4.99067      0.06877     19.20319         0.061544     -0.018700      0.013776
      3.32753      7.30244     19.17412         0.081215     -0.009340     -0.039895
      6.20942      4.67702     19.33675         0.034952      0.011113     -0.044295
     10.18171     13.83060     19.77960         0.083388      0.031327      0.011657
      4.85662      4.44774      8.99888         0.053768      0.069187     -0.081811
     10.92735     12.58503      9.23286        -0.035390      0.047693      0.027051
      6.90307     15.76083      9.74944         0.043373     -0.048075     -0.057655
      8.90650      7.46284     10.04365        -0.067643     -0.007310      0.009388
      0.83501      3.35764     13.08823        -0.008425     -0.131922      0.177568
      6.90349     11.51302     13.38135        -0.050487     -0.085927      0.013425
     11.51631     14.63145     13.91401         0.038625      0.054222      0.046776
      4.87804      6.31676     14.20713        -0.032652      0.151127     -0.115068
      5.38853      2.28880     17.19299         0.073215      0.053245     -0.057926
      2.94963     10.36102     17.48839         0.008629     -0.007566      0.002760
      7.64542     13.64099     18.02289        -0.002589     -0.005043      0.085180
      9.48293      5.25979     18.32687        -0.052814     -0.033119      0.051455
 -----------------------------------------------------------------------------------
    total drift:                               -0.001466     -0.004123     -0.023017
```

For H₂O alone:

```
  FREE ENERGIE OF THE ION-ELECTRON SYSTEM (eV)
  ---------------------------------------------------
  free  energy   TOTEN  =       -15.06444121 eV

  energy  without entropy=      -15.06444121  energy(sigma->0) =      -15.06444121
```

So E = −656.4086 − (−639.3586) − (−15.0644) = −1.985 eV, against PET-MAD's −2.001. The largest force on the molecule's atoms is 0.13 eV/Å.

With H₂O:

```
       N       E                     dE             d eps       ncg     rms          rms(c)
DAV:   1    -0.655303808181E+03   -0.65530E+03   -0.15779E+01  2010   0.144E+01    0.266E+00
DAV:   2    -0.655383484891E+03   -0.79677E-01   -0.31929E+00  3360   0.856E+00    0.132E+00
DAV:   3    -0.655362198532E+03    0.21286E-01   -0.44686E-01  2985   0.194E+00    0.805E-01
DAV:   4    -0.655360250313E+03    0.19482E-02   -0.78883E-02  3195   0.105E+00    0.667E-01
DAV:   5    -0.655350539339E+03    0.97110E-02   -0.24544E-02  2670   0.537E-01    0.192E-01
DAV:   6    -0.655347434213E+03    0.31051E-02   -0.22247E-02  3015   0.365E-01    0.256E-01
DAV:   7    -0.655346647470E+03    0.78674E-03   -0.13665E-03  2145   0.212E-01    0.197E-01
DAV:   8    -0.655346162959E+03    0.48451E-03   -0.56874E-03  1530   0.282E-01    0.876E-02
DAV:   9    -0.655346187840E+03   -0.24882E-04   -0.58244E-03  1860   0.254E-01    0.105E-01
DAV:  10    -0.655345920065E+03    0.26778E-03   -0.86020E-04  1860   0.135E-01    0.300E-02
DAV:  11    -0.655346047520E+03   -0.12745E-03   -0.82162E-04  1770   0.109E-01    0.255E-02
DAV:  12    -0.655346135005E+03   -0.87485E-04   -0.68663E-05  1395   0.686E-02    0.103E-02
DAV:  13    -0.655346328113E+03   -0.19311E-03   -0.28373E-04  1635   0.917E-02    0.325E-02
DAV:  14    -0.655346360789E+03   -0.32676E-04   -0.47250E-05  1410   0.515E-02
   1 F= -.65534636E+03 E0= -.65534636E+03  d E =-.361993E-17

  FREE ENERGIE OF THE ION-ELECTRON SYSTEM (eV)
  ---------------------------------------------------
  free  energy   TOTEN  =      -655.34636079 eV

  energy  without entropy=     -655.34636079  energy(sigma->0) =     -655.34636079

 dipolmoment           0.000000      0.000000     -0.151594 electrons x Angstroem

 POSITION                                       TOTAL-FORCE (eV/Angst)
 -----------------------------------------------------------------------------------
      7.96642      3.94570     21.55589         0.048907      0.001113      0.072052
      8.25796      4.37252     20.08517         0.109358      0.082243     -0.009790
      6.80192     11.51766      8.75809         0.005356     -0.003467     -0.051979
      9.06175      3.22871      8.90265         0.045347     -0.034697     -0.022087
      4.73458      8.67750     10.06033        -0.000607      0.007849     -0.042211
      6.99027      0.47526     10.19485        -0.013923     -0.004825     -0.013954
      2.73957     10.31184     12.87373         0.084359     -0.066333     -0.041269
      4.99893      2.06475     12.91810        -0.007040     -0.035531      0.030863
      9.36997      7.60964     14.37726         0.021798      0.074209     -0.061746
      7.02438     15.83262     14.42163        -0.120288      0.077715      0.075282
      7.39878      9.20056     17.09404        -0.016114      0.023422      0.002155
      0.97221      1.02491     17.26013         0.025116     -0.020542     -0.007434
      5.30060      6.45693     18.42490        -0.012666      0.045663      0.003203
     11.64306     14.65726     18.53073         0.007992     -0.008681      0.060261
      7.62263      3.84152     20.66491        -0.157678     -0.083574     -0.122353
      8.14184     13.11807      7.82682        -0.005149     -0.020260      0.015215
      8.35438      5.04265      7.89333        -0.016587     -0.002262     -0.001048
      2.39274      2.34296      8.13717        -0.013681      0.021904      0.029877
      8.74953     10.28713      8.44221        -0.020275      0.010562      0.052724
      5.28561     13.29669      8.54472        -0.008124     -0.020048     -0.015086
      6.14186      7.43412      8.60056        -0.019184      0.015801      0.032704
      7.15430      2.14482      8.54927        -0.015290      0.008658     -0.023106
     10.05630     15.63579      8.60344         0.024839      0.009950      0.030827
      4.77831     10.47891      8.60507        -0.028409     -0.009191      0.008451
      3.21103      7.18611      9.09017         0.011670      0.034973     -0.004409
      1.79734      4.49464     10.07999         0.044503     -0.009571     -0.034881
      0.52955      1.48411     10.31934        -0.012753      0.000643     -0.028712
      7.63682     12.67582     10.51953        -0.009823      0.019316     -0.026650
      6.69904      9.87536     10.48757        -0.007438     -0.024631     -0.037555
      7.66608      4.20931     10.58944        -0.012543     -0.002261     -0.057626
      3.78710     15.19492     10.54428        -0.009818     -0.000898     -0.022972
      5.04066      1.64546     10.59128         0.003692      0.009551     -0.044657
      2.64610      9.66623     10.65203         0.007032     -0.013201     -0.059906
      5.50832      6.78133     11.15244        -0.003046     -0.004563     -0.043182
      9.70639     15.25032     11.30014        -0.036213     -0.025854      0.119176
      4.10846     12.02676     11.82732        -0.054067      0.047575      0.033750
      4.14619      3.99515     12.05933         0.053525     -0.075217      0.092468
      7.12871      1.14092     12.44915        -0.062447      0.012630     -0.108677
      4.69151      9.16034     12.53941        -0.016661      0.027768      0.002840
     10.00865     12.09292     12.56443         0.051032     -0.015880     -0.047387
      2.08301      6.66020     12.60682        -0.019540      0.026601      0.056540
      3.04699      0.90242     12.62364         0.014267     -0.004137      0.007194
      6.17165     14.60236     12.70397        -0.019863      0.036824      0.009517
      9.26564      9.27773     12.81061         0.029573      0.002822     -0.050763
      7.98320      6.23007     13.20907        -0.010966      0.024747      0.045178
      6.38570      3.44433     14.08629        -0.001690     -0.028555     -0.030506
      5.10326      0.39667     14.48475        -0.009909      0.000197      0.003577
      3.59231     11.54210     14.59139         0.026101     -0.018222      0.015723
      2.66606      8.77198     14.67172         0.010542     -0.006002     -0.001729
      3.63004      3.01420     14.68854         0.034218     -0.016566     -0.073791
      8.41115     14.05154     14.73093        -0.029123      0.052986      0.012644
      1.02154      0.51406     14.75595         0.057193     -0.020098     -0.008367
      7.24019      8.53348     14.84621         0.049088     -0.058896      0.146772
      1.56685      5.67925     15.23603        -0.088171      0.086527     -0.121719
      5.65549     14.11771     15.46804         0.043817     -0.022324     -0.029931
      8.77729     10.89631     15.88402        -0.031453     -0.033162      0.043950
      8.81379      2.88994     16.15885         0.018937      0.001520      0.074145
      3.08722      0.01260     16.64444        -0.043796      0.020843      0.005157
      9.34164      8.04476     16.71961        -0.028399     -0.001197      0.015385
      6.01143     10.96502     16.72312         0.042394     -0.018284      0.029625
      6.71224      5.43178     16.80714         0.008819      0.006150      0.066826
     11.73443     16.30114     16.80009         0.005109      0.016550      0.080921
     10.79403     13.48922     16.77321         0.010288      0.002609      0.065474
      5.19937      8.20966     16.98274         0.073892     -0.025657      0.058250
      3.92546      5.26463     17.14418         0.000098     -0.007149      0.046208
      2.50553      2.50957     18.13370        -0.019815     -0.018966      0.029814
      5.01562     15.70186     18.70664        -0.041450      0.013374     -0.051536
      8.39087     10.55057     18.63880        -0.003345     -0.041474     -0.052044
      7.22872      7.50870     18.78330        -0.009210      0.018161     -0.021294
      8.16005      2.26983     18.77977         0.012147     -0.006141      0.060672
      4.52449     12.87976     18.72789        -0.020708      0.034787      0.019103
      9.68172     15.88058     18.80905         0.011204      0.004966     -0.042957
      3.33403      7.41034     19.15510         0.039859     -0.057380     -0.062696
      5.66447      4.55445     19.50865         0.050364      0.000786      0.059436
     10.31674     13.05735     19.47310        -0.006732      0.015256     -0.013081
      4.85662      4.44774      8.99888         0.054640      0.070359     -0.074017
     10.92735     12.58503      9.23286        -0.038197      0.045680      0.014676
      6.90307     15.76083      9.74944         0.044263     -0.035189     -0.069045
      8.90650      7.46284     10.04365        -0.067624     -0.023248      0.009671
      0.83501      3.35764     13.08823         0.030705     -0.093230      0.068892
      6.90349     11.51302     13.38135        -0.073591     -0.124369     -0.003955
     11.51631     14.63145     13.91401         0.075102      0.123362     -0.061864
      4.87804      6.31676     14.20713         0.000279      0.134835     -0.049063
      5.47905      2.26743     17.20169        -0.002544     -0.090333     -0.041465
      2.87616     10.42336     17.55419        -0.007087     -0.021569      0.016170
      7.53578     13.58172     18.02482        -0.002020     -0.041924      0.036299
      9.62539      5.27381     18.26742        -0.032368      0.024078      0.028835
 -----------------------------------------------------------------------------------
    total drift:                               -0.040624      0.047561     -0.058506
```

So E = −655.3464 − (−639.3586) − (−15.0644) = −0.923 eV, against PET-MAD's −0.864. The largest force on the molecule's atoms is 0.22 eV/Å.

With NH₃:

```
       N       E                     dE             d eps       ncg     rms          rms(c)
DAV:   1    -0.660409219432E+03   -0.66041E+03   -0.15834E+01  2010   0.139E+01    0.264E+00
DAV:   2    -0.660447553110E+03   -0.38334E-01   -0.29952E+00  3360   0.800E+00    0.149E+00
DAV:   3    -0.660407610961E+03    0.39942E-01   -0.61223E-01  3015   0.201E+00    0.990E-01
DAV:   4    -0.660407493425E+03    0.11754E-03   -0.10976E-01  3150   0.118E+00    0.910E-01
DAV:   5    -0.660390725953E+03    0.16767E-01   -0.50342E-02  2325   0.637E-01    0.187E-01
DAV:   6    -0.660389573883E+03    0.11521E-02   -0.38477E-02  2910   0.477E-01    0.377E-01
DAV:   7    -0.660388089932E+03    0.14840E-02   -0.22512E-03  1950   0.246E-01    0.274E-01
DAV:   8    -0.660387595411E+03    0.49452E-03   -0.10379E-02  1770   0.262E-01    0.666E-02
DAV:   9    -0.660387608325E+03   -0.12914E-04   -0.29330E-03  1905   0.217E-01    0.397E-02
DAV:  10    -0.660387529816E+03    0.78508E-04   -0.79637E-04  1695   0.124E-01
   1 F= -.66038753E+03 E0= -.66038753E+03  d E =-.536051E-24

  FREE ENERGIE OF THE ION-ELECTRON SYSTEM (eV)
  ---------------------------------------------------
  free  energy   TOTEN  =      -660.38752982 eV

  energy  without entropy=     -660.38752982  energy(sigma->0) =     -660.38752982

 dipolmoment           0.000000      0.000000     -0.047622 electrons x Angstroem

 POSITION                                       TOTAL-FORCE (eV/Angst)
 -----------------------------------------------------------------------------------
     12.59198     16.23591     21.25020         0.075250     -0.061621      0.086307
      7.20247      0.53497     20.82336        -0.143748      0.075570      0.036137
     11.82026     15.76779     19.80893        -0.027279     -0.101391     -0.050132
      8.05024      0.13046     20.44128         0.091008      0.094729     -0.059291
      6.80192     11.51766      8.75809         0.005377     -0.001880     -0.051780
      9.06175      3.22871      8.90265         0.045220     -0.036490     -0.033869
      4.73458      8.67750     10.06033        -0.001618      0.011914     -0.039441
      6.99027      0.47526     10.19485        -0.016924     -0.014237     -0.008088
      2.73957     10.31184     12.87373         0.086477     -0.067608     -0.035411
      4.99893      2.06475     12.91810        -0.004648     -0.038584      0.057552
      9.36997      7.60964     14.37726         0.010293      0.081689     -0.038093
      7.02438     15.83262     14.42163        -0.074846      0.024824     -0.019342
      7.39506      9.20332     17.08350        -0.011276     -0.003553      0.001033
      1.01800      0.98343     17.18186         0.003667     -0.016520     -0.005444
      5.33940      6.43961     18.37750        -0.050993      0.024440      0.058646
     11.60440     14.66063     18.60338         0.027799     -0.019290     -0.002587
      8.14184     13.11807      7.82682        -0.005832     -0.021652      0.019781
      8.35438      5.04265      7.89333        -0.014869     -0.006653      0.003526
      2.39274      2.34296      8.13717        -0.014747      0.024779      0.033336
      8.74953     10.28713      8.44221        -0.023135      0.009007      0.053917
      5.28561     13.29669      8.54472        -0.004880     -0.021352     -0.014357
      6.14186      7.43412      8.60056        -0.018721      0.014074      0.035706
      7.15430      2.14482      8.54927        -0.012355      0.011148     -0.021567
     10.05630     15.63579      8.60344         0.026857      0.011632      0.035303
      4.77831     10.47891      8.60507        -0.026207     -0.010292      0.011599
      3.21103      7.18611      9.09017         0.013702      0.034869     -0.003776
      1.79734      4.49464     10.07999         0.040796     -0.012681     -0.031317
      0.52955      1.48411     10.31934        -0.012403      0.008886     -0.026077
      7.63682     12.67582     10.51953        -0.010595      0.020284     -0.029205
      6.69904      9.87536     10.48757        -0.007020     -0.026818     -0.041040
      7.66608      4.20931     10.58944        -0.003995     -0.005584     -0.057496
      3.78710     15.19492     10.54428        -0.007727      0.003554     -0.031004
      5.04066      1.64546     10.59128         0.005042      0.011185     -0.046817
      2.64610      9.66623     10.65203         0.007308     -0.015166     -0.063097
      5.50832      6.78133     11.15244        -0.003197     -0.006571     -0.047567
      9.70639     15.25032     11.30014        -0.039725     -0.023741      0.114692
      4.10846     12.02676     11.82732        -0.052343      0.044014      0.031215
      4.14619      3.99515     12.05933         0.048409     -0.073784      0.089366
      7.12871      1.14092     12.44915        -0.053827      0.022717     -0.111009
      4.69151      9.16034     12.53941        -0.015770      0.026358     -0.001565
     10.00865     12.09292     12.56443         0.050974     -0.019465     -0.046300
      2.08301      6.66020     12.60682        -0.019956      0.017063      0.053429
      3.04699      0.90242     12.62364         0.006341     -0.001167      0.006805
      6.17165     14.60236     12.70397        -0.012958      0.041172      0.010554
      9.26564      9.27773     12.81061         0.030612      0.000708     -0.058947
      7.98320      6.23007     13.20907         0.002501      0.020635      0.013907
      6.38570      3.44433     14.08629         0.019560     -0.051605     -0.037032
      5.10326      0.39667     14.48475         0.007858     -0.001970     -0.017559
      3.59231     11.54210     14.59139         0.019756     -0.019308      0.014008
      2.66606      8.77198     14.67172         0.001621     -0.005601     -0.000005
      3.63004      3.01420     14.68854         0.013775     -0.021442     -0.047265
      8.41115     14.05154     14.73093        -0.029177      0.041733      0.006279
      1.02154      0.51406     14.75595         0.056726      0.018319     -0.007671
      7.24019      8.53348     14.84621         0.031679     -0.040119      0.139142
      1.56685      5.67925     15.23603        -0.055295      0.038681     -0.032375
      5.65549     14.11771     15.46804         0.053096     -0.007403     -0.046497
      8.76853     10.86890     15.87493        -0.017131     -0.014925      0.048455
      8.80195      2.88204     16.20637         0.018567      0.005051      0.053568
      3.08362      0.03408     16.59956        -0.027477      0.034197      0.037106
      9.34780      8.02368     16.73348        -0.023973      0.004805      0.004128
      5.99859     10.96206     16.72775         0.027628     -0.027594      0.034398
      6.75381      5.53032     16.66022        -0.025191      0.014081      0.088505
     11.73964     16.30552     16.78880         0.011915     -0.008135      0.067953
     10.79845     13.47357     16.78531         0.015997      0.024183      0.075728
      5.16115      8.20120     16.99201         0.072583     -0.006133      0.055137
      3.95613      5.15252     17.20879         0.002092      0.001220      0.054171
      2.50787      2.49218     18.18758         0.008878     -0.030148     -0.019107
      5.10322     15.72391     18.66270        -0.043847      0.032670     -0.003824
      8.38237     10.53793     18.63418         0.012439     -0.034314     -0.066242
      7.22727      7.54707     18.77291        -0.035184      0.025163     -0.048347
      8.30493      2.02920     18.84186         0.000508     -0.007086      0.000671
      4.50180     12.87218     18.75925        -0.038292      0.012719     -0.002025
      9.55649     15.84930     18.68556         0.003200      0.006408      0.039328
      3.31824      7.23355     19.18302         0.064040     -0.018017     -0.048822
      6.17790      4.63066     19.33296         0.000261      0.001217     -0.015502
     10.26469     13.02099     19.48407        -0.009990      0.025780     -0.021079
      4.85662      4.44774      8.99888         0.055218      0.069521     -0.072383
     10.92735     12.58503      9.23286        -0.035328      0.050152      0.027958
      6.90307     15.76083      9.74944         0.044241     -0.040353     -0.056489
      8.90650      7.46284     10.04365        -0.068160     -0.017899      0.018968
      0.83501      3.35764     13.08823         0.017952     -0.088943      0.078704
      6.90349     11.51302     13.38135        -0.077978     -0.114005      0.003229
     11.51631     14.63145     13.91401         0.060902      0.102219     -0.006234
      4.87804      6.31676     14.20713        -0.045598      0.131444     -0.077415
      5.48757      2.22346     17.23711         0.090708     -0.029016     -0.029572
      2.86198     10.42971     17.56476        -0.006325     -0.028817     -0.004641
      7.50064     13.56023     18.04018        -0.006191     -0.037208     -0.016229
      9.52025      5.20878     18.30546        -0.052102     -0.018675      0.050685
 -----------------------------------------------------------------------------------
    total drift:                               -0.086003      0.030152      0.002117
```

For NH₃ alone:

```
  FREE ENERGIE OF THE ION-ELECTRON SYSTEM (eV)
  ---------------------------------------------------
  free  energy   TOTEN  =       -20.19720939 eV

  energy  without entropy=      -20.19720939  energy(sigma->0) =      -20.19720939
```

So E = −660.3875 − (−639.3586) − (−20.1972) = −0.832 eV, against PET-MAD's −0.861. The largest force on the molecule's atoms is 0.17 eV/Å.

### Result

| Molecule | PET-MAD (eV) | DFT at that geometry, where checked (eV) | Closest contacts (Å) |
| --- | --- | --- | --- |
| CO₂ | −3.14 | −3.08 | C–O 1.31, O–O 2.23 |
| H₂O, split | −2.00 | −1.99 | H–O 0.98, O–Na 2.24 |
| H₂O | −0.86 | −0.92 | O–Na 2.38, H–Sb 2.45 |
| NH₃ | −0.86 | −0.83 | H–O 1.65, N–Na 2.50 |
| CO | −0.36 |  | O–Na 2.49, C–Na 2.54 |

DFT differs from PET-MAD by +0.06, +0.02, −0.06 and +0.03 eV. The largest in size, 0.06 eV, is taken as PET-MAD's error bar for the molecules that were checked.

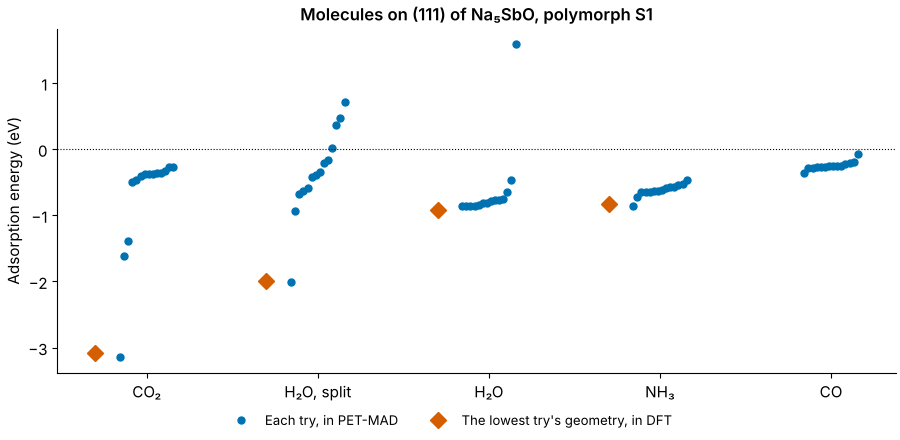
The adsorption energy at the end of each try that counts. Below zero the molecule is bound.

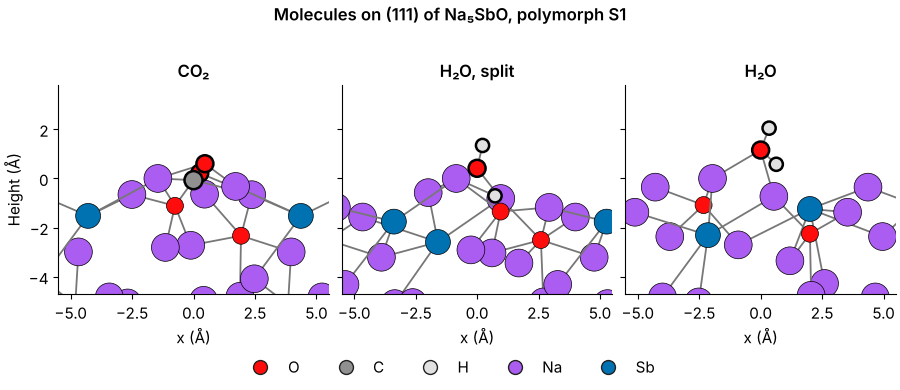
The geometries of the most strongly bound molecules in PET-MAD, seen along y, with a slice of the slab 7.2 Å deep. The molecule's atoms have heavy outlines and are drawn in front, and heights are from the face's outermost atom, which can lie outside the slice.

### Limits

These are static energies at 0 K for one molecule in each cell, with no zero-point energy or entropy. No barrier to splitting was calculated, and a search from random starts can miss the lowest site. Molecules with a spin, such as O₂, were left out, as PET-MAD has none.

## Native point defects in polymorph S1 of Na₅SbO

### The set-up

The host is state S1. Its space group is Pnma, with 28 atoms in its smallest cell.

Each defect is put in a supercell of 112 atoms, whose edges are 12.63, 13.42 and 15.89 Å and whose angles are 90.0°, 90.0° and 118.1°. A defect lies 12.63 Å from its nearest image. The supercell's vectors are the rows (0, −2, 0), (2, 1, 0) and (0, 0, 1) in the small cell's. The cell is held at the perfect crystal's size and shape, as suits a dilute defect, and all the atoms move, with no symmetry imposed.

The energies are from VASP in r²SCAN+rVV10, with plane waves to 420 eV and lighter PAW datasets than the crystal's own relaxation had, as is usual for supercells. The supercell has one k-point, (0.188, 0.187, −0.458), chosen so that the waves of the shortest lattice vectors are small there, which is meant to average a defect level's dispersion. A second point, (0.230, 0.062, 0.500), is used to measure the error of that choice. VASP's output for the small cell, with these settings, ended as follows.

```
       N       E                     dE             d eps       ncg     rms          rms(c)
...
DAV:   3    -0.216735484058E+03    0.15926E-01   -0.12220E-01  4920   0.131E+00    0.564E-01
DAV:   4    -0.216735409223E+03    0.74835E-04   -0.58043E-02  5310   0.574E-01    0.417E-01
DAV:   5    -0.216727104423E+03    0.83048E-02   -0.30326E-02  4920   0.554E-01    0.145E-01
DAV:   6    -0.216726114289E+03    0.99013E-03   -0.30150E-03  4665   0.162E-01    0.352E-02
DAV:   7    -0.216725372846E+03    0.74144E-03   -0.53861E-04  4770   0.693E-02    0.446E-02
DAV:   8    -0.216725421604E+03   -0.48759E-04   -0.52517E-05  4185   0.214E-02    0.201E-02
DAV:   9    -0.216725349249E+03    0.72355E-04   -0.33188E-05  3675   0.148E-02    0.400E-03
DAV:  10    -0.216725350440E+03   -0.11908E-05   -0.12315E-06  2670   0.466E-03
   1 F= -.21672535E+03 E0= -.21672535E+03  d E =-.181483E-27

  free  energy   TOTEN  =      -216.72535044 eV
  energy  without entropy=     -216.72535044  energy(sigma->0) =     -216.72535044
```

VASP's last iterations for it, and its energy in eV, were these.

```
       N       E                     dE             d eps       ncg     rms          rms(c)
DAV:   1    -0.866928373255E+03   -0.86693E+03   -0.21479E+00   792   0.282E+00    0.637E-01
DAV:   2    -0.866924677477E+03    0.36958E-02   -0.54073E-02   764   0.613E-01    0.419E-01
DAV:   3    -0.866921903625E+03    0.27739E-02   -0.18134E-02   900   0.246E-01    0.991E-02
DAV:   4    -0.866922355136E+03   -0.45151E-03   -0.46516E-03   640   0.135E-01    0.608E-02
DAV:   5    -0.866922298124E+03    0.57013E-04   -0.24531E-04   392   0.651E-02
   1 F= -.86692230E+03 E0= -.86692230E+03  d E =-.562974E-31

  free  energy   TOTEN  =      -866.92229812 eV
  energy  without entropy=     -866.92229812  energy(sigma->0) =     -866.92229812
```

With the second sampling of k, which measures the error of the first, it gave this.

```
   1 F= -.86690479E+03 E0= -.86690479E+03  d E =-.190906E-12
```

Its levels round the gap, in eV, were these.

```
 k-point     1 :       0.1880    0.1870   -0.4580
  band No.  band energies     occupation
    363       1.4042      2.00000
    364       1.4255      2.00000
    365       1.4326      2.00000
    366       1.4469      2.00000
    367       1.4941      2.00000
    368       1.5203      2.00000
    369       3.8079      0.00000
    370       3.8956      0.00000
    371       3.9792      0.00000
    372       4.0088      0.00000
    373       4.0140      0.00000
    374       4.0146      0.00000
```

It printed this electrostatic potential at each atom, as an electron's energy in eV. Its atoms are O 1 to 16, Na 17 to 96 and Sb 97 to 112.

```
       1 -74.8244       2 -74.8252       3 -74.8223       4 -74.8237       5 -74.8220
       6 -74.8228       7 -74.8278       8 -74.8263       9 -74.8232      10 -74.8254
      11 -74.8230      12 -74.8258      13 -74.8250      14 -74.8234      15 -74.8250
      16 -74.8221      17 -51.7611      18 -51.7619      19 -51.7606      20 -51.7630
      21 -52.1748      22 -52.1801      23 -52.1742      24 -52.1787      25 -52.1756
      26 -52.5498      27 -52.5510      28 -52.1799      29 -52.1747      30 -52.5504
      31 -52.5503      32 -52.1797      33 -51.7420      34 -51.7394      35 -51.7419
      36 -51.7392      37 -51.7608      38 -51.7625      39 -51.7601      40 -51.7626
      41 -52.1745      42 -52.1786      43 -52.1747      44 -52.1794      45 -52.1749
      46 -52.5503      47 -52.5509      48 -52.1797      49 -52.1760      50 -52.5496
      51 -52.5506      52 -52.1794      53 -51.7425      54 -51.7388      55 -51.7415
      56 -51.7405      57 -51.7606      58 -51.7627      59 -51.7609      60 -51.7620
      61 -52.1744      62 -52.1794      63 -52.1747      64 -52.1796      65 -52.1758
      66 -52.5504      67 -52.5504      68 -52.1798      69 -52.1754      70 -52.5496
      71 -52.5510      72 -52.1797      73 -51.7417      74 -51.7405      75 -51.7419
      76 -51.7398      77 -51.7603      78 -51.7637      79 -51.7609      80 -51.7630
      81 -52.1747      82 -52.1795      83 -52.1747      84 -52.1799      85 -52.1755
      86 -52.5498      87 -52.5502      88 -52.1792      89 -52.1754      90 -52.5505
      91 -52.5506      92 -52.1800      93 -51.7424      94 -51.7399      95 -51.7427
      96 -51.7392      97 -93.9730      98 -93.9740      99 -93.9733     100 -93.9737
     101 -93.9727     102 -93.9736     103 -93.9735     104 -93.9736     105 -93.9739
     106 -93.9738     107 -93.9734     108 -93.9739     109 -93.9736     110 -93.9737
     111 -93.9732     112 -93.9741
```

With these settings the largest force in the small cell was 0.053 eV/Å, so its atoms were relaxed again, which left 0.009 eV/Å on a 4×4×2 mesh. The perfect supercell's energy is −866.9223 eV, or −7.7404 eV per atom, against −216.7254/28 = −7.7402 from the small cell on that mesh. Defects are compared with the perfect supercell, and the second sampling shows how much of that difference cancels.

A defect's formation energy is

E_f = E_defect − E_perfect + E_corr − Σ n_i μ_i + q (E_v + E_F),

where n_i atoms of element i are added from a reservoir at the chemical potential μ_i, q is the defect's charge, E_v is the top of the valence band, E_F is the Fermi level above it, and E_corr removes what the charge owes to the cell's finite size. The sections that follow find each term.

### The band edges and the screening

These are the small cell's levels, in eV, at the k-points that hold the valence band's top and the conduction band's bottom.

```
 k-point     1 :       0.0000    0.0000    0.0000
  band No.  band energies     occupation
     89       1.3995      2.00000
     90       1.4394      2.00000
     91       1.5702      2.00000
     92       1.6045      2.00000
     93       2.9718      0.00000
     94       3.5565      0.00000
     95       3.6938      0.00000
     93       2.9717      0.00000
     94       3.5564      0.00000
     96       4.0211      0.00000
```

In the small cell the valence band's top is at 1.605 eV and the conduction band's bottom at 2.972 eV, from the cell's mean electrostatic potential. That is a gap of 1.37 eV, against 1.37 eV with the fuller PAW datasets and cutoff of the crystal's own relaxation.

A semilocal gap is too narrow, and it's mostly the edges that are wrong, while a localised level stays nearly put against the mean potential. So the edges were also calculated in HSE06, at the same geometry, and both functionals were given the same 3×3×1 mesh.

r²SCAN+rVV10 gave these levels at the two edges.

```
 k-point     1 :       0.0000    0.0000    0.0000
  band No.  band energies     occupation
     89       1.4049      2.00000
     90       1.4444      2.00000
     91       1.5761      2.00000
     92       1.6098      2.00000
     93       2.9735      0.00000
     94       3.5577      0.00000
     95       3.6952      0.00000
     96       4.0233      0.00000
```

HSE06 gave these levels at the two edges.

```
 k-point     1 :       0.0000    0.0000    0.0000
  band No.  band energies     occupation
     89       1.1516      2.00000
     90       1.1616      2.00000
     91       1.3471      2.00000
     92       1.3493      2.00000
     93       2.8653      0.00000
     94       3.5697      0.00000
     95       3.6983      0.00000
     96       3.9924      0.00000
```

| Edge on that mesh | r²SCAN+rVV10 (eV) | HSE06 (eV) | Shift (eV) |
|---|---|---|---|
| Valence top | 1.610 | 1.349 | −0.260 |
| Conduction bottom | 2.974 | 2.865 | −0.108 |

With those shifts E_v = 1.605 + (−0.260) = 1.344 eV, and the gap is 2.972 + (−0.108) − (1.344) = 1.52 eV. All Fermi levels and transition levels below are measured from this E_v. The defects' own energies stay those of r²SCAN+rVV10. Spin–orbit coupling is left out.

A charged defect is screened by both the electrons and the relaxed ions, so its correction needs the static permittivity.

The tensor is the one that DFT gave for this polymorph's dielectric response, and its principal values are 10.0, 12.8 and 13.8.

| Static permittivity | x | y | z |
|---|---|---|---|
| x | 13.81 | 0.00 | 0.00 |
| y | 0.00 | 10.02 | 0.00 |
| z | 0.00 | 0.00 | 12.77 |

### The chemical potentials

The potentials must add up to the crystal's energy, and mustn't be so high that another phase would grow instead. From the competing phases that the structure search had relaxed in its learned potential, those that bound this region were picked, with the pure elements, and calculated with the supercells' settings. Each takes the form that that potential puts lowest at 0 K, or a nearly equal one, so molecular elements are solids or lone molecules with no thermal energy. A phase whose cell had already been relaxed in DFT, for the crystal's stability, keeps that cell, and only its atoms move.

VASP's last line for each phase is this, with the cell that it's for.

```
O1Na2           1 F= -.16565079E+02 E0= -.16565079E+02  d E =-.131667E-28
Na12Sb4O12      1 F= -.25979245E+03 E0= -.25979245E+03  d E =-.105398E-36
Na18Sb6         1 F= -.22596486E+03 E0= -.22596486E+03  d E =-.144796E-24
Na1             1 F= -.32843967E+01 E0= -.32835532E+01  d E =-.168686E-02
Sb2             1 F= -.51086616E+02 E0= -.51086277E+02  d E =-.677286E-03
O2              1 F= -.11352063E+02 E0= -.11352063E+02  d E =-.307837E-23  mag=     2.0000
```

A phase's energy is its E0 over its atoms, and its formation energy is that less the pure elements' in the same proportions. For the crystal that is −7.7402 − (0.7143 × (−3.2836) + 0.1429 × (−25.5431) + 0.1429 × (−5.6760)) = −0.935 eV per atom.

| Phase | Space group | Energy (eV/atom) | Formation energy (eV/atom) | In the learned potential | Source |
|---|---|---|---|---|---|
| Na₂O | Fm-3m | −5.5217 | −1.441 | −1.399 | DFT |
| Na₃SbO₃ | I-43m | −9.2783 | −1.789 | −1.737 | DFT |
| Na₃Sb | P6_3/mmc | −9.4152 | −0.567 | −0.537 | DFT |
| Na | Im-3m | −3.2836 | 0.000 | 0.000 | DFT |
| Sb | R-3m | −25.5431 | 0.000 | 0.000 | DFT |
| O | a lone molecule | −5.6760 | 0.000 | 0.000 | DFT |
| Na₅SbO | Pnma | −7.7402 | −0.935 |  | DFT |

With these settings the crystal lies 6 meV per atom above a mixture of Na₂O and Na₃Sb, so no chemical potentials make it stable. A choice has to be made, and the one made here is to raise every other phase by those 6 meV per atom. The crystal then just touches that mixture, and the potentials can move only as far as the mixture's own can. This describes a metastable crystal that is kept from splitting, and a potential can exceed its pure element's by that much.

Writing Δμ for a potential less the pure element's, the crystal requires 0.7143 Δμ(Na) + 0.1429 Δμ(Sb) + 0.1429 Δμ(O) = −0.935 eV. The region's corners are these, in eV.

| Δμ(Na) | Δμ(Sb) | Δμ(O) | Phases that it touches |
|---|---|---|---|
| −0.44 | −0.91 | −3.41 | Na₂O, Na₃SbO₃, Na₃Sb |
| 0.01 | −2.26 | −4.32 | Na₂O, Na₃Sb, Na |

Two conditions are followed in full, each the mean of the corners at one extreme. O-rich, where the crystal touches Na₂O, Na₃SbO₃ and Na₃Sb, has Δμ = −0.44 eV for Na, −0.91 eV for Sb and −3.41 eV for O. O-poor, where the crystal touches Na₂O, Na₃Sb and Na, has Δμ = 0.01 eV for Na, −2.26 eV for Sb and −4.32 eV for O.

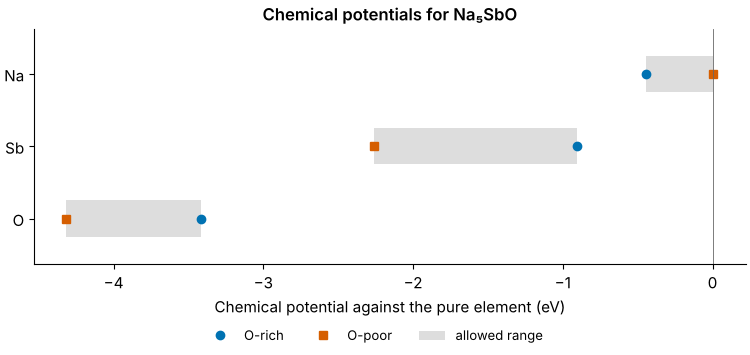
The range over which each element's chemical potential can vary, and its values under the two conditions that are used. The ranges aren't independent, since the potentials must add up to the crystal's own energy.

### Choosing each defect's site

The small cell has 5 distinct sites, and the widest corners of the atoms' Voronoi cells give 8 distinct voids. Its vectors are (5.921, 0.000, 0.000), (0.000, 6.313, 0.000) and (0.000, 0.000, 15.894) Å.

| Site | Fractional coordinates | In the small cell | Nearest atom (Å) |
|---|---|---|---|
| Na1 | 0.017 0.473 0.756 | 8 |  |
| Na2 | 0.189 0.993 0.077 | 8 |  |
| Na3 | 0.407 0.250 0.906 | 4 |  |
| Sb1 | 0.215 0.250 0.401 | 4 |  |
| O1 | 0.245 0.250 0.680 | 4 |  |
| void 1 | 0.243 0.250 0.193 | 4 | 2.47 |
| void 2 | 0.565 0.250 0.519 | 4 | 2.35 |
| void 3 | 0.232 0.250 0.257 | 4 | 2.29 |
| void 4 | 0.020 0.040 0.488 | 8 | 2.24 |
| void 5 | 0.055 0.250 0.160 | 4 | 2.24 |
| void 6 | 0.952 0.750 0.108 | 4 | 2.14 |
| void 7 | 0.395 0.250 0.040 | 4 | 2.12 |
| void 8 | 0.843 0.537 0.053 | 8 | 2.1 |

Every vacancy, interstitial and antisite was first relaxed, shaken and neutral, in the potential PET-MAD, with the far atoms held, and the lowest site of each kind went on to DFT. Cations and anions were put on one another's sites only where their electronegativities are close. Such a potential knows no charge states, so a charged defect may prefer another site. The table gives the energy that it returned for each, in eV, with a star where the relaxation hadn't ended. The perfect supercell's was −377.430.

| Defect | Sites | Chosen |
|---|---|---|
| Na vacancy | Na1 −374.864; Na2 −375.262; Na3 −375.260 | Na2 |
| Na interstitial | void 1 −377.823; void 2 −378.035; void 3 −377.790; void 4 −377.858*; void 5 −377.819; void 6 −378.031; void 7 −377.764; void 8 −378.026 | void 2 |
| Sb vacancy | Sb1 −369.239 | Sb1 |
| Sb interstitial | void 1 −379.863; void 2 −379.825*; void 3 −379.932; void 4 −379.772*; void 5 −379.969; void 6 −379.076; void 7 −380.029; void 8 −379.940 | void 7 |
| Sb-on-O antisite | O1 −371.097 | O1 |
| O vacancy | O1 −366.868 | O1 |
| O interstitial | void 1 −384.118; void 2 −385.283; void 3 −385.095; void 4 −384.968; void 5 −385.111; void 6 −384.062*; void 7 −384.944; void 8 −385.093 | void 2 |
| O-on-Sb antisite | Sb1 −378.332 | Sb1 |

Together these 31 relaxations took 1 min of wall time on 60 CPU cores.

### How a charged supercell is read

A charged supercell has a neutralising background, and its charge meets its own images. The correction is that of Kumagai and Oba: the energy of a point charge's lattice in the permittivity above is taken away, and so is q times the constant by which the potential at the far atoms differs from that point charge's. The scatter about that constant, to which strain, shifted layers and any carrier held far from the defect also add, goes into the error bar. One thing is added to their method. A host atom whose potential misses the far atoms' median by over 1.5 V, and five times their median miss, has usually changed its charge or its bonds. So it and its nearest neighbours aren't counted among the far atoms.

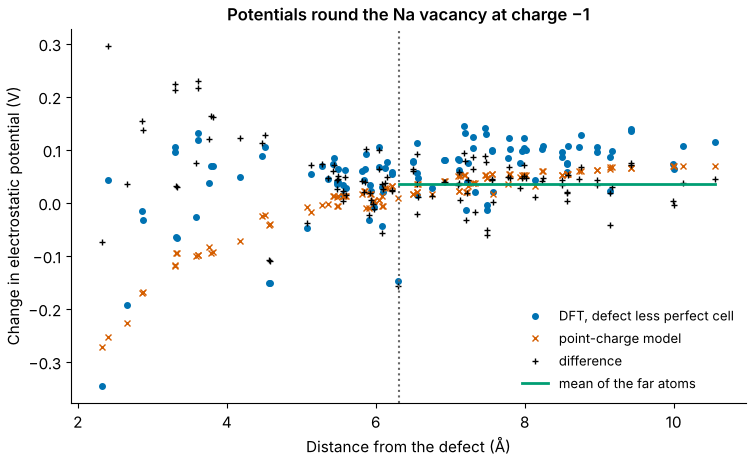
The change in potential at each atom round the Na vacancy at charge −1, against that of a screened point charge. Beyond the dotted line, at 6.31 Å, the difference averages 0.035 V and scatters by 0.034 V.

Each defect's orbitals are measured from the perfect supercell's highest filled level, 1.520 eV, after aligning the two cells' mean potentials. Those well inside its gap, which ends at 2.29 eV on this scale, are listed, with the last filled and first empty ones. That highest level isn't E_v, since the supercell's one k-point misses the true band edges. In the same functional those lie at 0.08 and 1.45 eV on this scale. Atoms are numbered as in each supercell.

An orbital spans 1/Σw² atoms, where w are its shares in the atoms' spheres. The perfect supercell's highest filled and lowest empty orbitals span 20.1 and 57.4. A carrier counts as gone to a band if its orbital spans over 40% as many atoms as that band's, and lies no more than 0.35 eV into the gap from it. If the orbital closely resembles the band's own, twice that depth is allowed. An orbital that spans at most 12 atoms, and is centred within 3.2 Å of the defect, always counts as the defect's own. So does one that is mostly on a single ion, or whose band's edge is itself a level of single ions.

### The defects, one by one

Each energy's error bar adds these in quadrature, in this order: its change with the second sampling of k, the charge times the scatter of the far atoms' potentials, and the energy that the optimiser still expected to gain, or that of the last three steps where a large force was left. The sum goes up to the next 0.01 eV, unless it's within 0.003 eV of the one below, and is never under 0.01 eV. In VASP's lines F is the free energy and E0 the energy without smearing, which is the one used, and the count of steps starts again whenever the program did. Each defect's first charges were guessed from its ions' nominal charges or valence electrons, and go up to three steps towards neutral or just past it. The cheaper defects at least got a further charge where the last had a half-filled level or lost a carrier to a band, and some a second start where two charges had relaxed to different structures. A transition level's error bar is found in the same way, from the difference of its two states' changes with k and from their other parts, over the change of charge.

The nominal charges, +1 for Na, −3 for Sb and −2 for O, balance the formula and choose the charges and dopants that are tried. They needn't be the ions' real ones.

#### The Na vacancy, on site Na2

##### Charge 0

VASP printed this energy after each step of the relaxation, in eV, and then these last iterations.

```
   1 F= -.86177474E+03 E0= -.86177471E+03  d E =-.637989E-04  mag=     1.0000
   1 F= -.86200191E+03 E0= -.86200135E+03  d E =-.862002E+03  mag=     1.0002
   2 F= -.86204376E+03 E0= -.86204201E+03  d E =-.862044E+03  mag=     0.9979
   3 F= -.86206349E+03 E0= -.86206200E+03  d E =-.862063E+03  mag=     0.9992
   4 F= -.86206985E+03 E0= -.86206840E+03  d E =-.862070E+03  mag=     0.9992
   5 F= -.86207438E+03 E0= -.86207285E+03  d E =-.862074E+03  mag=     0.9991
   6 F= -.86207581E+03 E0= -.86207432E+03  d E =-.862076E+03  mag=     0.9992
   7 F= -.86207722E+03 E0= -.86207572E+03  d E =-.862077E+03  mag=     0.9992
   8 F= -.86207801E+03 E0= -.86207650E+03  d E =-.862078E+03  mag=     0.9994
   9 F= -.86207897E+03 E0= -.86207746E+03  d E =-.862079E+03  mag=     0.9993
   1 F= -.86207958E+03 E0= -.86207806E+03  d E =-.303870E-02  mag=     0.9993

       N       E                     dE             d eps       ncg     rms          rms(c)
DAV:   1    -0.862086384487E+03   -0.86209E+03   -0.18097E+00  1710   0.243E+00    0.633E-01
DAV:   2    -0.862082561210E+03    0.38233E-02   -0.66346E-02  1620   0.734E-01    0.414E-01
DAV:   3    -0.862079422628E+03    0.31386E-02   -0.88896E-03  1815   0.283E-01    0.191E-01
DAV:   4    -0.862079719582E+03   -0.29695E-03   -0.94913E-03  1680   0.200E-01    0.108E-01
DAV:   5    -0.862079575376E+03    0.14421E-03   -0.17979E-03  1530   0.119E-01
   1 F= -.86207958E+03 E0= -.86207806E+03  d E =-.303870E-02  mag=     0.9993

  free  energy   TOTEN  =      -862.07957538 eV
  energy  without entropy=     -862.07653668  energy(sigma->0) =     -862.07805603
```

It started from PET-MAD's structure, with the bonds round one or two ions bent to hold the extra charge, slightly shaken. In 11 steps F fell by 0.30 eV, E0 ended at −862.0781 eV, and the largest force ended at 0.020 eV/Å. The cell's moment is 1.00 μB.

Its atoms are O 1 to 16, Na 17 to 95 and Sb 96 to 111. These are the relaxed atoms nearest to the defect, and any others that moved far or hold much spin, with the moments that VASP found in their spheres.

| Atom | From the defect (Å) | Offset x, y, z (Å) | Moved (Å) | Moment (μB) |
|---|---|---|---|---|
| Na49 | 2.33 | −1.86 1.39 −0.22 | 2.33 | 0.00 |
| Na47 | 2.43 | −1.97 −1.40 −0.22 | 0.44 | 0.00 |
| O6 | 2.63 | −2.12 0.01 1.56 | 0.20 | 0.01 |
| Na40 | 2.86 | −0.56 −1.35 2.46 | 0.18 | 0.00 |
| Na55 | 2.90 | −0.59 1.39 2.48 | 0.14 | 0.00 |
| Na51 | 3.31 | 1.22 −1.58 −2.64 | 0.13 | 0.00 |
| Na23 | 3.31 | 1.21 1.60 −2.63 | 0.12 | 0.00 |
| Sb101 | 3.31 | 0.75 −3.23 0.11 | 0.09 | 0.03 |
| Sb97 | 3.34 | 0.76 3.25 0.11 | 0.09 | 0.02 |
| Na54 | 3.59 | 2.29 1.42 2.37 | 0.04 | 0.00 |
| Na39 | 3.59 | 2.30 −1.38 2.38 | 0.02 | 0.00 |
| Sb103 | 3.63 | −1.82 0.01 −3.14 | 0.09 | 0.03 |
| O7 | 3.75 | 0.98 0.02 3.62 | 0.03 | 0.00 |
| Na87 | 3.77 | 3.46 −1.49 −0.25 | 0.08 | 0.00 |
| Na46 | 5.38 | −2.79 0.01 4.60 | 0.43 | 0.00 |

A neighbouring Na has moved into the emptied site, so the vacancy is now at that atom's old place, which needn't be an equivalent site. The distances here are measured from there.

VASP's levels round the last filled one were these, in eV.

```
 spin component 1
 k-point     1 :       0.1880    0.1870   -0.4580
  band No.  band energies     occupation
    360       1.3372      1.00000
    361       1.3509      1.00000
    362       1.3742      1.00000
    363       1.3856      1.00000
    364       1.4226      0.99999
    365       1.4342      0.99967
    366       3.7638      0.00000
    367       3.8698      0.00000
    368       3.9403      0.00000
    369       3.9570      0.00000
    370       4.0123      0.00000
    371       4.0921      0.00000
 spin component 2
 k-point     1 :       0.1880    0.1870   -0.4580
  band No.  band energies     occupation
    359       1.3575      1.00000
    360       1.3896      1.00000
    361       1.3921      1.00000
    362       1.4081      1.00000
    363       1.4259      0.99997
    364       1.4593      0.94799
    365       1.5053      0.05239
    366       3.7700      0.00000
    367       3.8840      0.00000
    368       3.9419      0.00000
    369       3.9607      0.00000
    370       4.0184      0.00000
```

The mean potential at the atoms differs from the perfect cell's so that +0.041 eV is added to each, and the perfect cell's highest filled level, 1.520 eV, is taken away. The shares are from VASP's projections on the atoms.

| Spin | Band | Level (eV) | Filling | Atoms spanned | Largest shares |
|---|---|---|---|---|---|
| up | 365 | −0.05 | 1.00 | 19.8 | Sb101 8%, Sb106 8%, Sb107 8% |
| up | 366 | 2.28 | 0.00 | 51.4 | Sb96 4%, Sb98 4%, Sb100 4% |
| down | 364 | −0.02 | 0.95 | 18.3 | Sb101 10%, Sb106 9%, Sb107 9% |
| down | 365 | 0.03 | 0.05 | 20.1 | Sb103 8%, Sb109 8%, Sb111 7% |

The orbital that holds the hole, or part of it, spans 20.1 atoms and lies near the valence band's edge, so the hole has gone to the band. From this start the defect doesn't localise that carrier, so this isn't counted as a charge state of its own. The carrier is taken as free, which leaves out any weaker binding.

##### Charge −1

VASP printed this energy after each step of the relaxation, in eV, and then these last iterations.

```
   1 F= -.85969104E+03 E0= -.85969104E+03  d E =-.435949E-12
   1 F= -.86016589E+03 E0= -.86016589E+03  d E =-.860166E+03
   2 F= -.86032434E+03 E0= -.86032434E+03  d E =-.860324E+03
   3 F= -.86038032E+03 E0= -.86038032E+03  d E =-.860380E+03
   4 F= -.86040886E+03 E0= -.86040886E+03  d E =-.860409E+03
   5 F= -.86042573E+03 E0= -.86042573E+03  d E =-.860426E+03
   6 F= -.86043913E+03 E0= -.86043913E+03  d E =-.860439E+03
   7 F= -.86045145E+03 E0= -.86045145E+03  d E =-.860451E+03
   8 F= -.86046825E+03 E0= -.86046825E+03  d E =-.860468E+03
   9 F= -.86047657E+03 E0= -.86047657E+03  d E =-.860477E+03
  10 F= -.86049174E+03 E0= -.86049174E+03  d E =-.860492E+03
  11 F= -.86050672E+03 E0= -.86050672E+03  d E =-.860507E+03
  12 F= -.86050325E+03 E0= -.86050325E+03  d E =-.860503E+03
  13 F= -.86051844E+03 E0= -.86051844E+03  d E =-.860518E+03
  14 F= -.86053426E+03 E0= -.86053426E+03  d E =-.860534E+03
  15 F= -.86054109E+03 E0= -.86054109E+03  d E =-.860541E+03
  16 F= -.86054835E+03 E0= -.86054835E+03  d E =-.860548E+03
  17 F= -.86055421E+03 E0= -.86055421E+03  d E =-.860554E+03
  18 F= -.86055745E+03 E0= -.86055745E+03  d E =-.860557E+03
  19 F= -.86055927E+03 E0= -.86055927E+03  d E =-.860559E+03
  20 F= -.86054641E+03 E0= -.86054641E+03  d E =-.860546E+03
  21 F= -.86056583E+03 E0= -.86056583E+03  d E =-.860566E+03
  22 F= -.86058114E+03 E0= -.86058114E+03  d E =-.860581E+03
  23 F= -.86057894E+03 E0= -.86057894E+03  d E =-.860579E+03
  24 F= -.86058522E+03 E0= -.86058522E+03  d E =-.860585E+03
  25 F= -.86057952E+03 E0= -.86057952E+03  d E =-.860580E+03
  26 F= -.86058739E+03 E0= -.86058739E+03  d E =-.860587E+03
  27 F= -.86058841E+03 E0= -.86058841E+03  d E =-.860588E+03
  28 F= -.86059148E+03 E0= -.86059148E+03  d E =-.860591E+03
   1 F= -.86059250E+03 E0= -.86059250E+03  d E =-.533600E-16

       N       E                     dE             d eps       ncg     rms          rms(c)
...
DAV:   3    -0.860590597865E+03    0.11128E-01   -0.42993E-02  1032   0.740E-01    0.400E-01
DAV:   4    -0.860593374186E+03   -0.27763E-02   -0.50428E-02   848   0.510E-01    0.232E-01
DAV:   5    -0.860592999329E+03    0.37486E-03   -0.82655E-03   752   0.269E-01    0.212E-01
DAV:   6    -0.860592619150E+03    0.38018E-03   -0.73682E-03   592   0.302E-01    0.899E-02
DAV:   7    -0.860592557055E+03    0.62095E-04   -0.28570E-03   600   0.122E-01    0.107E-01
DAV:   8    -0.860592503724E+03    0.53331E-04   -0.12594E-03   600   0.697E-02
   1 F= -.86059250E+03 E0= -.86059250E+03  d E =-.533600E-16

  free  energy   TOTEN  =      -860.59250372 eV
  energy  without entropy=     -860.59250372  energy(sigma->0) =     -860.59250372
```

At this charge every ion could keep its nominal one. It started from the perfect crystal's positions, slightly shaken. In 30 steps F fell by 0.90 eV, E0 ended at −860.5925 eV, and the largest force ended at 0.048 eV/Å. Its electrons are even in number, and this run had no unpaired spins.

Its atoms are O 1 to 16, Na 17 to 95 and Sb 96 to 111. These are the relaxed atoms nearest to the defect, and any others that moved far.

| Atom | From the defect (Å) | Offset x, y, z (Å) | Moved (Å) |
|---|---|---|---|
| Na49 | 2.32 | −1.87 1.36 −0.18 | 2.34 |
| Na47 | 2.41 | −1.93 −1.43 −0.17 | 0.46 |
| O6 | 2.66 | −2.09 −0.02 1.64 | 0.26 |
| Na55 | 2.86 | −0.51 1.37 2.46 | 0.21 |
| Na40 | 2.87 | −0.52 −1.39 2.46 | 0.20 |
| Na51 | 3.30 | 1.23 −1.57 −2.63 | 0.13 |
| Na23 | 3.31 | 1.22 1.59 −2.63 | 0.12 |
| Sb97 | 3.32 | 0.77 3.23 0.11 | 0.08 |
| Sb101 | 3.33 | 0.76 −3.24 0.11 | 0.09 |
| Sb103 | 3.59 | −1.79 −0.01 −3.11 | 0.08 |
| Na39 | 3.61 | 2.33 −1.40 2.38 | 0.03 |
| Na54 | 3.61 | 2.34 1.40 2.37 | 0.04 |
| O7 | 3.76 | 1.01 0.00 3.62 | 0.04 |
| Na87 | 3.79 | 3.47 −1.52 −0.25 | 0.08 |
| Na46 | 5.08 | −2.65 0.00 4.33 | 0.74 |

A neighbouring Na has moved into the emptied site, so the vacancy is now at that atom's old place, which needn't be an equivalent site. The distances here are measured from there.

VASP's levels round the last filled one were these, in eV.

```
 k-point     1 :       0.1880    0.1870   -0.4580
  band No.  band energies     occupation
    360       1.3765      2.00000
    361       1.3847      2.00000
    362       1.3998      2.00000
    363       1.4219      2.00000
    364       1.4606      2.00000
    365       1.4895      2.00000
    366       3.7636      0.00000
    367       3.8648      0.00000
    368       3.9343      0.00000
    369       3.9453      0.00000
    370       3.9956      0.00000
    371       4.0800      0.00000
```

The mean potential at the atoms differs from the perfect cell's so that +0.052 eV is added to each, and the perfect cell's highest filled level, 1.520 eV, is taken away. The shares are from VASP's projections on the atoms.

| Band | Level (eV) | Filling | Atoms spanned | Largest shares |
|---|---|---|---|---|
| 365 | 0.02 | 1.00 | 18.9 | Sb103 11%, Sb106 8%, Sb101 8% |
| 366 | 2.30 | 0.00 | 51.4 | Sb96 4%, Sb100 4%, Sb110 4% |

VASP's potentials at the atoms were these, in eV.

```
       1 -74.9227       2 -74.8534       3 -74.8419       4 -74.9089       5 -74.9224
       6 -74.6308       7 -74.8656       8 -74.8995       9 -74.9305      10 -74.8451
      11 -74.7791      12 -74.9506      13 -74.9263      14 -74.8727      15 -74.9087
      16 -74.9245      17 -51.8625      18 -51.8928      19 -51.7822      20 -51.7903
      21 -52.2192      22 -52.2360      23 -52.2695      24 -52.2755      25 -52.2780
      26 -52.6551      27 -52.6244      28 -52.2486      29 -52.2572      30 -52.4022
      31 -52.6783      32 -52.1945      33 -51.7888      34 -51.8023      35 -51.7756
      36 -51.8018      37 -51.7755      38 -51.8047      39 -51.8776      40 -51.7304
      41 -52.2168      42 -52.2088      43 -52.2792      44 -52.2605      45 -52.6379
      46 -52.5032      47 -52.2221      48 -52.2389      49 -52.2038      50 -52.6552
      51 -52.2841      52 -51.8643      53 -51.8844      54 -51.8723      55 -51.7249
      56 -51.8896      57 -51.8206      58 -51.6099      59 -51.7486      60 -52.1748
      61 -52.1661      62 -52.2561      63 -52.2439      64 -52.2804      65 -52.6270
      66 -52.6575      67 -52.1715      68 -52.1706      69 -52.6407      70 -52.6871
      71 -52.2191      72 -51.8193      73 -51.8634      74 -51.5915      75 -51.7786
      76 -51.8258      77 -51.8619      78 -51.8170      79 -51.8312      80 -52.2439
      81 -52.2660      82 -52.2107      83 -52.2755      84 -52.2479      85 -52.6293
      86 -52.6092      87 -52.2485      88 -52.2717      89 -52.5178      90 -52.6902
      91 -52.2410      92 -51.8827      93 -51.8149      94 -51.8547      95 -51.8440
      96 -94.0279      97 -93.9101      98 -94.0811      99 -94.0481     100 -94.0299
     101 -93.9079     102 -94.0488     103 -93.9468     104 -94.0537     105 -94.0034
     106 -93.9948     107 -94.0171     108 -94.0538     109 -93.9933     110 -94.0880
     111 -94.0280
```

The point-charge model gives +0.125 eV for the images. Beyond 6.31 Å the 58 far atoms' potentials differ from the model's by +0.035 V, with a scatter of 0.034 V. So E_corr = 0.125 − (−1)(0.035) = +0.161 eV.

E_defect − E_perfect = −860.5925 − (−866.9223) = 6.330 eV.

With the second sampling of k the same atoms gave this.

```
   1 F= -.86057392E+03 E0= -.86057392E+03  d E =-.593486E-22
```

There the difference is −860.5739 − (−866.9048) = 6.331 eV. The error bar is √(0.001² + 0.034² + 0.002²), which is rounded to 0.04 eV.

Against the pure elements, with E_F = 0, E_f = 6.330 + (0.161) + (−3.284) + (−1)(1.344) = 1.86 ± 0.04 eV. It becomes 1.86 + (−0.44) = 1.42 eV when O-rich and 1.86 + (0.01) = 1.87 eV when O-poor.

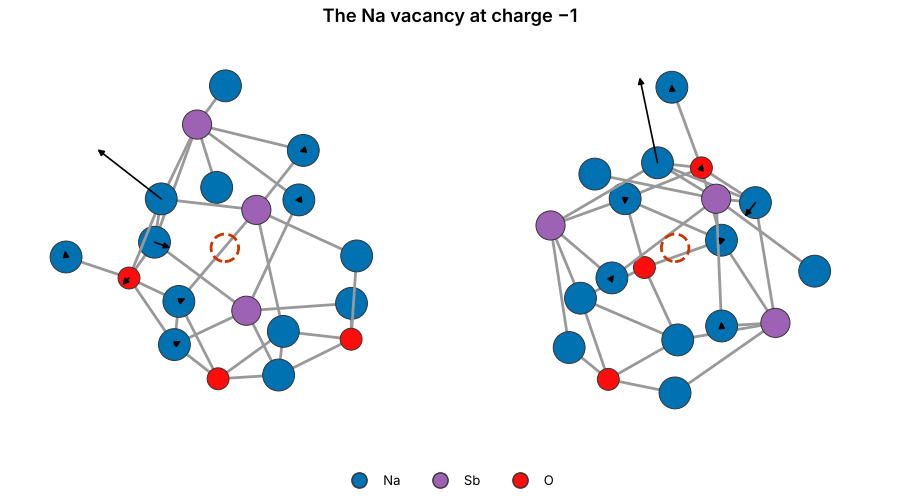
The relaxed atoms within 4.6 Å of the Na vacancy at charge −1, in two views. The dashed ring is the empty site, to which the vacancy has hopped. An arrow starts at an atom's new place and shows the move that brought it there, at true scale, where that is over 0.1 Å.

##### Its transition levels

Only charge −1 counts as a state of its own, so no level is found.

#### The Na interstitial, from void 2

##### Charge +1

VASP printed this energy after each step of the relaxation, in eV, and then these last iterations.

```
   1 F= -.87196620E+03 E0= -.87196620E+03  d E =-.496342E-18
   1 F= -.87203136E+03 E0= -.87203136E+03  d E =-.872031E+03
   2 F= -.87205365E+03 E0= -.87205365E+03  d E =-.872054E+03
   3 F= -.87206310E+03 E0= -.87206310E+03  d E =-.872063E+03
   4 F= -.87206715E+03 E0= -.87206715E+03  d E =-.872067E+03
   5 F= -.87206942E+03 E0= -.87206942E+03  d E =-.872069E+03
   6 F= -.87207058E+03 E0= -.87207058E+03  d E =-.872071E+03
   1 F= -.87207150E+03 E0= -.87207150E+03  d E =-.252390E-20

       N       E                     dE             d eps       ncg     rms          rms(c)
DAV:   1    -0.872077748545E+03   -0.87208E+03   -0.22858E+00   855   0.310E+00    0.705E-01
DAV:   2    -0.872075274737E+03    0.24738E-02   -0.85701E-02   795   0.870E-01    0.465E-01
DAV:   3    -0.872071085172E+03    0.41896E-02   -0.10285E-02   960   0.328E-01    0.200E-01
DAV:   4    -0.872071539125E+03   -0.45395E-03   -0.13098E-02   810   0.254E-01    0.112E-01
DAV:   5    -0.872071573489E+03   -0.34364E-04   -0.27055E-03   765   0.151E-01    0.109E-01
DAV:   6    -0.872071498668E+03    0.74821E-04   -0.16896E-03   585   0.182E-01
   1 F= -.87207150E+03 E0= -.87207150E+03  d E =-.252390E-20

  free  energy   TOTEN  =      -872.07149867 eV
  energy  without entropy=     -872.07149867  energy(sigma->0) =     -872.07149867
```

At this charge every ion could keep its nominal one. It started from PET-MAD's structure, slightly shaken. In 8 steps F fell by 0.11 eV, E0 ended at −872.0715 eV, and the largest force ended at 0.027 eV/Å. Its electrons are even in number, and this run had no unpaired spins.

Its atoms are O 1 to 16, Na 17 to 97 and Sb 98 to 113. These are the relaxed atoms nearest to the defect, and any others that moved far.

| Atom | From the defect (Å) | Offset x, y, z (Å) | Moved (Å) |
|---|---|---|---|
| Na97 (the defect's) | 0.00 | 0.00 0.00 0.00 |  |
| O5 | 2.24 | −1.71 −0.02 1.45 | 0.10 |
| Na44 | 2.56 | −1.75 1.86 −0.02 | 0.57 |
| Na45 | 2.58 | −1.74 −1.90 −0.01 | 0.56 |
| Na51 | 2.66 | 2.66 −0.02 −0.03 | 0.47 |
| Na38 | 3.02 | −0.13 1.43 2.66 | 0.13 |
| Na54 | 3.05 | −0.13 −1.47 2.67 | 0.13 |
| Na42 | 3.22 | 0.91 1.63 −2.62 | 0.07 |
| Na29 | 3.24 | 0.91 −1.69 −2.61 | 0.09 |
| Sb104 | 3.35 | 1.41 3.03 0.24 | 0.15 |
| Sb102 | 3.36 | −1.86 −0.02 −2.80 | 0.10 |
| Sb100 | 3.39 | 1.42 −3.07 0.25 | 0.13 |
| Na71 | 3.81 | −3.80 −0.02 0.16 | 0.11 |
| O8 | 3.97 | 1.25 −0.02 3.77 | 0.02 |

VASP's levels round the last filled one were these, in eV.

```
 k-point     1 :       0.1880    0.1870   -0.4580
  band No.  band energies     occupation
    366       1.4635      2.00000
    367       1.4742      2.00000
    368       1.4863      2.00000
    369       1.5034      2.00000
    370       1.5371      2.00000
    371       1.5726      2.00000
    372       3.8176      0.00000
    373       3.9176      0.00000
    374       3.9648      0.00000
    375       4.0202      0.00000
    376       4.0758      0.00000
    377       4.0945      0.00000
```

The mean potential at the atoms differs from the perfect cell's so that −0.044 eV is added to each, and the perfect cell's highest filled level, 1.520 eV, is taken away. The shares are from VASP's projections on the atoms.

| Band | Level (eV) | Filling | Atoms spanned | Largest shares |
|---|---|---|---|---|
| 371 | 0.01 | 1.00 | 19.8 | Sb111 8%, Sb109 8%, Sb113 8% |
| 372 | 2.25 | 0.00 | 41.6 | Sb100 5%, Sb104 5%, Sb98 4% |

VASP's potentials at the atoms were these, in eV.

```
       1 -74.8398       2 -74.7451       3 -74.7519       4 -74.7634       5 -75.1256
       6 -74.7570       7 -74.7607       8 -74.7687       9 -74.8313      10 -74.7137
      11 -74.7680      12 -74.7791      13 -74.8118      14 -74.7108      15 -74.7614
      16 -74.7079      17 -51.6920      18 -51.7047      19 -51.6230      20 -51.6255
      21 -52.0731      22 -52.1419      23 -52.0718      24 -52.2266      25 -52.2164
      26 -52.4596      27 -52.5376      28 -52.0776      29 -52.0400      30 -52.4524
      31 -52.7086      32 -52.0813      33 -51.6826      34 -51.6946      35 -51.6651
      36 -51.7211      37 -51.8849      38 -51.8003      39 -51.6662      40 -51.7153
      41 -52.0817      42 -52.0509      43 -52.0669      44 -52.5648      45 -52.5615
      46 -52.4576      47 -52.5405      48 -52.0711      49 -52.1228      50 -52.4609
      51 -52.5679      52 -52.0701      53 -51.8734      54 -51.8019      55 -51.6338
      56 -51.6363      57 -51.7238      58 -51.7267      59 -51.7112      60 -51.6727
      61 -52.0639      62 -52.1318      63 -52.1043      64 -52.1645      65 -52.1746
      66 -52.4496      67 -52.5451      68 -52.0653      69 -52.1080      70 -52.4223
      71 -52.6700      72 -52.0877      73 -51.7206      74 -51.6851      75 -51.6777
      76 -51.6374      77 -51.7277      78 -51.5935      79 -51.6724      80 -51.6402
      81 -52.0574      82 -52.1129      83 -52.0336      84 -52.2769      85 -52.2808
      86 -52.4492      87 -52.5393      88 -52.0666      89 -52.1157      90 -52.4211
      91 -52.5370      92 -52.0312      93 -51.7136      94 -51.5962      95 -51.7057
      96 -51.6565      97 -52.9349      98 -93.9392      99 -93.8575     100 -94.0473
     101 -93.8901     102 -94.0067     103 -93.8812     104 -94.0466     105 -93.8861
     106 -93.9469     107 -93.8756     108 -93.9632     109 -93.8640     110 -93.9360
     111 -93.8511     112 -93.9547     113 -93.8653
```

The point-charge model gives +0.125 eV for the images. Beyond 6.31 Å the 64 far atoms' potentials differ from the model's by −0.039 V, with a scatter of 0.041 V. So E_corr = 0.125 − (+1)(−0.039) = +0.164 eV.

E_defect − E_perfect = −872.0715 − (−866.9223) = −5.149 eV.

With the second sampling of k the same atoms gave this.

```
   1 F= -.87205166E+03 E0= -.87205166E+03  d E =-.140283E-28
```

There the difference is −872.0517 − (−866.9048) = −5.147 eV. The error bar is √(0.002² + 0.041² + 0.002²), which is rounded to 0.04 eV.

Against the pure elements, with E_F = 0, E_f = −5.149 + (0.164) − (−3.284) + (+1)(1.344) = −0.36 ± 0.04 eV. It becomes −0.36 − (−0.44) = 0.09 eV when O-rich and −0.36 − (0.01) = −0.36 eV when O-poor.

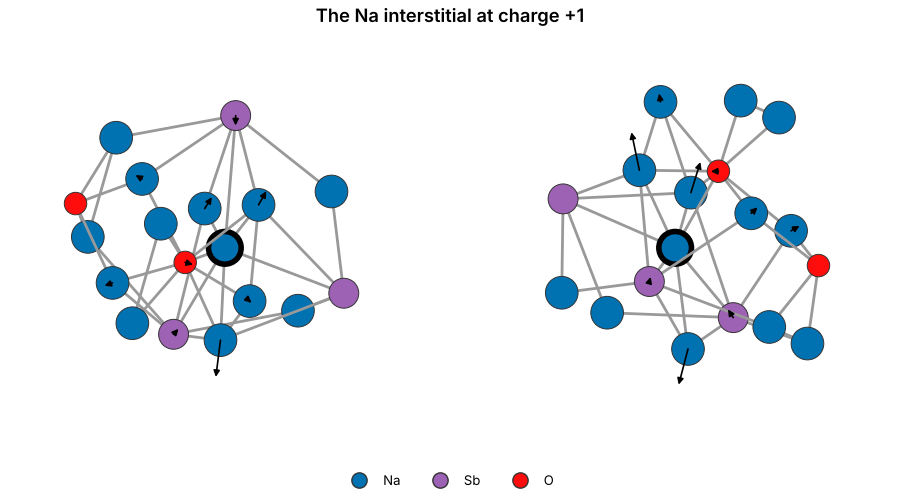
The relaxed atoms within 4.4 Å of the Na interstitial at charge +1, in two views. The defect's own atom has a thick black ring. An arrow starts at an atom's new place and shows the move that brought it there, 2 times enlarged, where that is over 0.1 Å.

##### Charge 0

VASP printed this energy after each step of the relaxation, in eV, and then these last iterations.

```
   1 F= -.86808461E+03 E0= -.86808461E+03  d E =-.105920E-05  mag=     1.0001
   1 F= -.86830627E+03 E0= -.86830627E+03  d E =-.868306E+03  mag=     1.0000
   2 F= -.86837370E+03 E0= -.86837370E+03  d E =-.868374E+03  mag=     1.0000
   3 F= -.86839735E+03 E0= -.86839735E+03  d E =-.868397E+03  mag=     1.0000
   4 F= -.86840695E+03 E0= -.86840695E+03  d E =-.868407E+03  mag=     1.0000
   5 F= -.86841049E+03 E0= -.86841049E+03  d E =-.868410E+03  mag=     1.0000
   6 F= -.86841195E+03 E0= -.86841195E+03  d E =-.868412E+03  mag=     1.0000
   7 F= -.86841301E+03 E0= -.86841301E+03  d E =-.868413E+03  mag=     1.0000
   1 F= -.86841403E+03 E0= -.86841403E+03  d E =-.381705E-22  mag=     1.0000

       N       E                     dE             d eps       ncg     rms          rms(c)
DAV:   1    -0.868426381771E+03   -0.86843E+03   -0.34069E+00  1680   0.342E+00    0.868E-01
DAV:   2    -0.868421183584E+03    0.51982E-02   -0.12204E-01  1665   0.956E-01    0.569E-01
DAV:   3    -0.868414315312E+03    0.68683E-02   -0.16165E-02  1845   0.377E-01    0.243E-01
DAV:   4    -0.868414197867E+03    0.11744E-03   -0.16472E-02  1650   0.292E-01    0.115E-01
DAV:   5    -0.868414139367E+03    0.58500E-04   -0.37254E-03  1635   0.161E-01    0.919E-02
DAV:   6    -0.868414025308E+03    0.11406E-03   -0.19635E-03  1200   0.151E-01
   1 F= -.86841403E+03 E0= -.86841403E+03  d E =-.381705E-22  mag=     1.0000

  free  energy   TOTEN  =      -868.41402531 eV
  energy  without entropy=     -868.41402531  energy(sigma->0) =     -868.41402531
```

It has 1 electron more than the nominal charges would give. It started from PET-MAD's structure, with the bonds round one or two ions bent to hold the extra charge, slightly shaken. In 9 steps F fell by 0.33 eV, E0 ended at −868.4140 eV, and the largest force ended at 0.023 eV/Å. The cell's moment is 1.00 μB.

Its atoms are O 1 to 16, Na 17 to 97 and Sb 98 to 113. These are the relaxed atoms nearest to the defect, and any others that moved far or hold much spin, with the moments that VASP found in their spheres.

| Atom | From the defect (Å) | Offset x, y, z (Å) | Moved (Å) | Moment (μB) |
|---|---|---|---|---|
| Na97 (the defect's) | 0.00 | 0.00 0.00 0.00 |  | 0.02 |
| O5 | 2.25 | −1.72 0.00 1.45 | 0.11 | 0.00 |
| Na45 | 2.57 | −1.73 −1.91 0.00 | 0.58 | 0.00 |
| Na44 | 2.57 | −1.72 1.92 0.00 | 0.58 | 0.00 |
| Na51 | 2.68 | 2.68 0.01 −0.02 | 0.46 | 0.02 |
| Na54 | 3.02 | −0.10 −1.44 2.65 | 0.11 | 0.00 |
| Na38 | 3.02 | −0.10 1.44 2.65 | 0.11 | 0.00 |
| Na42 | 3.19 | 0.95 1.64 −2.57 | 0.02 | 0.00 |
| Na29 | 3.20 | 0.94 −1.66 −2.57 | 0.05 | 0.00 |
| Sb100 | 3.33 | 1.45 −2.98 0.26 | 0.18 | 0.01 |
| Sb104 | 3.34 | 1.44 3.00 0.26 | 0.19 | 0.01 |
| Sb102 | 3.37 | −1.85 0.00 −2.81 | 0.09 | 0.00 |
| Na71 | 3.78 | −3.78 0.00 0.15 | 0.11 | 0.00 |
| O8 | 4.00 | 1.26 0.00 3.80 | 0.05 | 0.00 |

VASP's levels round the last filled one were these, in eV.

```
 spin component 1
 k-point     1 :       0.1880    0.1870   -0.4580
  band No.  band energies     occupation
    367       1.4419      1.00000
    368       1.4587      1.00000
    369       1.4731      1.00000
    370       1.5265      1.00000
    371       1.5500      1.00000
    372       3.5561      1.00000
    373       3.8523      0.00000
    374       3.9256      0.00000
    375       4.0054      0.00000
    376       4.0187      0.00000
    377       4.0325      0.00000
    378       4.2081      0.00000
 spin component 2
 k-point     1 :       0.1880    0.1870   -0.4580
  band No.  band energies     occupation
    366       1.4314      1.00000
    367       1.4471      1.00000
    368       1.4631      1.00000
    369       1.4783      1.00000
    370       1.5342      1.00000
    371       1.5538      1.00000
    372       3.8475      0.00000
    373       3.9293      0.00000
    374       4.0098      0.00000
    375       4.0258      0.00000
    376       4.0434      0.00000
    377       4.1468      0.00000
```

The mean potential at the atoms differs from the perfect cell's so that −0.035 eV is added to each, and the perfect cell's highest filled level, 1.520 eV, is taken away. The shares are from VASP's projections on the atoms.

| Spin | Band | Level (eV) | Filling | Atoms spanned | Largest shares |
|---|---|---|---|---|---|
| up | 372 | 2.00 | 1.00 | 18.5 | Na31 14%, Sb104 8%, Sb100 8% |
| up | 373 | 2.30 | 0.00 | 56.3 | Sb101 4%, Sb105 4%, Sb103 4% |
| down | 371 | 0.00 | 1.00 | 19.5 | Sb111 8%, Sb113 8%, Sb98 8% |
| down | 372 | 2.29 | 0.00 | 55.1 | Sb101 4%, Sb99 4%, Sb105 4% |

E_defect − E_perfect = −868.4140 − (−866.9223) = −1.492 eV.

With the second sampling of k the same atoms gave this.

```
   1 F= -.86841879E+03 E0= -.86841879E+03  d E =-.518442E-12  mag=     1.0003
```

There the difference is −868.4188 − (−866.9048) = −1.514 eV. The error bar is √(0.022² + 0.001²), which is rounded to 0.02 eV.

Against the pure elements, with E_F = 0, E_f = −1.492 − (−3.284) = 1.79 ± 0.02 eV. It becomes 1.79 − (−0.44) = 2.24 eV when O-rich and 1.79 − (0.01) = 1.79 eV when O-poor.

##### Charge −1

VASP printed this energy after each step of the relaxation, in eV, and then these last iterations.

```
   1 F= -.86436041E+03 E0= -.86436030E+03  d E =-.215062E-03
   1 F= -.86443571E+03 E0= -.86443564E+03  d E =-.864436E+03
   2 F= -.86445673E+03 E0= -.86445666E+03  d E =-.864457E+03
   3 F= -.86446765E+03 E0= -.86446759E+03  d E =-.864468E+03
   4 F= -.86447198E+03 E0= -.86447190E+03  d E =-.864472E+03
   5 F= -.86447425E+03 E0= -.86447417E+03  d E =-.864474E+03
   6 F= -.86447527E+03 E0= -.86447519E+03  d E =-.864475E+03
   1 F= -.86447650E+03 E0= -.86447642E+03  d E =-.145724E-03
   1 F= -.86446335E+03 E0= -.86446329E+03  d E =-.116203E-03
   1 F= -.86447710E+03 E0= -.86447703E+03  d E =-.140813E-03

       N       E                     dE             d eps       ncg     rms          rms(c)
...
DAV:   6    -0.864478461358E+03    0.29461E-02   -0.39949E-02   720   0.490E-01    0.208E-01
DAV:   7    -0.864478318342E+03    0.14302E-03   -0.97748E-03   600   0.185E-01    0.207E-01
DAV:   8    -0.864478973102E+03   -0.65476E-03   -0.53970E-03   690   0.167E-01    0.296E-01
DAV:   9    -0.864477279756E+03    0.16933E-02   -0.63130E-03   750   0.180E-01    0.150E-01
DAV:  10    -0.864477253997E+03    0.25759E-04   -0.32725E-03   570   0.765E-02    0.932E-02
DAV:  11    -0.864477096964E+03    0.15703E-03   -0.15889E-03   660   0.684E-02
   1 F= -.86447710E+03 E0= -.86447703E+03  d E =-.140813E-03

  free  energy   TOTEN  =      -864.47709696 eV
  energy  without entropy=     -864.47695615  energy(sigma->0) =     -864.47702656
```

It started from PET-MAD's structure, slightly shaken. In 10 steps F fell by 0.12 eV, E0 ended at −864.4770 eV, and the largest force ended at 0.028 eV/Å. Its electrons are even in number, and this run had no unpaired spins.

Its atoms are O 1 to 16, Na 17 to 97 and Sb 98 to 113. These are the relaxed atoms nearest to the defect, and any others that moved far.

| Atom | From the defect (Å) | Offset x, y, z (Å) | Moved (Å) |
|---|---|---|---|
| Na97 (the defect's) | 0.00 | 0.00 0.00 0.00 |  |
| O5 | 2.25 | −1.73 −0.03 1.44 | 0.10 |
| Na44 | 2.55 | −1.74 1.86 −0.02 | 0.55 |
| Na45 | 2.58 | −1.73 −1.92 −0.01 | 0.55 |
| Na51 | 2.68 | 2.68 −0.02 −0.07 | 0.51 |
| Na38 | 3.01 | −0.13 1.43 2.64 | 0.11 |
| Na54 | 3.01 | −0.12 −1.47 2.62 | 0.10 |
| Na29 | 3.19 | 0.87 −1.68 −2.57 | 0.06 |
| Na42 | 3.20 | 0.91 1.62 −2.61 | 0.05 |
| Sb104 | 3.36 | 1.44 3.03 0.25 | 0.13 |
| Sb100 | 3.39 | 1.45 −3.05 0.25 | 0.12 |
| Sb102 | 3.40 | −1.91 −0.02 −2.81 | 0.09 |
| Na71 | 3.82 | −3.82 −0.04 0.13 | 0.12 |
| O8 | 3.97 | 1.23 −0.02 3.77 | 0.03 |

VASP's levels round the last filled one were these, in eV.

```
 k-point     1 :       0.1880    0.1870   -0.4580
  band No.  band energies     occupation
    367       1.4421      2.00000
    368       1.4581      2.00000
    369       1.4719      2.00000
    370       1.5175      2.00000
    371       1.5468      2.00000
    372       3.7917      1.99856
    373       3.8818      0.00144
    374       3.9238      0.00000
    375       3.9970      0.00000
    376       4.0118      0.00000
    377       4.0228      0.00000
    378       4.2325      0.00000
```

The mean potential at the atoms differs from the perfect cell's so that −0.033 eV is added to each, and the perfect cell's highest filled level, 1.520 eV, is taken away. The shares are from VASP's projections on the atoms.

| Band | Level (eV) | Filling | Atoms spanned | Largest shares |
|---|---|---|---|---|
| 372 | 2.24 | 1.00 | 51.7 | Sb100 5%, Sb104 5%, Sb98 4% |
| 373 | 2.33 | 0.00 | 52.3 | Sb101 4%, Sb105 4%, Na31 4% |

The orbital that holds the electron, or part of it, spans 51.7 atoms and lies near the conduction band's edge, so the electron has gone to the band. From this start the defect doesn't localise that carrier, so this isn't counted as a charge state of its own. The carrier is taken as free, which leaves out any weaker binding.

##### Its transition levels

Of these states, that at +1 is lowest for every Fermi level in the gap.

#### The Sb vacancy, on site Sb1

##### Charge +3

VASP printed this energy after each step of the relaxation, in eV, and then these last iterations.

```
   1 F= -.84341381E+03 E0= -.84340900E+03  d E =-.961128E-02
   1 F= -.84425362E+03 E0= -.84425362E+03  d E =-.844254E+03
   2 F= -.84449606E+03 E0= -.84449606E+03  d E =-.844496E+03
   3 F= -.84455133E+03 E0= -.84455133E+03  d E =-.844551E+03
   4 F= -.84457054E+03 E0= -.84457054E+03  d E =-.844571E+03
   5 F= -.84458262E+03 E0= -.84458262E+03  d E =-.844583E+03
   6 F= -.84458778E+03 E0= -.84458778E+03  d E =-.844588E+03
   7 F= -.84459010E+03 E0= -.84459010E+03  d E =-.844590E+03
   8 F= -.84459256E+03 E0= -.84459256E+03  d E =-.844593E+03
   1 F= -.84459373E+03 E0= -.84459373E+03  d E =-.118603E-17

       N       E                     dE             d eps       ncg     rms          rms(c)
...
DAV:   5    -0.844594790006E+03   -0.35913E-03   -0.22035E-02   776   0.341E-01    0.285E-01
DAV:   6    -0.844594239919E+03    0.55009E-03   -0.22973E-02   608   0.375E-01    0.142E-01
DAV:   7    -0.844594253331E+03   -0.13412E-04   -0.51701E-03   536   0.171E-01    0.153E-01
DAV:   8    -0.844593986204E+03    0.26713E-03   -0.12511E-03   608   0.949E-02    0.141E-01
DAV:   9    -0.844593720602E+03    0.26560E-03   -0.51452E-03   592   0.109E-01    0.829E-02
DAV:  10    -0.844593730067E+03   -0.94657E-05   -0.10983E-03   520   0.655E-02
   1 F= -.84459373E+03 E0= -.84459373E+03  d E =-.118603E-17

  free  energy   TOTEN  =      -844.59373007 eV
  energy  without entropy=     -844.59373007  energy(sigma->0) =     -844.59373007
```

It started from the perfect crystal's positions, slightly shaken. In 10 steps F fell by 1.18 eV, E0 ended at −844.5937 eV, and the largest force ended at 0.030 eV/Å. Its electrons are even in number, and this run had no unpaired spins.

Its atoms are O 1 to 16, Na 17 to 96 and Sb 97 to 111. These are the relaxed atoms nearest to the defect, and any others that moved far.

| Atom | From the defect (Å) | Offset x, y, z (Å) | Moved (Å) |
|---|---|---|---|
| Na27 | 3.42 | −0.82 −3.32 0.11 | 0.18 |
| Na47 | 3.43 | −0.80 3.34 0.11 | 0.20 |
| Na45 | 3.50 | 0.51 −1.66 3.03 | 0.27 |
| Na44 | 3.50 | 0.50 1.66 3.04 | 0.28 |
| Na40 | 3.51 | 1.71 1.84 −2.45 | 0.23 |
| Na36 | 3.52 | 1.72 −1.85 −2.45 | 0.23 |
| Na29 | 3.57 | 3.14 −1.65 0.41 | 0.34 |
| Na42 | 3.57 | 3.14 1.66 0.41 | 0.35 |
| Na95 | 3.60 | −1.47 −1.89 −2.69 | 0.25 |
| Na59 | 3.63 | −1.46 1.90 −2.72 | 0.28 |
| Na62 | 3.76 | −3.33 1.72 0.35 | 0.23 |
| Na89 | 3.80 | −3.36 −1.74 0.36 | 0.28 |
| Na71 | 3.99 | −2.01 0.00 3.45 | 0.45 |
| O11 | 4.31 | −2.68 3.13 −1.28 | 0.07 |

VASP's levels round the last filled one were these, in eV.

```
 k-point     1 :       0.1880    0.1870   -0.4580
  band No.  band energies     occupation
    359       1.3534      2.00000
    360       1.3743      2.00000
    361       1.4026      2.00000
    362       1.4117      2.00000
    363       1.4400      2.00000
    364       1.4780      2.00000
    365       2.0669      0.00000
    366       3.2984      0.00000
    367       3.4198      0.00000
    368       3.4717      0.00000
    369       3.8276      0.00000
    370       3.9437      0.00000
```

The mean potential at the atoms differs from the perfect cell's so that +0.057 eV is added to each, and the perfect cell's highest filled level, 1.520 eV, is taken away. The shares are from VASP's projections on the atoms.

| Band | Level (eV) | Filling | Atoms spanned | Largest shares |
|---|---|---|---|---|
| 364 | 0.01 | 1.00 | 16.2 | Sb98 13%, Sb109 10%, Sb100 8% |
| 365 | 0.60 | 0.00 | 24.6 | Sb99 7%, Sb106 7%, Sb101 7% |
| 366 | 1.83 | 0.00 | 31.4 | Na29 6%, Na42 5%, Sb104 5% |
| 367 | 1.96 | 0.00 | 43.3 | Sb102 5%, Sb101 5%, Sb105 4% |
| 368 | 2.01 | 0.00 | 27.1 | Na27 8%, Na47 8%, Sb97 7% |

The defect, or an ion beside it, has taken one or more electrons from the host, each of which leaves a hole. The orbital that holds the hole, or part of it, spans 24.6 atoms and lies near the valence band's edge, so the hole has gone to the band. From this start the defect doesn't localise that carrier, so this isn't counted as a charge state of its own. The carrier is taken as free, which leaves out any weaker binding.

##### Charge +2

VASP printed this energy after each step of the relaxation, in eV, and then these last iterations.

```
   1 F= -.84205215E+03 E0= -.84205215E+03  d E =-.338638E-36  mag=     1.0000
   1 F= -.84268611E+03 E0= -.84268611E+03  d E =-.842686E+03  mag=     1.0000
   2 F= -.84276302E+03 E0= -.84276302E+03  d E =-.842763E+03  mag=     1.0000
   3 F= -.84277957E+03 E0= -.84277957E+03  d E =-.842780E+03  mag=     1.0000
   4 F= -.84279737E+03 E0= -.84279737E+03  d E =-.842797E+03  mag=     1.0000
   5 F= -.84279838E+03 E0= -.84279838E+03  d E =-.842798E+03  mag=     1.0000
   6 F= -.84280699E+03 E0= -.84280699E+03  d E =-.842807E+03  mag=     1.0000
   7 F= -.84280888E+03 E0= -.84280888E+03  d E =-.842809E+03  mag=     1.0000
   8 F= -.84281067E+03 E0= -.84281067E+03  d E =-.842811E+03  mag=     1.0000
   1 F= -.84281188E+03 E0= -.84281188E+03  d E =-.626727E-23  mag=     1.0000

       N       E                     dE             d eps       ncg     rms          rms(c)
...
DAV:   2    -0.842819991228E+03    0.72589E-02   -0.13790E-01  1620   0.103E+00    0.591E-01
DAV:   3    -0.842811562320E+03    0.84289E-02   -0.17021E-02  1950   0.418E-01    0.262E-01
DAV:   4    -0.842812386992E+03   -0.82467E-03   -0.28228E-02  1650   0.350E-01    0.186E-01
DAV:   5    -0.842812029678E+03    0.35731E-03   -0.52285E-03  1545   0.195E-01    0.152E-01
DAV:   6    -0.842811918747E+03    0.11093E-03   -0.77353E-03  1215   0.233E-01    0.107E-01
DAV:   7    -0.842811880868E+03    0.37880E-04   -0.91575E-04  1170   0.744E-02
   1 F= -.84281188E+03 E0= -.84281188E+03  d E =-.626727E-23  mag=     1.0000

  free  energy   TOTEN  =      -842.81188087 eV
  energy  without entropy=     -842.81188087  energy(sigma->0) =     -842.81188087
```

It has 1 electron more than the nominal charges would give. It started from the perfect crystal's positions, slightly shaken. In 10 steps F fell by 0.76 eV, E0 ended at −842.8119 eV, and the largest force ended at 0.028 eV/Å. The cell's moment is 1.00 μB.

Its atoms are O 1 to 16, Na 17 to 96 and Sb 97 to 111. These are the relaxed atoms nearest to the defect, and any others that moved far or hold much spin, with the moments that VASP found in their spheres.

| Atom | From the defect (Å) | Offset x, y, z (Å) | Moved (Å) | Moment (μB) |
|---|---|---|---|---|
| Na47 | 3.35 | −0.77 3.25 0.10 | 0.12 | 0.00 |
| Na27 | 3.37 | −0.79 −3.28 0.10 | 0.13 | 0.00 |
| Na45 | 3.39 | 0.52 −1.59 2.95 | 0.17 | 0.00 |
| Na42 | 3.41 | 2.97 1.63 0.35 | 0.17 | 0.01 |
| Na44 | 3.42 | 0.53 1.63 2.96 | 0.19 | 0.00 |
| Na29 | 3.42 | 2.98 −1.64 0.36 | 0.17 | 0.01 |
| Na36 | 3.47 | 1.69 −1.81 −2.42 | 0.17 | 0.00 |
| Na40 | 3.47 | 1.69 1.82 −2.43 | 0.19 | 0.00 |
| Na95 | 3.53 | −1.45 −1.84 −2.64 | 0.18 | 0.00 |
| Na59 | 3.55 | −1.44 1.87 −2.66 | 0.20 | 0.00 |
| Na62 | 3.74 | −3.31 1.72 0.36 | 0.21 | 0.00 |
| Na89 | 3.74 | −3.31 −1.71 0.36 | 0.23 | 0.00 |
| Na71 | 3.91 | −1.98 0.01 3.37 | 0.37 | 0.00 |
| O11 | 4.32 | −2.68 3.14 −1.28 | 0.05 | 0.01 |

VASP's levels round the last filled one were these, in eV.

```
 spin component 1
 k-point     1 :       0.1880    0.1870   -0.4580
  band No.  band energies     occupation
    360       1.3430      1.00000
    361       1.3561      1.00000
    362       1.3703      1.00000
    363       1.3985      1.00000
    364       1.4345      1.00000
    365       1.7096      1.00000
    366       3.2126      0.00000
    367       3.3237      0.00000
    368       3.3605      0.00000
    369       3.8304      0.00000
    370       3.9009      0.00000
    371       3.9722      0.00000
 spin component 2
 k-point     1 :       0.1880    0.1870   -0.4580
  band No.  band energies     occupation
    359       1.3273      1.00000
    360       1.3496      1.00000
    361       1.3599      1.00000
    362       1.3810      1.00000
    363       1.4048      1.00000
    364       1.4412      1.00000
    365       2.4671      0.00000
    366       3.3882      0.00000
    367       3.4957      0.00000
    368       3.5613      0.00000
    369       3.8379      0.00000
    370       3.9158      0.00000
```

The mean potential at the atoms differs from the perfect cell's so that +0.086 eV is added to each, and the perfect cell's highest filled level, 1.520 eV, is taken away. The shares are from VASP's projections on the atoms.

| Spin | Band | Level (eV) | Filling | Atoms spanned | Largest shares |
|---|---|---|---|---|---|
| up | 365 | 0.28 | 1.00 | 22.1 | Sb99 8%, Sb101 8%, Sb106 8% |
| up | 366 | 1.78 | 0.00 | 29.8 | Na29 7%, Na42 6%, Sb104 5% |
| up | 367 | 1.89 | 0.00 | 32 | Sb102 7%, Na47 6%, Na27 6% |
| up | 368 | 1.93 | 0.00 | 39.7 | Sb110 5%, Sb99 5%, Sb101 5% |
| down | 364 | 0.01 | 1.00 | 17.8 | Sb98 10%, Sb109 9%, Sb100 8% |
| down | 365 | 1.03 | 0.00 | 28.4 | Sb106 7%, Sb99 6%, Sb110 6% |
| down | 366 | 1.95 | 0.00 | 34.7 | Na29 6%, Sb104 5%, Na62 5% |
| down | 367 | 2.06 | 0.00 | 46.2 | Sb105 6%, Sb101 5%, Sb102 4% |
| down | 368 | 2.13 | 0.00 | 24.6 | Na47 9%, Na27 9%, Sb97 8% |

VASP's potentials at the atoms were these, in eV.

```
       1 -74.8436       2 -75.0006       3 -75.0112       4 -74.8105       5 -74.9947
       6 -74.9805       7 -75.0324       8 -74.8233       9 -74.8922      10 -74.8592
      11 -75.1055      12 -74.8799      13 -74.8536      14 -74.8757      15 -75.1522
      16 -74.8092      17 -51.7705      18 -51.7199      19 -51.7880      20 -51.8369
      21 -52.2209      22 -52.2396      23 -52.1409      24 -52.2021      25 -52.1883
      26 -52.5020      27 -52.8772      28 -52.1817      29 -52.5139      30 -52.6023
      31 -52.6684      32 -52.1355      33 -51.7530      34 -51.7249      35 -51.8032
      36 -52.0117      37 -51.8139      38 -51.8065      39 -51.8137      40 -52.0174
      41 -52.1769      42 -52.5234      43 -52.1830      44 -52.4666      45 -52.4653
      46 -52.5423      47 -52.8894      48 -52.2242      49 -52.2299      50 -52.5965
      51 -52.5495      52 -52.1779      53 -51.8327      54 -51.8069      55 -51.8080
      56 -51.8396      57 -51.7664      58 -51.8148      59 -51.9718      60 -51.8667
      61 -52.2030      62 -52.3853      63 -52.2158      64 -52.2577      65 -52.2548
      66 -52.5858      67 -52.7018      68 -52.1677      69 -52.3998      70 -52.5446
      71 -52.6955      72 -52.2154      73 -51.7655      74 -51.7972      75 -51.9363
      76 -51.8332      77 -51.7730      78 -51.8137      79 -51.9273      80 -51.8554
      81 -52.1789      82 -52.3898      83 -52.1430      84 -52.2661      85 -52.2562
      86 -52.5250      87 -52.6830      88 -52.2021      89 -52.3714      90 -52.5588
      91 -52.6415      92 -52.1336      93 -51.7672      94 -51.7990      95 -52.0047
      96 -51.8434      97 -94.0704      98 -93.9550      99 -94.0998     100 -93.9577
     101 -94.0681     102 -94.1080     103 -93.9572     104 -94.0821     105 -94.0829
     106 -94.1960     107 -93.9913     108 -94.0924     109 -93.9732     110 -94.2059
     111 -93.9819
```

The point-charge model gives +0.502 eV for the images. Beyond 6.31 Å the 57 far atoms' potentials differ from the model's by +0.118 V, with a scatter of 0.025 V. So E_corr = 0.502 − (+2)(0.118) = +0.266 eV.

E_defect − E_perfect = −842.8119 − (−866.9223) = 24.110 eV.

With the second sampling of k the same atoms gave this.

```
   1 F= -.84279988E+03 E0= -.84279988E+03  d E =-.190159E-17  mag=     1.0000
```

There the difference is −842.7999 − (−866.9048) = 24.105 eV. The error bar is √(0.006² + 0.050² + 0.001²), which is rounded to 0.05 eV.

Against the pure elements, with E_F = 0, E_f = 24.110 + (0.266) + (−25.543) + (+2)(1.344) = 1.52 ± 0.05 eV. It becomes 1.52 + (−0.91) = 0.61 eV when O-rich and 1.52 + (−2.26) = −0.74 eV when O-poor.

##### Charge +1

VASP printed this energy after each step of the relaxation, in eV, and then these last iterations.

```
   1 F= -.84023334E+03 E0= -.84023334E+03  d E =-.315836E-16
   1 F= -.84045340E+03 E0= -.84045340E+03  d E =-.840453E+03
   2 F= -.84049108E+03 E0= -.84049108E+03  d E =-.840491E+03
   3 F= -.84050297E+03 E0= -.84050297E+03  d E =-.840503E+03
   4 F= -.84050953E+03 E0= -.84050953E+03  d E =-.840510E+03
   5 F= -.84051170E+03 E0= -.84051170E+03  d E =-.840512E+03
   6 F= -.84051311E+03 E0= -.84051311E+03  d E =-.840513E+03
   1 F= -.84051397E+03 E0= -.84051397E+03  d E =-.150109E-14

       N       E                     dE             d eps       ncg     rms          rms(c)
...
DAV:   5    -0.840515264678E+03   -0.28147E-03   -0.93507E-03   752   0.239E-01    0.254E-01
DAV:   6    -0.840514657622E+03    0.60706E-03   -0.44438E-03   584   0.242E-01    0.128E-01
DAV:   7    -0.840515085533E+03   -0.42791E-03   -0.14514E-02   688   0.238E-01    0.208E-01
DAV:   8    -0.840514553909E+03    0.53162E-03   -0.30009E-03   536   0.121E-01    0.208E-01
DAV:   9    -0.840513957065E+03    0.59684E-03   -0.73034E-03   632   0.171E-01    0.609E-02
DAV:  10    -0.840513973585E+03   -0.16520E-04   -0.80040E-04   512   0.536E-02
   1 F= -.84051397E+03 E0= -.84051397E+03  d E =-.150109E-14

  free  energy   TOTEN  =      -840.51397358 eV
  energy  without entropy=     -840.51397358  energy(sigma->0) =     -840.51397358
```

It has 2 electrons more than the nominal charges would give. It started from the perfect crystal's positions, slightly shaken. In 8 steps F fell by 0.28 eV, E0 ended at −840.5140 eV, and the largest force ended at 0.024 eV/Å. Its electrons are even in number, and this run had no unpaired spins.

Its atoms are O 1 to 16, Na 17 to 96 and Sb 97 to 111. These are the relaxed atoms nearest to the defect, and any others that moved far.

| Atom | From the defect (Å) | Offset x, y, z (Å) | Moved (Å) |
|---|---|---|---|
| Na27 | 3.27 | −0.74 −3.18 0.10 | 0.02 |
| Na47 | 3.28 | −0.74 3.19 0.08 | 0.05 |
| Na44 | 3.30 | 0.57 1.55 2.86 | 0.06 |
| Na45 | 3.32 | 0.58 −1.55 2.87 | 0.07 |
| Na42 | 3.34 | 2.89 1.64 0.35 | 0.09 |
| Na29 | 3.34 | 2.90 −1.63 0.35 | 0.09 |
| Na36 | 3.37 | 1.63 −1.77 −2.35 | 0.08 |
| Na40 | 3.38 | 1.63 1.79 −2.36 | 0.10 |
| Na95 | 3.45 | −1.40 −1.80 −2.58 | 0.10 |
| Na59 | 3.47 | −1.41 1.81 −2.60 | 0.12 |
| Na89 | 3.67 | −3.25 −1.68 0.36 | 0.15 |
| Na62 | 3.68 | −3.25 1.68 0.35 | 0.15 |
| Na71 | 3.79 | −1.91 −0.02 3.27 | 0.25 |
| O15 | 4.33 | −2.71 −3.12 −1.29 | 0.04 |

VASP's levels round the last filled one were these, in eV.

```
 k-point     1 :       0.1880    0.1870   -0.4580
  band No.  band energies     occupation
    360       1.3111      2.00000
    361       1.3263      2.00000
    362       1.3452      2.00000
    363       1.3752      2.00000
    364       1.4073      2.00000
    365       2.1216      2.00000
    366       3.3383      0.00000
    367       3.4491      0.00000
    368       3.5019      0.00000
    369       3.8376      0.00000
    370       3.8773      0.00000
    371       3.9435      0.00000
```

The mean potential at the atoms differs from the perfect cell's so that +0.111 eV is added to each, and the perfect cell's highest filled level, 1.520 eV, is taken away. The shares are from VASP's projections on the atoms.

| Band | Level (eV) | Filling | Atoms spanned | Largest shares |
|---|---|---|---|---|
| 365 | 0.71 | 1.00 | 27 | Sb106 7%, Sb99 6%, Sb110 6% |
| 366 | 1.93 | 0.00 | 31.7 | Na29 6%, Sb104 6%, Na62 5% |
| 367 | 2.04 | 0.00 | 47.8 | Sb101 5%, Sb105 5%, Sb107 4% |
| 368 | 2.09 | 0.00 | 24.2 | Na27 9%, Na47 9%, Sb97 8% |

VASP's potentials at the atoms were these, in eV.

```
       1 -74.8953       2 -74.9754       3 -74.9536       4 -74.8716       5 -74.9925
       6 -74.9818       7 -74.9585       8 -74.8868       9 -74.9173      10 -74.9058
      11 -75.0584      12 -74.9413      13 -74.9120      14 -74.9053      15 -75.0770
      16 -74.8897      17 -51.8258      18 -51.8005      19 -51.8246      20 -51.8601
      21 -52.2689      22 -52.2668      23 -52.2214      24 -52.2424      25 -52.2372
      26 -52.5827      27 -52.8458      28 -52.2424      29 -52.3990      30 -52.6310
      31 -52.6670      32 -52.2144      33 -51.8108      34 -51.7895      35 -51.8387
      36 -51.9952      37 -51.8627      38 -51.8427      39 -51.8423      40 -51.9928
      41 -52.2558      42 -52.3964      43 -52.2315      44 -52.4559      45 -52.4344
      46 -52.6120      47 -52.8496      48 -52.2755      49 -52.2555      50 -52.6394
      51 -52.5942      52 -52.2253      53 -51.8633      54 -51.8394      55 -51.8210
      56 -51.8565      57 -51.8026      58 -51.8422      59 -51.9975      60 -51.8885
      61 -52.2549      62 -52.3779      63 -52.2617      64 -52.2729      65 -52.2716
      66 -52.6405      67 -52.6982      68 -52.2472      69 -52.3564      70 -52.6073
      71 -52.7325      72 -52.2649      73 -51.8105      74 -51.8337      75 -51.9174
      76 -51.8763      77 -51.8236      78 -51.8469      79 -51.9059      80 -51.8794
      81 -52.2454      82 -52.3308      83 -52.2138      84 -52.2799      85 -52.2766
      86 -52.6022      87 -52.6714      88 -52.2419      89 -52.3683      90 -52.6127
      91 -52.6765      92 -52.2187      93 -51.8097      94 -51.8374      95 -51.9968
      96 -51.8657      97 -94.0922      98 -94.0281      99 -94.0764     100 -94.0221
     101 -94.0677     102 -94.0924     103 -94.0227     104 -94.0936     105 -94.0996
     106 -94.1503     107 -94.0410     108 -94.0768     109 -94.0327     110 -94.1647
     111 -94.0315
```

The point-charge model gives +0.125 eV for the images. Beyond 6.31 Å the 55 far atoms' potentials differ from the model's by +0.120 V, with a scatter of 0.017 V. So E_corr = 0.125 − (+1)(0.120) = +0.005 eV.

E_defect − E_perfect = −840.5140 − (−866.9223) = 26.408 eV.

With the second sampling of k the same atoms gave this.

```
   1 F= -.84051129E+03 E0= -.84051129E+03  d E =-.219316E-19
```

There the difference is −840.5113 − (−866.9048) = 26.394 eV. The error bar is √(0.015² + 0.017² + 0.001²), which is rounded to 0.02 eV.

Against the pure elements, with E_F = 0, E_f = 26.408 + (0.005) + (−25.543) + (+1)(1.344) = 2.21 ± 0.02 eV. It becomes 2.21 + (−0.91) = 1.31 eV when O-rich and 2.21 + (−2.26) = −0.05 eV when O-poor.

##### Charge 0

VASP printed this energy after each step of the relaxation, in eV, and then these last iterations.

```
   1 F= -.83720153E+03 E0= -.83720153E+03  d E =-.588753E-15  mag=     1.0010
   1 F= -.83735099E+03 E0= -.83735099E+03  d E =-.837351E+03  mag=     1.0000
   2 F= -.83737384E+03 E0= -.83737384E+03  d E =-.837374E+03  mag=     1.0000
   3 F= -.83738027E+03 E0= -.83738027E+03  d E =-.837380E+03  mag=     1.0000
   4 F= -.83738514E+03 E0= -.83738514E+03  d E =-.837385E+03  mag=     1.0000
   5 F= -.83738807E+03 E0= -.83738807E+03  d E =-.837388E+03  mag=     1.0000
   1 F= -.83739037E+03 E0= -.83739037E+03  d E =-.239093E-11  mag=     1.0000

       N       E                     dE             d eps       ncg     rms          rms(c)
...
DAV:   5    -0.837390607655E+03    0.54553E-03   -0.10214E-02  1560   0.277E-01    0.169E-01
DAV:   6    -0.837390836700E+03   -0.22905E-03   -0.14704E-02  1230   0.286E-01    0.172E-01
DAV:   7    -0.837390590764E+03    0.24594E-03   -0.11918E-03  1170   0.973E-02    0.154E-01
DAV:   8    -0.837390160213E+03    0.43055E-03   -0.24925E-03  1305   0.965E-02    0.540E-02
DAV:   9    -0.837390436441E+03   -0.27623E-03   -0.43333E-03  1380   0.103E-01    0.133E-01
DAV:  10    -0.837390373182E+03    0.63259E-04   -0.54008E-04  1140   0.483E-02
   1 F= -.83739037E+03 E0= -.83739037E+03  d E =-.239093E-11  mag=     1.0000

  free  energy   TOTEN  =      -837.39037318 eV
  energy  without entropy=     -837.39037318  energy(sigma->0) =     -837.39037318
```

It has 3 electrons more than the nominal charges would give. It started from PET-MAD's structure, slightly shaken. In 7 steps F fell by 0.19 eV, E0 ended at −837.3904 eV, and the largest force ended at 0.046 eV/Å. The cell's moment is 1.00 μB.

Its atoms are O 1 to 16, Na 17 to 96 and Sb 97 to 111. These are the relaxed atoms nearest to the defect, and any others that moved far or hold much spin, with the moments that VASP found in their spheres.

| Atom | From the defect (Å) | Offset x, y, z (Å) | Moved (Å) | Moment (μB) |
|---|---|---|---|---|
| Na27 | 3.22 | −0.76 −3.13 0.10 | 0.06 | 0.00 |
| Na44 | 3.25 | 0.60 1.52 2.80 | 0.01 | 0.00 |
| Na45 | 3.25 | 0.60 −1.53 2.80 | 0.01 | 0.00 |
| Na47 | 3.26 | −0.77 3.17 0.11 | 0.05 | 0.00 |
| Na42 | 3.30 | 2.87 1.61 0.35 | 0.06 | 0.02 |
| Na36 | 3.34 | 1.63 −1.76 −2.32 | 0.05 | 0.00 |
| Na29 | 3.34 | 2.92 −1.59 0.34 | 0.10 | 0.02 |
| Na40 | 3.35 | 1.63 1.78 −2.33 | 0.07 | 0.00 |
| Na95 | 3.37 | −1.40 −1.74 −2.52 | 0.04 | 0.00 |
| Na59 | 3.37 | −1.41 1.76 −2.51 | 0.03 | 0.00 |
| Na62 | 3.63 | −3.23 1.63 0.35 | 0.11 | 0.02 |
| Na89 | 3.64 | −3.24 −1.61 0.33 | 0.14 | 0.02 |
| Na71 | 3.69 | −1.90 0.02 3.16 | 0.15 | 0.01 |
| O15 | 4.35 | −2.72 −3.14 −1.29 | 0.02 | 0.01 |

VASP's levels round the last filled one were these, in eV.

```
 spin component 1
 k-point     1 :       0.1880    0.1870   -0.4580
  band No.  band energies     occupation
    361       1.3093      1.00000
    362       1.3176      1.00000
    363       1.3540      1.00000
    364       1.3809      1.00000
    365       2.1295      1.00000
    366       2.9982      1.00000
    367       3.4200      0.00000
    368       3.5480      0.00000
    369       3.8106      0.00000
    370       3.8343      0.00000
    371       3.8876      0.00000
    372       3.9202      0.00000
 spin component 2
 k-point     1 :       0.1880    0.1870   -0.4580
  band No.  band energies     occupation
    360       1.2827      1.00000
    361       1.3136      1.00000
    362       1.3222      1.00000
    363       1.3634      1.00000
    364       1.3847      1.00000
    365       2.2197      1.00000
    366       3.4094      0.00000
    367       3.4942      0.00000
    368       3.6972      0.00000
    369       3.8273      0.00000
    370       3.8761      0.00000
    371       3.9452      0.00000
```

The mean potential at the atoms differs from the perfect cell's so that +0.126 eV is added to each, and the perfect cell's highest filled level, 1.520 eV, is taken away. The shares are from VASP's projections on the atoms.

| Spin | Band | Level (eV) | Filling | Atoms spanned | Largest shares |
|---|---|---|---|---|---|
| up | 365 | 0.74 | 1.00 | 26.8 | Sb99 7%, Sb106 7%, Sb110 6% |
| up | 366 | 1.60 | 1.00 | 26.5 | Na29 7%, Na42 6%, Sb104 6% |
| up | 367 | 2.03 | 0.00 | 47.9 | Sb101 6%, Sb105 5%, Sb107 3% |
| up | 368 | 2.15 | 0.00 | 23.5 | Na47 10%, Na27 10%, Sb97 7% |
| down | 365 | 0.83 | 1.00 | 27.4 | O7 6%, Sb101 6%, Sb106 6% |
| down | 366 | 2.01 | 0.00 | 35.7 | Na47 7%, Na27 5%, Sb97 5% |
| down | 367 | 2.10 | 0.00 | 46.2 | Na27 4%, Sb99 4%, Sb97 4% |

E_defect − E_perfect = −837.3904 − (−866.9223) = 29.532 eV.

With the second sampling of k the same atoms gave this.

```
   1 F= -.83734866E+03 E0= -.83734866E+03  d E =-.310693E-13  mag=     0.9999
```

There the difference is −837.3487 − (−866.9048) = 29.556 eV. The error bar is √(0.024² + 0.002²), which is rounded to 0.03 eV.

Against the pure elements, with E_F = 0, E_f = 29.532 + (−25.543) = 3.99 ± 0.03 eV. It becomes 3.99 + (−0.91) = 3.08 eV when O-rich and 3.99 + (−2.26) = 1.73 eV when O-poor.

##### Charge −1

VASP printed this energy after each step of the relaxation, in eV, and then these last iterations.

```
   1 F= -.83369519E+03 E0= -.83368998E+03  d E =-.104160E-01
   1 F= -.83379352E+03 E0= -.83379030E+03  d E =-.833794E+03
   2 F= -.83381530E+03 E0= -.83381255E+03  d E =-.833815E+03
   3 F= -.83382571E+03 E0= -.83382329E+03  d E =-.833826E+03
   4 F= -.83382995E+03 E0= -.83382762E+03  d E =-.833830E+03
   5 F= -.83383220E+03 E0= -.83382996E+03  d E =-.833832E+03
   1 F= -.83383324E+03 E0= -.83383122E+03  d E =-.403394E-02

       N       E                     dE             d eps       ncg     rms          rms(c)
...
DAV:   2    -0.833840263647E+03    0.99948E-02   -0.13672E-01   855   0.106E+00    0.604E-01
DAV:   3    -0.833832811095E+03    0.74526E-02   -0.23712E-02   915   0.427E-01    0.256E-01
DAV:   4    -0.833833579659E+03   -0.76856E-03   -0.21144E-02   825   0.313E-01    0.146E-01
DAV:   5    -0.833833391930E+03    0.18773E-03   -0.38445E-03   765   0.167E-01    0.127E-01
DAV:   6    -0.833833288937E+03    0.10299E-03   -0.25760E-03   585   0.142E-01    0.557E-02
DAV:   7    -0.833833240527E+03    0.48409E-04   -0.51898E-04   570   0.444E-02
   1 F= -.83383324E+03 E0= -.83383122E+03  d E =-.403394E-02

  free  energy   TOTEN  =      -833.83324053 eV
  energy  without entropy=     -833.82920658  energy(sigma->0) =     -833.83122356
```

It started from the perfect crystal's positions, slightly shaken. In 7 steps F fell by 0.14 eV, E0 ended at −833.8312 eV, and the largest force ended at 0.029 eV/Å. Its electrons are even in number, and this run had no unpaired spins.

Its atoms are O 1 to 16, Na 17 to 96 and Sb 97 to 111. These are the relaxed atoms nearest to the defect, and any others that moved far.

| Atom | From the defect (Å) | Offset x, y, z (Å) | Moved (Å) |
|---|---|---|---|
| Na27 | 3.20 | −0.75 −3.11 0.12 | 0.06 |
| Na44 | 3.23 | 0.61 1.51 2.80 | 0.03 |
| Na45 | 3.24 | 0.65 −1.50 2.79 | 0.07 |
| Na47 | 3.24 | −0.79 3.14 0.10 | 0.07 |
| Na42 | 3.29 | 2.87 1.57 0.34 | 0.08 |
| Na29 | 3.30 | 2.86 −1.61 0.34 | 0.05 |
| Na40 | 3.31 | 1.62 1.73 −2.31 | 0.05 |
| Na36 | 3.32 | 1.62 −1.75 −2.31 | 0.04 |
| Na59 | 3.36 | −1.40 1.76 −2.50 | 0.02 |
| Na95 | 3.37 | −1.41 −1.73 −2.52 | 0.04 |
| Na62 | 3.60 | −3.20 1.61 0.34 | 0.08 |
| Na89 | 3.61 | −3.22 −1.59 0.34 | 0.11 |
| Na71 | 3.65 | −1.88 0.00 3.12 | 0.11 |
| O15 | 4.35 | −2.72 −3.13 −1.29 | 0.02 |

VASP's levels round the last filled one were these, in eV.

```
 k-point     1 :       0.1880    0.1870   -0.4580
  band No.  band energies     occupation
    361       1.2939      2.00000
    362       1.3050      2.00000
    363       1.3507      2.00000
    364       1.3630      2.00000
    365       2.2012      2.00000
    366       3.3799      1.93650
    367       3.4323      0.06350
    368       3.5206      0.00000
    369       3.7722      0.00000
    370       3.8310      0.00000
    371       3.8952      0.00000
    372       3.9159      0.00000
```

The mean potential at the atoms differs from the perfect cell's so that +0.135 eV is added to each, and the perfect cell's highest filled level, 1.520 eV, is taken away. The shares are from VASP's projections on the atoms.

| Band | Level (eV) | Filling | Atoms spanned | Largest shares |
|---|---|---|---|---|
| 365 | 0.82 | 1.00 | 28.3 | Sb106 7%, Sb99 6%, Sb110 6% |
| 366 | 1.99 | 0.97 | 36.8 | Na29 6%, Na62 5%, Sb104 5% |
| 367 | 2.05 | 0.03 | 52.3 | Sb101 5%, Sb105 4%, Sb107 3% |
| 368 | 2.14 | 0.00 | 24.2 | Na27 10%, Na47 10%, Sb97 8% |

The orbital that holds the electron, or part of it, spans 36.8 atoms and lies near the conduction band's edge, so the electron has gone to the band. From this start the defect doesn't localise that carrier, so this isn't counted as a charge state of its own. The carrier is taken as free, which leaves out any weaker binding.

##### Its transition levels

Its lowest states cross where E_F = (2.21 − (1.52))/1 = 0.69 eV, from +2 to +1.

#### The Sb interstitial, from void 7

##### Charge +1

VASP printed this energy after each step of the relaxation, in eV, and then these last iterations.

```
   1 F= -.89152604E+03 E0= -.89152604E+03  d E =-.197617E-31  mag=     1.9999
   1 F= -.89213379E+03 E0= -.89213379E+03  d E =-.892134E+03  mag=     2.0000
   2 F= -.89242102E+03 E0= -.89242102E+03  d E =-.892421E+03  mag=     2.0001
   3 F= -.89263574E+03 E0= -.89263574E+03  d E =-.892636E+03  mag=     2.0001
   4 F= -.89267587E+03 E0= -.89267587E+03  d E =-.892676E+03  mag=     2.0000
   5 F= -.89269045E+03 E0= -.89269045E+03  d E =-.892690E+03  mag=     1.9999
   6 F= -.89269505E+03 E0= -.89269505E+03  d E =-.892695E+03  mag=     2.0002
   7 F= -.89269807E+03 E0= -.89269807E+03  d E =-.892698E+03  mag=     2.0002
   8 F= -.89269934E+03 E0= -.89269934E+03  d E =-.892699E+03  mag=     2.0000
   1 F= -.89270070E+03 E0= -.89270070E+03  d E =-.679395E-16  mag=     2.0000

       N       E                     dE             d eps       ncg     rms          rms(c)
...
DAV:   2    -0.892707767485E+03    0.66038E-02   -0.14949E-01  1590   0.110E+00    0.631E-01
DAV:   3    -0.892699604797E+03    0.81627E-02   -0.23565E-02  1935   0.484E-01    0.230E-01
DAV:   4    -0.892701036084E+03   -0.14313E-02   -0.22779E-02  1650   0.305E-01    0.165E-01
DAV:   5    -0.892700752460E+03    0.28362E-03   -0.32130E-03  1590   0.156E-01    0.124E-01
DAV:   6    -0.892700721867E+03    0.30593E-04   -0.34360E-03  1170   0.182E-01    0.663E-02
DAV:   7    -0.892700695039E+03    0.26828E-04   -0.63168E-04  1140   0.522E-02
   1 F= -.89270070E+03 E0= -.89270070E+03  d E =-.679395E-16  mag=     2.0000

  free  energy   TOTEN  =      -892.70069504 eV
  energy  without entropy=     -892.70069504  energy(sigma->0) =     -892.70069504
```

It has 4 holes more than the nominal charges would give. It started from PET-MAD's structure, with the bonds round one or two ions bent to hold the extra charge, slightly shaken. In 10 steps F fell by 1.17 eV, E0 ended at −892.7007 eV, and the largest force ended at 0.044 eV/Å. The cell's moment is 2.00 μB.

Its atoms are O 1 to 16, Na 17 to 96 and Sb 97 to 113. These are the relaxed atoms nearest to the defect, and any others that moved far or hold much spin, with the moments that VASP found in their spheres.

| Atom | From the defect (Å) | Offset x, y, z (Å) | Moved (Å) | Moment (μB) |
|---|---|---|---|---|
| Sb113 (the defect's) | 0.00 | 0.00 0.00 0.00 |  | 0.42 |
| Sb102 | 2.68 | 2.67 0.05 −0.14 | 0.76 | 0.15 |
| Na48 | 2.87 | −1.80 2.18 −0.54 | 0.80 | 0.00 |
| Na21 | 2.88 | −1.83 −2.16 −0.54 | 0.86 | 0.00 |
| Na36 | 3.15 | 0.51 −1.86 2.49 | 0.17 | 0.00 |
| Na40 | 3.17 | 0.51 1.89 2.49 | 0.16 | 0.00 |
| Na46 | 3.23 | −0.06 0.03 −3.23 | 0.18 | 0.00 |
| Na30 | 3.25 | 1.11 −3.05 −0.23 | 0.13 | 0.00 |
| Na50 | 3.30 | 1.11 3.11 −0.22 | 0.10 | 0.00 |
| O2 | 3.53 | −0.82 −3.22 1.20 | 0.10 | 0.07 |
| O6 | 3.58 | −0.82 3.27 1.20 | 0.09 | 0.06 |
| Na95 | 3.66 | −2.36 −1.67 2.24 | 0.10 | 0.00 |
| Na59 | 3.69 | −2.36 1.73 2.25 | 0.11 | 0.00 |
| Sb106 | 4.14 | −4.14 0.03 −0.14 | 0.13 | 0.00 |
| Na61 | 5.32 | 5.02 −1.68 −0.52 | 0.31 | 0.00 |
| Na88 | 5.35 | 5.03 1.74 −0.52 | 0.33 | 0.00 |

These pairs are much closer than any of their kind in the perfect crystal: Sb–Sb at 2.68 Å.

VASP's levels round the last filled one were these, in eV.

```
 spin component 1
 k-point     1 :       0.1880    0.1870   -0.4580
  band No.  band energies     occupation
    366       1.5595      1.00000
    367       1.5774      1.00000
    368       1.6071      1.00000
    369       1.6391      1.00000
    370       1.6798      1.00000
    371       1.7201      1.00000
    372       3.7973      0.00000
    373       3.9060      0.00000
    374       4.0314      0.00000
    375       4.0672      0.00000
    376       4.1680      0.00000
    377       4.2251      0.00000
 spin component 2
 k-point     1 :       0.1880    0.1870   -0.4580
  band No.  band energies     occupation
    364       1.5461      1.00000
    365       1.5550      1.00000
    366       1.5746      1.00000
    367       1.5905      1.00000
    368       1.6279      1.00000
    369       1.6560      1.00000
    370       2.2621      0.00000
    371       2.4394      0.00000
    372       3.8643      0.00000
    373       3.9710      0.00000
    374       4.0428      0.00000
    375       4.1034      0.00000
```

The mean potential at the atoms differs from the perfect cell's so that −0.135 eV is added to each, and the perfect cell's highest filled level, 1.520 eV, is taken away. The shares are from VASP's projections on the atoms.

| Spin | Band | Level (eV) | Filling | Atoms spanned | Largest shares |
|---|---|---|---|---|---|
| up | 371 | 0.07 | 1.00 | 10.9 | Sb113 22%, Sb102 12%, Sb101 10% |
| up | 372 | 2.14 | 0.00 | 17.1 | Sb113 18%, Sb102 11%, Sb106 5% |
| down | 369 | 0.00 | 1.00 | 16.8 | Sb106 12%, Sb108 9%, Sb99 7% |
| down | 370 | 0.61 | 0.00 | 4.6 | Sb113 42%, Sb102 19%, Sb101 7% |
| down | 371 | 0.78 | 0.00 | 3.9 | Sb113 46%, Sb102 16%, O2 10% |

VASP's potentials at the atoms were these, in eV.

```
       1 -74.6593       2 -74.8715       3 -74.7478       4 -74.6726       5 -74.6510
       6 -74.8386       7 -74.7272       8 -74.6830       9 -74.6166      10 -74.6670
      11 -74.6679      12 -74.6890      13 -74.6343      14 -74.6682      15 -74.6599
      16 -74.6395      17 -51.5766      18 -51.5760      19 -51.6309      20 -51.6521
      21 -52.0897      22 -51.9961      23 -52.0048      24 -51.9707      25 -51.9749
      26 -52.3829      27 -52.3566      28 -52.2214      29 -52.0484      30 -52.5674
      31 -52.3183      32 -51.9934      33 -51.5548      34 -51.5704      35 -51.5848
      36 -51.7539      37 -51.5752      38 -51.5736      39 -51.5799      40 -51.7476
      41 -52.2169      42 -52.0439      43 -52.1129      44 -51.9864      45 -51.9863
      46 -52.4201      47 -52.3689      48 -52.0594      49 -52.0029      50 -52.5625
      51 -52.3644      52 -52.1037      53 -51.6011      54 -51.5727      55 -51.6208
      56 -51.6457      57 -51.5536      58 -51.5311      59 -51.7380      60 -51.5469
      61 -52.0503      62 -51.9745      63 -52.0516      64 -51.9704      65 -51.9777
      66 -52.4439      67 -52.3902      68 -51.9702      69 -52.0414      70 -52.5502
      71 -52.3711      72 -52.0516      73 -51.5359      74 -51.5332      75 -51.4846
      76 -51.6336      77 -51.6011      78 -51.5571      79 -51.4605      80 -51.6420
      81 -51.9715      82 -52.0338      83 -51.9698      84 -51.9855      85 -51.9848
      86 -52.4098      87 -52.3919      88 -52.0372      89 -51.9832      90 -52.5358
      91 -52.3478      92 -51.9729      93 -51.5784      94 -51.5613      95 -51.7343
      96 -51.5103      97 -93.7877      98 -93.8238      99 -93.7782     100 -93.9321
     101 -93.8902     102 -94.9825     103 -93.7836     104 -93.9157     105 -93.7741
     106 -93.8073     107 -93.7831     108 -93.8358     109 -93.8333     110 -93.8853
     111 -93.7924     112 -93.8392     113 -95.3813
```

The point-charge model gives +0.125 eV for the images. Beyond 6.31 Å the 58 far atoms' potentials differ from the model's by −0.132 V, with a scatter of 0.026 V. So E_corr = 0.125 − (+1)(−0.132) = +0.257 eV.

E_defect − E_perfect = −892.7007 − (−866.9223) = −25.778 eV.

With the second sampling of k the same atoms gave this.

```
   1 F= -.89270992E+03 E0= -.89270992E+03  d E =-.201682E-11  mag=     2.0003
```

There the difference is −892.7099 − (−866.9048) = −25.805 eV. The error bar is √(0.027² + 0.026² + 0.001²), which is rounded to 0.04 eV.

Against the pure elements, with E_F = 0, E_f = −25.778 + (0.257) − (−25.543) + (+1)(1.344) = 1.37 ± 0.04 eV. It becomes 1.37 − (−0.91) = 2.27 eV when O-rich and 1.37 − (−2.26) = 3.63 eV when O-poor.

##### Charge 0

VASP printed this energy after each step of the relaxation, in eV, and then these last iterations.

```
   1 F= -.89026173E+03 E0= -.89026173E+03  d E =-.212006E-14  mag=     1.0003
   1 F= -.89042472E+03 E0= -.89042472E+03  d E =-.890425E+03  mag=     1.0000
   2 F= -.89046426E+03 E0= -.89046426E+03  d E =-.890464E+03  mag=     1.0000
   3 F= -.89047803E+03 E0= -.89047803E+03  d E =-.890478E+03  mag=     1.0000
   4 F= -.89048329E+03 E0= -.89048329E+03  d E =-.890483E+03  mag=     1.0000
   5 F= -.89048702E+03 E0= -.89048702E+03  d E =-.890487E+03  mag=     1.0000
   6 F= -.89048972E+03 E0= -.89048972E+03  d E =-.890490E+03  mag=     1.0000
   1 F= -.89049133E+03 E0= -.89049133E+03  d E =-.453126E-21  mag=     1.0000

       N       E                     dE             d eps       ncg     rms          rms(c)
...
DAV:   2    -0.890502120324E+03    0.94660E-02   -0.17557E-01  1635   0.117E+00    0.685E-01
DAV:   3    -0.890490958259E+03    0.11162E-01   -0.31214E-02  1860   0.499E-01    0.268E-01
DAV:   4    -0.890491831722E+03   -0.87346E-03   -0.25196E-02  1650   0.320E-01    0.175E-01
DAV:   5    -0.890491442879E+03    0.38884E-03   -0.42845E-03  1680   0.168E-01    0.115E-01
DAV:   6    -0.890491407672E+03    0.35208E-04   -0.28885E-03  1170   0.147E-01    0.605E-02
DAV:   7    -0.890491333476E+03    0.74196E-04   -0.95114E-04  1290   0.814E-02
   1 F= -.89049133E+03 E0= -.89049133E+03  d E =-.453126E-21  mag=     1.0000

  free  energy   TOTEN  =      -890.49133348 eV
  energy  without entropy=     -890.49133348  energy(sigma->0) =     -890.49133348
```

It has 3 holes more than the nominal charges would give. It started from PET-MAD's structure, slightly shaken. In 8 steps F fell by 0.23 eV, E0 ended at −890.4913 eV, and the largest force ended at 0.026 eV/Å. The cell's moment is 1.00 μB.

Its atoms are O 1 to 16, Na 17 to 96 and Sb 97 to 113. These are the relaxed atoms nearest to the defect, and any others that moved far or hold much spin, with the moments that VASP found in their spheres.

| Atom | From the defect (Å) | Offset x, y, z (Å) | Moved (Å) | Moment (μB) |
|---|---|---|---|---|
| Sb113 (the defect's) | 0.00 | 0.00 0.00 0.00 |  | 0.25 |
| Sb102 | 2.73 | 2.72 0.01 −0.28 | 0.79 | 0.07 |
| Na21 | 2.84 | −1.76 −2.12 −0.70 | 0.79 | 0.00 |
| Na48 | 2.84 | −1.75 2.14 −0.66 | 0.78 | 0.01 |
| Na36 | 3.05 | 0.49 −1.84 2.39 | 0.15 | 0.00 |
| Na40 | 3.06 | 0.50 1.86 2.39 | 0.16 | 0.00 |
| Na46 | 3.15 | −0.04 0.00 −3.15 | 0.21 | 0.00 |
| Na30 | 3.25 | 1.11 −3.03 −0.34 | 0.18 | 0.00 |
| Na50 | 3.25 | 1.11 3.04 −0.33 | 0.15 | 0.00 |
| O2 | 3.52 | −0.82 −3.25 1.07 | 0.10 | 0.06 |
| O6 | 3.55 | −0.82 3.28 1.09 | 0.12 | 0.05 |
| Na95 | 3.57 | −2.34 −1.68 2.10 | 0.09 | 0.00 |
| Na59 | 3.59 | −2.34 1.69 2.13 | 0.10 | 0.00 |
| Sb106 | 4.16 | −4.15 0.00 −0.23 | 0.17 | 0.00 |
| Na88 | 5.36 | 5.04 1.71 −0.62 | 0.32 | 0.00 |

These pairs are much closer than any of their kind in the perfect crystal: Sb–Sb at 2.73 Å.

VASP's levels round the last filled one were these, in eV.

```
 spin component 1
 k-point     1 :       0.1880    0.1870   -0.4580
  band No.  band energies     occupation
    366       1.5441      1.00000
    367       1.5604      1.00000
    368       1.5937      1.00000
    369       1.6307      1.00000
    370       1.8637      1.00000
    371       2.1086      1.00000
    372       3.8355      0.00000
    373       3.9359      0.00000
    374       4.0054      0.00000
    375       4.0601      0.00000
    376       4.1324      0.00000
    377       4.2175      0.00000
 spin component 2
 k-point     1 :       0.1880    0.1870   -0.4580
  band No.  band energies     occupation
    365       1.5305      1.00000
    366       1.5479      1.00000
    367       1.5652      1.00000
    368       1.5991      1.00000
    369       1.6349      1.00000
    370       2.2031      1.00000
    371       2.6379      0.00000
    372       3.8571      0.00000
    373       3.9657      0.00000
    374       4.0152      0.00000
    375       4.0859      0.00000
    376       4.1346      0.00000
```

The mean potential at the atoms differs from the perfect cell's so that −0.121 eV is added to each, and the perfect cell's highest filled level, 1.520 eV, is taken away. The shares are from VASP's projections on the atoms.

| Spin | Band | Level (eV) | Filling | Atoms spanned | Largest shares |
|---|---|---|---|---|---|
| up | 370 | 0.22 | 1.00 | 5.6 | Sb113 36%, Sb102 17%, O2 10% |
| up | 371 | 0.47 | 1.00 | 5 | Sb113 38%, Sb102 20%, Sb101 9% |
| up | 372 | 2.20 | 0.00 | 40.4 | Sb113 7%, Sb106 6%, Sb112 4% |
| down | 370 | 0.56 | 1.00 | 4.7 | Sb113 40%, Sb102 20%, Sb101 8% |
| down | 371 | 1.00 | 0.00 | 3.7 | Sb113 48%, Sb102 15%, O2 10% |

E_defect − E_perfect = −890.4913 − (−866.9223) = −23.569 eV.

With the second sampling of k the same atoms gave this.

```
   1 F= -.89049581E+03 E0= -.89049581E+03  d E =-.205588E-14  mag=     1.0001
```

There the difference is −890.4958 − (−866.9048) = −23.591 eV. The error bar is √(0.022² + 0.001²), which is rounded to 0.02 eV.

Against the pure elements, with E_F = 0, E_f = −23.569 − (−25.543) = 1.97 ± 0.02 eV. It becomes 1.97 − (−0.91) = 2.88 eV when O-rich and 1.97 − (−2.26) = 4.23 eV when O-poor.

##### Charge −1

VASP printed this energy after each step of the relaxation, in eV, and then these last iterations.

```
   1 F= -.88707248E+03 E0= -.88707248E+03  d E =-.498319E-28  mag=    -0.0005
   1 F= -.88739589E+03 E0= -.88739589E+03  d E =-.887396E+03  mag=    -0.0000
   2 F= -.88758330E+03 E0= -.88758330E+03  d E =-.887583E+03  mag=    -0.0000
   3 F= -.88780771E+03 E0= -.88780771E+03  d E =-.887808E+03  mag=     0.0000
   4 F= -.88790095E+03 E0= -.88790095E+03  d E =-.887901E+03  mag=    -0.0000
   5 F= -.88792214E+03 E0= -.88792214E+03  d E =-.887922E+03  mag=    -0.0000
   6 F= -.88793363E+03 E0= -.88793363E+03  d E =-.887934E+03  mag=     0.0000
   7 F= -.88793699E+03 E0= -.88793699E+03  d E =-.887937E+03  mag=    -0.0000
   8 F= -.88793974E+03 E0= -.88793974E+03  d E =-.887940E+03  mag=     0.0000
   9 F= -.88794104E+03 E0= -.88794104E+03  d E =-.887941E+03  mag=     0.0000
   1 F= -.88794208E+03 E0= -.88794208E+03  d E =-.401326E-13  mag=     0.0000

       N       E                     dE             d eps       ncg     rms          rms(c)
...
DAV:   2    -0.887946241697E+03    0.34751E-02   -0.71274E-02  1620   0.772E-01    0.407E-01
DAV:   3    -0.887942170285E+03    0.40714E-02   -0.93386E-03  1740   0.312E-01    0.202E-01
DAV:   4    -0.887942207450E+03   -0.37165E-04   -0.13474E-02  1530   0.283E-01    0.117E-01
DAV:   5    -0.887942138591E+03    0.68859E-04   -0.33821E-03  1560   0.155E-01    0.977E-02
DAV:   6    -0.887942123580E+03    0.15011E-04   -0.26723E-03  1170   0.152E-01    0.539E-02
DAV:   7    -0.887942075693E+03    0.47887E-04   -0.46586E-04  1110   0.496E-02
   1 F= -.88794208E+03 E0= -.88794208E+03  d E =-.401326E-13  mag=     0.0000

  free  energy   TOTEN  =      -887.94207569 eV
  energy  without entropy=     -887.94207569  energy(sigma->0) =     -887.94207569
```

It has 2 holes more than the nominal charges would give. It started from PET-MAD's structure, with the bonds round one or two ions bent to hold the extra charge, slightly shaken. In 11 steps F fell by 0.87 eV, E0 ended at −887.9421 eV, and the largest force ended at 0.036 eV/Å. The cell's moment is 0.00 μB.

Its atoms are O 1 to 16, Na 17 to 96 and Sb 97 to 113. These are the relaxed atoms nearest to the defect, and any others that moved far or hold much spin, with the moments that VASP found in their spheres.

| Atom | From the defect (Å) | Offset x, y, z (Å) | Moved (Å) | Moment (μB) |
|---|---|---|---|---|
| Sb113 (the defect's) | 0.00 | 0.00 0.00 0.00 |  | 0.00 |
| Sb102 | 2.80 | 2.79 0.01 −0.28 | 0.81 | 0.00 |
| Na21 | 2.81 | −1.69 −2.16 −0.63 | 0.79 | 0.00 |
| Na48 | 2.82 | −1.69 2.17 −0.63 | 0.78 | 0.00 |
| Na40 | 3.03 | 0.54 1.86 2.32 | 0.12 | 0.00 |
| Na36 | 3.03 | 0.53 −1.85 2.34 | 0.13 | 0.00 |
| Na46 | 3.07 | 0.03 0.01 −3.07 | 0.23 | 0.00 |
| Na50 | 3.13 | 1.10 2.92 −0.33 | 0.28 | 0.00 |
| Na30 | 3.14 | 1.10 −2.92 −0.33 | 0.30 | 0.00 |
| Na95 | 3.52 | −2.26 −1.70 2.10 | 0.11 | 0.00 |
| Na59 | 3.52 | −2.26 1.71 2.09 | 0.11 | 0.00 |
| O2 | 3.65 | −0.82 −3.37 1.13 | 0.23 | 0.00 |
| O6 | 3.65 | −0.81 3.38 1.13 | 0.23 | 0.00 |
| Sb106 | 4.12 | −4.12 0.00 −0.23 | 0.18 | 0.00 |
| Na88 | 5.39 | 5.07 1.73 −0.59 | 0.31 | 0.00 |

These pairs are much closer than any of their kind in the perfect crystal: Sb–Sb at 2.80 Å.

VASP's levels round the last filled one were these, in eV. The second spin's were the same.

```
 spin component 1
 k-point     1 :       0.1880    0.1870   -0.4580
  band No.  band energies     occupation
    366       1.5229      1.00000
    367       1.5459      1.00000
    368       1.5666      1.00000
    369       1.6563      1.00000
    370       2.4210      1.00000
    371       2.5390      1.00000
    372       3.8596      0.00000
    373       3.9506      0.00000
    374       4.0304      0.00000
    375       4.0414      0.00000
    376       4.0907      0.00000
    377       4.2010      0.00000
```

The mean potential at the atoms differs from the perfect cell's so that −0.111 eV is added to each, and the perfect cell's highest filled level, 1.520 eV, is taken away. The shares are from VASP's projections on the atoms.

| Band | Level (eV) | Filling | Atoms spanned | Largest shares |
|---|---|---|---|---|
| 370 | 0.79 | 1.00 | 4.1 | Sb113 44%, Sb102 19%, Sb101 6% |
| 371 | 0.91 | 1.00 | 3.8 | Sb113 47%, Sb102 15%, O2 9% |
| 372 | 2.23 | 0.00 | 56.8 | Sb106 4%, Sb110 4%, Sb100 3% |

VASP's potentials at the atoms were these, in eV.

```
       1 -74.7256       2 -74.4925       3 -74.7939       4 -74.7253       5 -74.7277
       6 -74.4878       7 -74.8067       8 -74.6986       9 -74.7573      10 -74.6524
      11 -74.7572      12 -74.7521      13 -74.7593      14 -74.6636      15 -74.7627
      16 -74.6971      17 -51.6259      18 -51.6805      19 -51.7091      20 -51.5846
      21 -51.7953      22 -52.1492      23 -52.1023      24 -52.1073      25 -52.1144
      26 -52.3370      27 -52.4772      28 -52.1020      29 -52.1710      30 -52.3103
      31 -52.4972      32 -52.1022      33 -51.6035      34 -51.6524      35 -51.5251
      36 -51.6030      37 -51.6613      38 -51.6485      39 -51.5328      40 -51.6150
      41 -52.1117      42 -52.1681      43 -51.9820      44 -52.0548      45 -52.0594
      46 -52.2072      47 -52.4701      48 -51.8048      49 -52.1559      50 -52.3217
      51 -52.5112      52 -51.9704      53 -51.6868      54 -51.6410      55 -51.7157
      56 -51.5841      57 -51.6576      58 -51.6405      59 -51.7704      60 -51.5976
      61 -51.8581      62 -52.1168      63 -52.1274      64 -52.1284      65 -52.1326
      66 -52.4545      67 -52.5363      68 -51.9930      69 -52.1671      70 -52.5941
      71 -52.4606      72 -52.1297      73 -51.6615      74 -51.6297      75 -51.3738
      76 -51.7228      77 -51.6858      78 -51.6482      79 -51.3508      80 -51.7517
      81 -51.9851      82 -52.1697      83 -52.0252      84 -52.1148      85 -52.1143
      86 -52.5122      87 -52.5426      88 -51.8397      89 -52.1177      90 -52.5928
      91 -52.4862      92 -52.0204      93 -51.6809      94 -51.6345      95 -51.7832
      96 -51.5613      97 -93.9102      98 -93.8359      99 -93.9300     100 -93.8261
     101 -93.8316     102 -93.9750     103 -93.9284     104 -93.8174     105 -93.9310
     106 -93.7820     107 -93.9014     108 -93.8195     109 -93.9249     110 -93.8957
     111 -93.9064     112 -93.8294     113 -93.4787
```

The point-charge model gives +0.125 eV for the images. Beyond 6.31 Å the 58 far atoms' potentials differ from the model's by −0.129 V, with a scatter of 0.045 V. So E_corr = 0.125 − (−1)(−0.129) = −0.004 eV.

E_defect − E_perfect = −887.9421 − (−866.9223) = −21.020 eV.

With the second sampling of k the same atoms gave this.

```
   1 F= -.88794436E+03 E0= -.88794436E+03  d E =-.821471E-35  mag=    -0.0000
```

There the difference is −887.9444 − (−866.9048) = −21.040 eV. The error bar is √(0.020² + 0.045² + 0.001²), which is rounded to 0.05 eV.

Against the pure elements, with E_F = 0, E_f = −21.020 + (−0.004) − (−25.543) + (−1)(1.344) = 3.18 ± 0.05 eV. It becomes 3.18 − (−0.91) = 4.08 eV when O-rich and 3.18 − (−2.26) = 5.44 eV when O-poor.

##### Charge −2

VASP printed this energy after each step of the relaxation, in eV, and then these last iterations.

```
   1 F= -.88361785E+03 E0= -.88361781E+03  d E =-.807102E-04  mag=     1.0002
   1 F= -.88401431E+03 E0= -.88401431E+03  d E =-.884014E+03  mag=     1.0000
   2 F= -.88404320E+03 E0= -.88404320E+03  d E =-.884043E+03  mag=     1.0000
   3 F= -.88414849E+03 E0= -.88414849E+03  d E =-.884148E+03  mag=     1.0000
   4 F= -.88417430E+03 E0= -.88417430E+03  d E =-.884174E+03  mag=     1.0000
   5 F= -.88418460E+03 E0= -.88418460E+03  d E =-.884185E+03  mag=     1.0000
   6 F= -.88418919E+03 E0= -.88418919E+03  d E =-.884189E+03  mag=     1.0000
   7 F= -.88419255E+03 E0= -.88419255E+03  d E =-.884193E+03  mag=     1.0000
   8 F= -.88419460E+03 E0= -.88419460E+03  d E =-.884195E+03  mag=     1.0000
   1 F= -.88419592E+03 E0= -.88419592E+03  d E =-.576350E-12  mag=     1.0000

       N       E                     dE             d eps       ncg     rms          rms(c)
DAV:   1    -0.884209746517E+03   -0.88421E+03   -0.37448E+00  1680   0.355E+00    0.881E-01
DAV:   2    -0.884201201975E+03    0.85445E-02   -0.11894E-01  1590   0.993E-01    0.573E-01
DAV:   3    -0.884195030447E+03    0.61715E-02   -0.29805E-02  1950   0.448E-01    0.209E-01
DAV:   4    -0.884196085632E+03   -0.10552E-02   -0.14463E-02  1680   0.241E-01    0.126E-01
DAV:   5    -0.884195918156E+03    0.16748E-03   -0.17358E-03  1500   0.109E-01
   1 F= -.88419592E+03 E0= -.88419592E+03  d E =-.576350E-12  mag=     1.0000

  free  energy   TOTEN  =      -884.19591816 eV
  energy  without entropy=     -884.19591816  energy(sigma->0) =     -884.19591816
```

It has 1 hole more than the nominal charges would give. It started from PET-MAD's structure, with the bonds round one or two ions bent to hold the extra charge, slightly shaken. In 10 steps F fell by 0.58 eV, E0 ended at −884.1959 eV, and the largest force ended at 0.039 eV/Å. The cell's moment is 1.00 μB.

Its atoms are O 1 to 16, Na 17 to 96 and Sb 97 to 113. These are the relaxed atoms nearest to the defect, and any others that moved far or hold much spin, with the moments that VASP found in their spheres.

| Atom | From the defect (Å) | Offset x, y, z (Å) | Moved (Å) | Moment (μB) |
|---|---|---|---|---|
| Sb113 (the defect's) | 0.00 | 0.00 0.00 0.00 |  | 0.00 |
| Sb102 | 2.82 | 2.80 0.04 −0.25 | 0.79 | 0.00 |
| Na21 | 2.83 | −1.67 −2.20 −0.61 | 0.85 | 0.01 |
| Na48 | 2.84 | −1.66 2.22 −0.61 | 0.80 | 0.01 |
| Na36 | 3.04 | 0.58 −1.83 2.35 | 0.12 | 0.00 |
| Na46 | 3.04 | 0.04 0.03 −3.04 | 0.25 | 0.00 |
| Na40 | 3.05 | 0.63 1.86 2.33 | 0.08 | 0.00 |
| Na30 | 3.14 | 1.15 −2.90 −0.31 | 0.28 | 0.00 |
| Na50 | 3.16 | 1.15 2.92 −0.32 | 0.29 | 0.00 |
| Na59 | 3.50 | −2.20 1.73 2.10 | 0.14 | 0.00 |
| Na95 | 3.50 | −2.22 −1.70 2.10 | 0.11 | 0.00 |
| O2 | 3.63 | −0.73 −3.36 1.18 | 0.24 | 0.01 |
| O6 | 3.65 | −0.72 3.38 1.17 | 0.20 | 0.01 |
| Sb106 | 4.07 | −4.07 0.02 −0.18 | 0.16 | 0.01 |
| Na61 | 5.41 | 5.11 −1.69 −0.57 | 0.30 | 0.00 |
| Na88 | 5.44 | 5.11 1.76 −0.57 | 0.32 | 0.00 |

These pairs are much closer than any of their kind in the perfect crystal: Sb–Sb at 2.82 Å.

VASP's levels round the last filled one were these, in eV.

```
 spin component 1
 k-point     1 :       0.1880    0.1870   -0.4580
  band No.  band energies     occupation
    367       1.5467      1.00000
    368       1.5792      1.00000
    369       1.7109      1.00000
    370       2.4024      1.00000
    371       2.5448      1.00000
    372       3.6493      1.00000
    373       3.8491      0.00000
    374       3.9668      0.00000
    375       3.9990      0.00000
    376       4.0383      0.00000
    377       4.1594      0.00000
    378       4.2111      0.00000
 spin component 2
 k-point     1 :       0.1880    0.1870   -0.4580
  band No.  band energies     occupation
    366       1.5339      1.00000
    367       1.5529      1.00000
    368       1.5846      1.00000
    369       1.7305      1.00000
    370       2.4085      1.00000
    371       2.5504      1.00000
    372       3.8442      0.00000
    373       3.9764      0.00000
    374       4.0014      0.00000
    375       4.0371      0.00000
    376       4.1454      0.00000
    377       4.2338      0.00000
```

The mean potential at the atoms differs from the perfect cell's so that −0.104 eV is added to each, and the perfect cell's highest filled level, 1.520 eV, is taken away. The shares are from VASP's projections on the atoms.

| Spin | Band | Level (eV) | Filling | Atoms spanned | Largest shares |
|---|---|---|---|---|---|
| up | 370 | 0.78 | 1.00 | 4.2 | Sb113 45%, Sb102 18%, Sb101 5% |
| up | 371 | 0.92 | 1.00 | 3.8 | Sb113 48%, Sb102 14%, O2 9% |
| up | 372 | 2.03 | 1.00 | 21.2 | Na70 10%, Na90 9%, Sb106 9% |
| up | 373 | 2.23 | 0.00 | 47 | Sb105 5%, Sb109 5%, Sb99 4% |
| down | 369 | 0.11 | 1.00 | 5 | Sb106 42%, Sb102 9%, Sb98 7% |
| down | 370 | 0.78 | 1.00 | 4.1 | Sb113 45%, Sb102 18%, Sb101 5% |
| down | 371 | 0.93 | 1.00 | 3.8 | Sb113 48%, Sb102 14%, O2 9% |
| down | 372 | 2.22 | 0.00 | 48.8 | Sb109 5%, Sb105 5%, Sb97 4% |

VASP's potentials at the atoms were these, in eV.

```
       1 -74.7899       2 -74.4348       3 -74.8400       4 -74.7181       5 -74.8038
       6 -74.4376       7 -74.8444       8 -74.6919       9 -74.8174      10 -74.6318
      11 -74.7693      12 -74.7808      13 -74.8101      14 -74.6420      15 -74.7751
      16 -74.7237      17 -51.6677      18 -51.6840      19 -51.7349      20 -51.5803
      21 -51.6294      22 -52.2168      23 -52.0477      24 -52.1917      25 -52.1945
      26 -52.3470      27 -52.5376      28 -52.1039      29 -52.2371      30 -52.2962
      31 -52.5917      32 -52.0489      33 -51.6586      34 -51.6546      35 -51.5427
      36 -51.6206      37 -51.7184      38 -51.6612      39 -51.5401      40 -51.6500
      41 -52.1003      42 -52.2207      43 -51.9502      44 -52.1633      45 -52.1522
      46 -52.2194      47 -52.5073      48 -51.6095      49 -52.2129      50 -52.2865
      51 -52.6096      52 -51.9273      53 -51.7422      54 -51.6565      55 -51.7357
      56 -51.5659      57 -51.6567      58 -51.7097      59 -51.7859      60 -51.6008
      61 -51.8796      62 -52.1755      63 -52.0550      64 -52.2047      65 -52.2030
      66 -52.4445      67 -52.5914      68 -52.0018      69 -52.2249      70 -52.0973
      71 -52.5345      72 -52.0574      73 -51.6596      74 -51.6998      75 -51.3829
      76 -51.7484      77 -51.6828      78 -51.7127      79 -51.3738      80 -51.7818
      81 -51.9853      82 -52.2176      83 -51.9356      84 -52.1732      85 -52.1944
      86 -52.5115      87 -52.5960      88 -51.8747      89 -52.1881      90 -52.0930
      91 -52.5659      92 -51.9184      93 -51.6656      94 -51.6950      95 -51.7860
      96 -51.5944      97 -93.9683      98 -93.8444      99 -93.9816     100 -93.7541
     101 -93.9062     102 -94.0004     103 -93.9792     104 -93.7526     105 -93.9985
     106 -93.6182     107 -93.9812     108 -93.7670     109 -93.9965     110 -93.7763
     111 -93.9810     112 -93.7687     113 -93.4807
```

The point-charge model gives +0.502 eV for the images. Beyond 6.31 Å the 58 far atoms' potentials differ from the model's by −0.138 V, with a scatter of 0.068 V. So E_corr = 0.502 − (−2)(−0.138) = +0.225 eV.

E_defect − E_perfect = −884.1959 − (−866.9223) = −17.274 eV.

With the second sampling of k the same atoms gave this.

```
   1 F= -.88423899E+03 E0= -.88423899E+03  d E =-.176059E-09  mag=     1.0000
```

There the difference is −884.2390 − (−866.9048) = −17.334 eV. The error bar is √(0.061² + 0.136² + 0.002²), which is rounded to 0.15 eV.

Against the pure elements, with E_F = 0, E_f = −17.274 + (0.225) − (−25.543) + (−2)(1.344) = 5.81 ± 0.15 eV. It becomes 5.81 − (−0.91) = 6.71 eV when O-rich and 5.81 − (−2.26) = 8.07 eV when O-poor.

##### Charge −3

VASP printed this energy after each step of the relaxation, in eV, and then these last iterations.

```
   1 F= -.88001773E+03 E0= -.88001758E+03  d E =-.304412E-03
   1 F= -.88014261E+03 E0= -.88014251E+03  d E =-.880143E+03
   2 F= -.88025420E+03 E0= -.88025416E+03  d E =-.880254E+03
   3 F= -.88027429E+03 E0= -.88027424E+03  d E =-.880274E+03
   4 F= -.88028176E+03 E0= -.88028171E+03  d E =-.880282E+03
   5 F= -.88028412E+03 E0= -.88028408E+03  d E =-.880284E+03
   6 F= -.88028527E+03 E0= -.88028522E+03  d E =-.880285E+03
   1 F= -.88028559E+03 E0= -.88028555E+03  d E =-.870467E-04

       N       E                     dE             d eps       ncg     rms          rms(c)
...
DAV:   2    -0.880297957214E+03    0.12797E-01   -0.29376E-01   900   0.139E+00    0.610E-01
DAV:   3    -0.880289429061E+03    0.85282E-02   -0.64215E-02   885   0.536E-01    0.400E-01
DAV:   4    -0.880285001134E+03    0.44279E-02   -0.31527E-02   855   0.529E-01    0.126E-01
DAV:   5    -0.880285888768E+03   -0.88763E-03   -0.13395E-02   795   0.229E-01    0.154E-01
DAV:   6    -0.880285621251E+03    0.26752E-03   -0.22541E-03   675   0.118E-01    0.703E-02
DAV:   7    -0.880285591406E+03    0.29845E-04   -0.82895E-04   555   0.540E-02
   1 F= -.88028559E+03 E0= -.88028555E+03  d E =-.870467E-04

  free  energy   TOTEN  =      -880.28559141 eV
  energy  without entropy=     -880.28550436  energy(sigma->0) =     -880.28554788
```

It started from PET-MAD's structure, slightly shaken. In 8 steps F fell by 0.27 eV, E0 ended at −880.2855 eV, and the largest force ended at 0.025 eV/Å. Its electrons are even in number, and this run had no unpaired spins.

Its atoms are O 1 to 16, Na 17 to 96 and Sb 97 to 113. These are the relaxed atoms nearest to the defect, and any others that moved far.

| Atom | From the defect (Å) | Offset x, y, z (Å) | Moved (Å) |
|---|---|---|---|
| Sb113 (the defect's) | 0.00 | 0.00 0.00 0.00 |  |
| Sb102 | 2.81 | 2.79 −0.01 −0.32 | 0.81 |
| Na48 | 2.83 | −1.69 2.17 −0.65 | 0.79 |
| Na21 | 2.83 | −1.69 −2.17 −0.65 | 0.80 |
| Na40 | 3.03 | 0.53 1.86 2.32 | 0.14 |
| Na36 | 3.03 | 0.53 −1.86 2.33 | 0.13 |
| Na46 | 3.08 | 0.06 0.00 −3.08 | 0.23 |
| Na50 | 3.13 | 1.11 2.91 −0.35 | 0.28 |
| Na30 | 3.14 | 1.11 −2.92 −0.35 | 0.30 |
| Na59 | 3.52 | −2.28 1.70 2.08 | 0.09 |
| Na95 | 3.52 | −2.28 −1.71 2.08 | 0.09 |
| O6 | 3.64 | −0.80 3.37 1.12 | 0.23 |
| O2 | 3.64 | −0.80 −3.37 1.12 | 0.22 |
| Sb106 | 4.13 | −4.12 0.00 −0.25 | 0.19 |
| Na88 | 5.39 | 5.07 1.72 −0.61 | 0.31 |

These pairs are much closer than any of their kind in the perfect crystal: Sb–Sb at 2.81 Å.

VASP's levels round the last filled one were these, in eV.

```
 k-point     1 :       0.1880    0.1870   -0.4580
  band No.  band energies     occupation
    367       1.5283      2.00000
    368       1.5522      2.00000
    369       1.6488      2.00000
    370       2.3827      2.00000
    371       2.5097      2.00000
    372       3.8137      1.99914
    373       3.9080      0.00086
    374       3.9869      0.00000
    375       4.0024      0.00000
    376       4.0482      0.00000
    377       4.1535      0.00000
    378       4.2770      0.00000
```

The mean potential at the atoms differs from the perfect cell's so that −0.099 eV is added to each, and the perfect cell's highest filled level, 1.520 eV, is taken away. The shares are from VASP's projections on the atoms.

| Band | Level (eV) | Filling | Atoms spanned | Largest shares |
|---|---|---|---|---|
| 370 | 0.76 | 1.00 | 4.2 | Sb113 44%, Sb102 19%, Sb101 7% |
| 371 | 0.89 | 1.00 | 3.8 | Sb113 47%, Sb102 15%, O2 9% |
| 372 | 2.20 | 1.00 | 59.6 | Sb106 4%, Sb110 3%, Sb100 3% |
| 373 | 2.29 | 0.00 | 52.5 | Sb106 4%, Sb105 4%, Na90 4% |

The defect, or an ion beside it, has given up one or more of the electrons that its nominal charge would keep. The orbital that holds the electron, or part of it, spans 59.6 atoms and lies near the conduction band's edge, so the electron has gone to the band. From this start the defect doesn't localise that carrier, so this isn't counted as a charge state of its own. The carrier is taken as free, which leaves out any weaker binding.

##### Its transition levels

Its lowest states cross where E_F = (1.97 − (1.37))/1 = 0.61 eV, from +1 to 0 and E_F = (3.18 − (1.97))/1 = 1.20 eV, from 0 to −1.

#### The Sb-on-O antisite, on site O1

##### Charge +1

VASP printed this energy after each step of the relaxation, in eV, and then these last iterations.

```
   1 F= -.87914842E+03 E0= -.87914834E+03  d E =-.158622E-03  mag=     2.0000
   1 F= -.88212831E+03 E0= -.88212830E+03  d E =-.882128E+03  mag=     1.9998
   2 F= -.88304360E+03 E0= -.88304360E+03  d E =-.883044E+03  mag=     1.9999
   3 F= -.88325033E+03 E0= -.88325033E+03  d E =-.883250E+03  mag=     2.0000
   4 F= -.88330430E+03 E0= -.88330430E+03  d E =-.883304E+03  mag=     2.0000
   5 F= -.88333373E+03 E0= -.88333373E+03  d E =-.883334E+03  mag=     1.9999
   6 F= -.88335268E+03 E0= -.88335268E+03  d E =-.883353E+03  mag=     2.0000
   7 F= -.88337082E+03 E0= -.88337082E+03  d E =-.883371E+03  mag=     2.0001
   8 F= -.88337760E+03 E0= -.88337760E+03  d E =-.883378E+03  mag=     1.9999
   9 F= -.88338218E+03 E0= -.88338218E+03  d E =-.883382E+03  mag=     2.0000
  10 F= -.88338372E+03 E0= -.88338372E+03  d E =-.883384E+03  mag=     2.0000
  11 F= -.88338493E+03 E0= -.88338493E+03  d E =-.883385E+03  mag=     1.9999
   1 F= -.88338575E+03 E0= -.88338575E+03  d E =-.272689E-19  mag=     2.0000

       N       E                     dE             d eps       ncg     rms          rms(c)
...
DAV:   2    -0.883391135214E+03    0.51800E-02   -0.12001E-01  1650   0.973E-01    0.574E-01
DAV:   3    -0.883385307429E+03    0.58278E-02   -0.16568E-02  1995   0.400E-01    0.245E-01
DAV:   4    -0.883386015039E+03   -0.70761E-03   -0.17540E-02  1665   0.279E-01    0.144E-01
DAV:   5    -0.883385777051E+03    0.23799E-03   -0.32022E-03  1620   0.159E-01    0.103E-01
DAV:   6    -0.883385783187E+03   -0.61362E-05   -0.35435E-03  1155   0.167E-01    0.732E-02
DAV:   7    -0.883385747086E+03    0.36101E-04   -0.35702E-04  1050   0.460E-02
   1 F= -.88338575E+03 E0= -.88338575E+03  d E =-.272689E-19  mag=     2.0000

  free  energy   TOTEN  =      -883.38574709 eV
  energy  without entropy=     -883.38574709  energy(sigma->0) =     -883.38574709
```

It has 2 holes more than the nominal charges would give. It started from the perfect crystal's positions, with the bonds round one or two ions bent to hold the extra charge, slightly shaken. In 13 steps F fell by 4.24 eV, E0 ended at −883.3858 eV, and the largest force ended at 0.026 eV/Å. The cell's moment is 2.00 μB.

Its atoms are O 1 to 15, Na 16 to 95 and Sb 96 to 112. These are the relaxed atoms nearest to the defect, and any others that moved far or hold much spin, with the moments that VASP found in their spheres.

| Atom | From the defect (Å) | Offset x, y, z (Å) | Moved (Å) | Moment (μB) |
|---|---|---|---|---|
| Sb100 (the defect's) | 0.00 | 0.00 0.00 0.00 | 0.39 | 0.43 |
| Na44 | 2.84 | −0.03 −1.84 −2.16 | 0.64 | 0.00 |
| Na43 | 2.85 | −0.03 1.90 −2.12 | 0.61 | 0.00 |
| Na53 | 2.87 | 1.63 −1.88 1.43 | 0.76 | 0.00 |
| Na37 | 2.87 | 1.62 1.92 1.40 | 0.72 | 0.00 |
| Na52 | 2.93 | −1.99 −1.58 1.46 | 0.41 | 0.00 |
| Na36 | 2.94 | −1.98 1.62 1.44 | 0.38 | 0.00 |
| Na70 | 3.07 | −2.58 0.04 −1.66 | 0.35 | 0.00 |
| Na50 | 3.32 | 3.15 0.03 −1.03 | 0.51 | 0.00 |
| Na45 | 3.35 | 0.48 0.03 3.32 | 0.32 | 0.00 |
| O7 | 3.56 | 2.70 0.04 2.31 | 0.15 | 0.06 |
| O11 | 4.18 | −3.46 0.02 2.36 | 0.17 | 0.01 |
| Sb98 | 4.43 | 2.81 −3.18 −1.27 | 0.06 | 0.07 |
| Sb103 | 4.48 | 2.82 3.24 −1.27 | 0.04 | 0.07 |

VASP's levels round the last filled one were these, in eV.

```
 spin component 1
 k-point     1 :       0.1880    0.1870   -0.4580
  band No.  band energies     occupation
    363       1.5407      1.00000
    364       1.5560      1.00000
    365       1.5725      1.00000
    366       1.6506      1.00000
    367       1.6730      1.00000
    368       1.7889      1.00000
    369       3.9024      0.00000
    370       4.0158      0.00000
    371       4.0771      0.00000
    372       4.1144      0.00000
    373       4.1594      0.00000
    374       4.2216      0.00000
 spin component 2
 k-point     1 :       0.1880    0.1870   -0.4580
  band No.  band energies     occupation
    361       1.5142      1.00000
    362       1.5431      1.00000
    363       1.5643      1.00000
    364       1.5868      1.00000
    365       1.6234      1.00000
    366       1.9115      1.00000
    367       2.2015      0.00000
    368       2.2504      0.00000
    369       3.9188      0.00000
    370       4.0224      0.00000
    371       4.0954      0.00000
    372       4.1315      0.00000
```

The mean potential at the atoms differs from the perfect cell's so that −0.106 eV is added to each, and the perfect cell's highest filled level, 1.520 eV, is taken away. The shares are from VASP's projections on the atoms.

| Spin | Band | Level (eV) | Filling | Atoms spanned | Largest shares |
|---|---|---|---|---|---|
| up | 368 | 0.16 | 1.00 | 7.9 | Sb100 26%, Sb101 19%, Sb99 9% |
| up | 369 | 2.28 | 0.00 | 41 | Sb96 6%, Sb101 5%, Na46 4% |
| down | 366 | 0.29 | 1.00 | 6.5 | Sb100 34%, Sb101 14%, Sb99 9% |
| down | 367 | 0.58 | 0.00 | 4.3 | Sb100 45%, O7 11%, Sb98 10% |
| down | 368 | 0.62 | 0.00 | 3.7 | Sb100 49%, Sb103 13%, Sb111 9% |

VASP's potentials at the atoms were these, in eV.

```
       1 -74.7714       2 -74.6759       3 -74.6818       4 -74.7093       5 -74.6743
       6 -74.6827       7 -74.8821       8 -74.7414       9 -74.6373      10 -74.7087
      11 -74.6900      12 -74.7222      13 -74.6510      14 -74.7373      15 -74.7064
      16 -51.6641      17 -51.7200      18 -51.5810      19 -51.6082      20 -52.0426
      21 -52.0308      22 -52.0169      23 -52.1297      24 -52.1161      25 -52.3086
      26 -52.4815      27 -51.9550      28 -52.1597      29 -52.3950      30 -52.3553
      31 -52.0121      32 -51.6432      33 -51.7581      34 -51.5359      35 -51.5017
      36 -51.9734      37 -52.0476      38 -51.5277      39 -51.5001      40 -51.9543
      41 -52.1615      42 -52.0719      43 -52.3748      44 -52.3941      45 -52.2629
      46 -52.4624      47 -52.0506      48 -52.0280      49 -52.4021      50 -52.4698
      51 -52.0839      52 -51.9197      53 -52.0506      54 -51.5708      55 -51.6073
      56 -51.6453      57 -51.7153      58 -51.5333      59 -51.5843      60 -51.9959
      61 -52.0722      62 -52.0765      63 -52.0619      64 -52.0602      65 -52.3161
      66 -52.4679      67 -51.9610      68 -52.0781      69 -52.4208      70 -52.5674
      71 -52.0815      72 -51.6360      73 -51.7128      74 -51.6305      75 -51.5160
      76 -51.7181      77 -51.6424      78 -51.6244      79 -51.5364      80 -51.9786
      81 -52.0970      82 -52.0139      83 -51.9684      84 -51.9751      85 -52.3747
      86 -52.4785      87 -51.9997      88 -52.0707      89 -52.3994      90 -52.5286
      91 -51.9922      92 -51.7112      93 -51.6316      94 -51.5508      95 -51.5983
      96 -93.8855      97 -93.7928      98 -94.0321      99 -93.8357     100 -94.4320
     101 -93.8190     102 -93.7760     103 -94.0364     104 -93.8497     105 -93.9094
     106 -93.7912     107 -94.0028     108 -93.8520     109 -93.8503     110 -93.7912
     111 -94.0404     112 -93.8581
```

The point-charge model gives +0.125 eV for the images. Beyond 6.31 Å the 69 far atoms' potentials differ from the model's by −0.110 V, with a scatter of 0.045 V. So E_corr = 0.125 − (+1)(−0.110) = +0.235 eV.

E_defect − E_perfect = −883.3858 − (−866.9223) = −16.463 eV.

With the second sampling of k the same atoms gave this.

```
   1 F= -.88336697E+03 E0= -.88336697E+03  d E =-.307149E-11  mag=     1.9999
```

There the difference is −883.3670 − (−866.9048) = −16.462 eV. The error bar is √(0.001² + 0.045² + 0.001²), which is rounded to 0.05 eV.

Against the pure elements, with E_F = 0, E_f = −16.463 + (0.235) − (−25.543) + (−5.676) + (+1)(1.344) = 4.98 ± 0.05 eV. It becomes 4.98 − (−0.91) + (−3.41) = 2.48 eV when O-rich and 4.98 − (−2.26) + (−4.32) = 2.93 eV when O-poor.

##### Charge 0

VASP printed this energy after each step of the relaxation, in eV, and then these last iterations.

```
   1 F= -.88093049E+03 E0= -.88093049E+03  d E =-.313763E-21  mag=     1.0000
   1 F= -.88118032E+03 E0= -.88118032E+03  d E =-.881180E+03  mag=     1.0000
   2 F= -.88122895E+03 E0= -.88122895E+03  d E =-.881229E+03  mag=     1.0000
   3 F= -.88124685E+03 E0= -.88124685E+03  d E =-.881247E+03  mag=     1.0000
   4 F= -.88126064E+03 E0= -.88126064E+03  d E =-.881261E+03  mag=     1.0000
   5 F= -.88126492E+03 E0= -.88126492E+03  d E =-.881265E+03  mag=     1.0000
   6 F= -.88126903E+03 E0= -.88126903E+03  d E =-.881269E+03  mag=     1.0000
   7 F= -.88127035E+03 E0= -.88127035E+03  d E =-.881270E+03  mag=     1.0000
   8 F= -.88127136E+03 E0= -.88127136E+03  d E =-.881271E+03  mag=     1.0000
   9 F= -.88127180E+03 E0= -.88127180E+03  d E =-.881272E+03  mag=     1.0000
   1 F= -.88127234E+03 E0= -.88127234E+03  d E =-.450850E-17  mag=     1.0000

       N       E                     dE             d eps       ncg     rms          rms(c)
DAV:   1    -0.881276341113E+03   -0.88128E+03   -0.11741E+00  1830   0.214E+00    0.513E-01
DAV:   2    -0.881274691551E+03    0.16496E-02   -0.44614E-02  1650   0.647E-01    0.334E-01
DAV:   3    -0.881272398686E+03    0.22929E-02   -0.51812E-03  1800   0.229E-01    0.159E-01
DAV:   4    -0.881272329906E+03    0.68780E-04   -0.67887E-03  1380   0.201E-01    0.777E-02
DAV:   5    -0.881272339486E+03   -0.95802E-05   -0.20149E-03  1530   0.119E-01
   1 F= -.88127234E+03 E0= -.88127234E+03  d E =-.450850E-17  mag=     1.0000

  free  energy   TOTEN  =      -881.27233949 eV
  energy  without entropy=     -881.27233949  energy(sigma->0) =     -881.27233949
```

It has 1 hole more than the nominal charges would give. It started from PET-MAD's structure, with the bonds round one or two ions bent to hold the extra charge, slightly shaken. In 11 steps F fell by 0.34 eV, E0 ended at −881.2723 eV, and the largest force ended at 0.015 eV/Å. The cell's moment is 1.00 μB.

Its atoms are O 1 to 15, Na 16 to 95 and Sb 96 to 112. These are the relaxed atoms nearest to the defect, and any others that moved far or hold much spin, with the moments that VASP found in their spheres.

| Atom | From the defect (Å) | Offset x, y, z (Å) | Moved (Å) | Moment (μB) |
|---|---|---|---|---|
| Sb100 (the defect's) | 0.00 | 0.00 0.00 0.00 | 0.39 | 0.24 |
| Na44 | 2.81 | −0.02 −1.86 −2.11 | 0.58 | 0.00 |
| Na43 | 2.83 | −0.10 1.88 −2.10 | 0.62 | 0.00 |
| Na37 | 2.84 | 1.63 1.84 1.43 | 0.72 | 0.01 |
| Na53 | 2.85 | 1.66 −1.85 1.40 | 0.72 | 0.00 |
| Na52 | 2.89 | −1.98 −1.57 1.41 | 0.34 | 0.00 |
| Na36 | 2.90 | −1.99 1.58 1.39 | 0.35 | 0.00 |
| Na70 | 3.03 | −2.58 0.00 −1.59 | 0.28 | 0.00 |
| Na50 | 3.22 | 3.06 −0.04 −1.00 | 0.60 | 0.00 |
| Na45 | 3.34 | 0.51 −0.01 3.30 | 0.33 | 0.00 |
| O7 | 3.69 | 2.80 −0.01 2.41 | 0.29 | 0.00 |
| O11 | 4.19 | −3.47 −0.01 2.34 | 0.16 | 0.00 |
| Sb103 | 4.45 | 2.81 3.21 −1.28 | 0.06 | 0.05 |
| Sb98 | 4.53 | 2.86 −3.27 −1.29 | 0.12 | 0.02 |

VASP's levels round the last filled one were these, in eV.

```
 spin component 1
 k-point     1 :       0.1880    0.1870   -0.4580
  band No.  band energies     occupation
    363       1.5373      1.00000
    364       1.5565      1.00000
    365       1.6057      1.00000
    366       1.7966      1.00000
    367       1.9499      1.00000
    368       2.0102      1.00000
    369       3.8949      0.00000
    370       3.9669      0.00000
    371       4.0737      0.00000
    372       4.1056      0.00000
    373       4.1362      0.00000
    374       4.2137      0.00000
 spin component 2
 k-point     1 :       0.1880    0.1870   -0.4580
  band No.  band energies     occupation
    362       1.5126      1.00000
    363       1.5466      1.00000
    364       1.5688      1.00000
    365       1.6157      1.00000
    366       2.0375      1.00000
    367       2.1108      1.00000
    368       2.4788      0.00000
    369       3.9018      0.00000
    370       3.9698      0.00000
    371       4.0773      0.00000
    372       4.1123      0.00000
    373       4.1426      0.00000
```

The mean potential at the atoms differs from the perfect cell's so that −0.094 eV is added to each, and the perfect cell's highest filled level, 1.520 eV, is taken away. The shares are from VASP's projections on the atoms.

| Spin | Band | Level (eV) | Filling | Atoms spanned | Largest shares |
|---|---|---|---|---|---|
| up | 366 | 0.18 | 1.00 | 6.5 | Sb100 31%, Sb103 18%, Sb111 11% |
| up | 367 | 0.34 | 1.00 | 5.1 | Sb100 40%, Sb101 14%, Sb104 7% |
| up | 368 | 0.40 | 1.00 | 5 | Sb100 41%, Sb98 11%, O7 10% |
| up | 369 | 2.28 | 0.00 | 48 | Sb96 5%, Sb101 4%, Na46 4% |
| down | 366 | 0.42 | 1.00 | 4.6 | Sb100 43%, Sb101 13%, Sb104 7% |
| down | 367 | 0.50 | 1.00 | 4.7 | Sb100 43%, Sb98 11%, O7 9% |
| down | 368 | 0.86 | 0.00 | 3.1 | Sb100 55%, Sb103 12%, Sb111 7% |

E_defect − E_perfect = −881.2723 − (−866.9223) = −14.350 eV.

With the second sampling of k the same atoms gave this.

```
   1 F= -.88123824E+03 E0= -.88123824E+03  d E =-.353718E-22  mag=     1.0000
```

There the difference is −881.2382 − (−866.9048) = −14.333 eV. The error bar is √(0.017² + 0.000²), which is rounded to 0.02 eV.

Against the pure elements, with E_F = 0, E_f = −14.350 − (−25.543) + (−5.676) = 5.52 ± 0.02 eV. It becomes 5.52 − (−0.91) + (−3.41) = 3.01 eV when O-rich and 5.52 − (−2.26) + (−4.32) = 3.46 eV when O-poor.

##### Charge −1

VASP printed this energy after each step of the relaxation, in eV, and then these last iterations.

```
   1 F= -.87237958E+03 E0= -.87237958E+03  d E =-.612665E-12
   1 F= -.87693684E+03 E0= -.87693684E+03  d E =-.876937E+03
   2 F= -.87835503E+03 E0= -.87835503E+03  d E =-.878355E+03
   3 F= -.87873399E+03 E0= -.87873399E+03  d E =-.878734E+03
   4 F= -.87880680E+03 E0= -.87880680E+03  d E =-.878807E+03
   5 F= -.87883487E+03 E0= -.87883487E+03  d E =-.878835E+03
   6 F= -.87885340E+03 E0= -.87885340E+03  d E =-.878853E+03
   7 F= -.87886010E+03 E0= -.87886010E+03  d E =-.878860E+03
   8 F= -.87886602E+03 E0= -.87886602E+03  d E =-.878866E+03
   9 F= -.87886733E+03 E0= -.87886733E+03  d E =-.878867E+03
   1 F= -.87886847E+03 E0= -.87886847E+03  d E =-.996672E-21

       N       E                     dE             d eps       ncg     rms          rms(c)
...
DAV:   3    -0.878868601843E+03    0.11098E-01   -0.21365E-02   936   0.517E-01    0.353E-01
DAV:   4    -0.878868302043E+03    0.29980E-03   -0.45185E-02   808   0.566E-01    0.177E-01
DAV:   5    -0.878869067741E+03   -0.76570E-03   -0.14543E-02   760   0.304E-01    0.225E-01
DAV:   6    -0.878868707351E+03    0.36039E-03   -0.47920E-03   584   0.254E-01    0.110E-01
DAV:   7    -0.878868597931E+03    0.10942E-03   -0.73050E-03   576   0.151E-01    0.124E-01
DAV:   8    -0.878868468602E+03    0.12933E-03   -0.20687E-03   544   0.875E-02
   1 F= -.87886847E+03 E0= -.87886847E+03  d E =-.996672E-21

  free  energy   TOTEN  =      -878.86846860 eV
  energy  without entropy=     -878.86846860  energy(sigma->0) =     -878.86846860
```

At this charge every ion could keep its nominal one. It started from the perfect crystal's positions, slightly shaken. In 11 steps F fell by 6.49 eV, E0 ended at −878.8685 eV, and the largest force ended at 0.047 eV/Å. Its electrons are even in number, and this run had no unpaired spins.

Its atoms are O 1 to 15, Na 16 to 95 and Sb 96 to 112. These are the relaxed atoms nearest to the defect, and any others that moved far.

| Atom | From the defect (Å) | Offset x, y, z (Å) | Moved (Å) |
|---|---|---|---|
| Sb100 (the defect's) | 0.00 | 0.00 0.00 0.00 | 0.33 |
| Na43 | 2.78 | 0.04 1.86 −2.06 | 0.50 |
| Na44 | 2.78 | 0.02 −1.86 −2.07 | 0.50 |
| Na53 | 2.81 | 1.67 −1.85 1.29 | 0.68 |
| Na37 | 2.81 | 1.67 1.86 1.29 | 0.67 |
| Na36 | 2.83 | −1.89 1.62 1.34 | 0.35 |
| Na52 | 2.83 | −1.93 −1.62 1.29 | 0.36 |
| Na70 | 2.98 | −2.50 0.01 −1.61 | 0.25 |
| Na50 | 3.20 | 3.04 0.01 −1.00 | 0.70 |
| Na45 | 3.21 | 0.54 0.00 3.16 | 0.41 |
| O7 | 3.69 | 2.86 0.00 2.33 | 0.28 |
| O11 | 4.12 | −3.43 0.01 2.29 | 0.18 |
| Sb98 | 4.61 | 2.96 −3.27 −1.37 | 0.16 |
| Sb103 | 4.62 | 2.95 3.28 −1.37 | 0.15 |

VASP's levels round the last filled one were these, in eV.

```
 k-point     1 :       0.1880    0.1870   -0.4580
  band No.  band energies     occupation
    363       1.5320      2.00000
    364       1.5545      2.00000
    365       1.6111      2.00000
    366       2.2736      2.00000
    367       2.3469      2.00000
    368       2.4130      2.00000
    369       3.8714      0.00000
    370       3.9303      0.00000
    371       4.0497      0.00000
    372       4.0824      0.00000
    373       4.1239      0.00000
    374       4.2051      0.00000
```

The mean potential at the atoms differs from the perfect cell's so that −0.080 eV is added to each, and the perfect cell's highest filled level, 1.520 eV, is taken away. The shares are from VASP's projections on the atoms.

| Band | Level (eV) | Filling | Atoms spanned | Largest shares |
|---|---|---|---|---|
| 366 | 0.67 | 1.00 | 3.7 | Sb100 51%, Sb101 8%, Sb98 5% |
| 367 | 0.75 | 1.00 | 3.6 | Sb100 50%, O7 12%, Sb107 5% |
| 368 | 0.81 | 1.00 | 3.2 | Sb100 54%, Sb103 8%, Sb111 6% |
| 369 | 2.27 | 0.00 | 51.5 | Sb112 4%, Sb108 4%, Sb99 4% |

VASP's potentials at the atoms were these, in eV.

```
       1 -74.8451       2 -74.8033       3 -74.7572       4 -74.8564       5 -74.8195
       6 -74.7670       7 -74.5848       8 -74.6796       9 -74.7929      10 -74.8096
      11 -74.6145      12 -74.5882      13 -74.7975      14 -74.7919      15 -74.7894
      16 -51.7729      17 -51.8463      18 -51.6987      19 -51.7259      20 -52.1967
      21 -52.0914      22 -52.1592      23 -52.2348      24 -52.2251      25 -52.3780
      26 -52.5482      27 -52.0750      28 -52.2037      29 -52.5370      30 -52.1518
      31 -52.1597      32 -51.7940      33 -51.8369      34 -51.6254      35 -51.6245
      36 -51.6579      37 -51.7446      38 -51.6383      39 -51.6365      40 -52.0878
      41 -52.2175      42 -52.0267      43 -52.0163      44 -52.0278      45 -52.1283
      46 -52.5667      47 -52.1910      48 -52.0886      49 -52.5379      50 -52.2519
      51 -52.0233      52 -51.6789      53 -51.7299      54 -51.6977      55 -51.7345
      56 -51.7000      57 -51.7095      58 -51.6678      59 -51.6744      60 -52.1723
      61 -52.1278      62 -52.1344      63 -51.9593      64 -51.9662      65 -52.3290
      66 -52.5001      67 -52.1219      68 -52.1013      69 -52.5815      70 -52.1876
      71 -52.1576      72 -51.7402      73 -51.7269      74 -51.7656      75 -51.6752
      76 -51.6568      77 -51.6530      78 -51.7637      79 -51.6492      80 -52.1288
      81 -52.0994      82 -52.1251      83 -51.8270      84 -51.8231      85 -52.5407
      86 -52.4840      87 -52.1701      88 -52.0963      89 -52.5742      90 -52.4234
      91 -52.1322      92 -51.6572      93 -51.6659      94 -51.6498      95 -51.6813
      96 -93.9654      97 -93.9253      98 -93.7506      99 -93.8653     100 -92.5519
     101 -93.8319     102 -93.8910     103 -93.7504     104 -93.8695     105 -93.8450
     106 -93.9129     107 -93.8055     108 -93.9533     109 -93.8188     110 -93.9487
     111 -93.7987     112 -93.9637
```

The point-charge model gives +0.125 eV for the images. Beyond 6.31 Å the 68 far atoms' potentials differ from the model's by −0.106 V, with a scatter of 0.066 V. So E_corr = 0.125 − (−1)(−0.106) = +0.020 eV.

E_defect − E_perfect = −878.8685 − (−866.9223) = −11.946 eV.

With the second sampling of k the same atoms gave this.

```
   1 F= -.87881129E+03 E0= -.87881129E+03  d E =-.219526E-18
```

There the difference is −878.8113 − (−866.9048) = −11.906 eV. The error bar is √(0.040² + 0.066² + 0.001²), which is rounded to 0.08 eV.

Against the pure elements, with E_F = 0, E_f = −11.946 + (0.020) − (−25.543) + (−5.676) + (−1)(1.344) = 6.60 ± 0.08 eV. It becomes 6.60 − (−0.91) + (−3.41) = 4.09 eV when O-rich and 6.60 − (−2.26) + (−4.32) = 4.54 eV when O-poor.

##### Its transition levels

Its lowest states cross where E_F = (5.52 − (4.98))/1 = 0.53 eV, from +1 to 0 and E_F = (6.60 − (5.52))/1 = 1.08 eV, from 0 to −1.

#### The O vacancy, on site O1

##### Charge +2

VASP printed this energy after each step of the relaxation, in eV, and then these last iterations.

```
   1 F= -.85957229E+03 E0= -.85957229E+03  d E =-.872814E-09
   1 F= -.86072439E+03 E0= -.86072439E+03  d E =-.860724E+03
   2 F= -.86107627E+03 E0= -.86107627E+03  d E =-.861076E+03
   3 F= -.86112251E+03 E0= -.86112251E+03  d E =-.861123E+03
   4 F= -.86113639E+03 E0= -.86113639E+03  d E =-.861136E+03
   5 F= -.86114469E+03 E0= -.86114469E+03  d E =-.861145E+03
   6 F= -.86114901E+03 E0= -.86114901E+03  d E =-.861149E+03
   7 F= -.86115183E+03 E0= -.86115183E+03  d E =-.861152E+03
   8 F= -.86115289E+03 E0= -.86115289E+03  d E =-.861153E+03
   9 F= -.86115380E+03 E0= -.86115380E+03  d E =-.861154E+03
   1 F= -.86115467E+03 E0= -.86115467E+03  d E =-.534877E-13

       N       E                     dE             d eps       ncg     rms          rms(c)
...
DAV:   3    -0.861153766326E+03    0.68085E-02   -0.17738E-02   936   0.426E-01    0.263E-01
DAV:   4    -0.861155119347E+03   -0.13530E-02   -0.30151E-02   808   0.351E-01    0.187E-01
DAV:   5    -0.861154951192E+03    0.16816E-03   -0.50137E-03   768   0.202E-01    0.185E-01
DAV:   6    -0.861154669327E+03    0.28186E-03   -0.46136E-03   568   0.227E-01    0.756E-02
DAV:   7    -0.861154678544E+03   -0.92168E-05   -0.36187E-03   600   0.113E-01    0.111E-01
DAV:   8    -0.861154672360E+03    0.61842E-05   -0.13248E-03   528   0.589E-02
   1 F= -.86115467E+03 E0= -.86115467E+03  d E =-.534877E-13

  free  energy   TOTEN  =      -861.15467236 eV
  energy  without entropy=     -861.15467236  energy(sigma->0) =     -861.15467236
```

At this charge every ion could keep its nominal one. It started from the perfect crystal's positions, slightly shaken. In 11 steps F fell by 1.58 eV, E0 ended at −861.1547 eV, and the largest force ended at 0.027 eV/Å. Its electrons are even in number, and this run had no unpaired spins.

Its atoms are O 1 to 15, Na 16 to 95 and Sb 96 to 111. These are the relaxed atoms nearest to the defect, and any others that moved far.

| Atom | From the defect (Å) | Offset x, y, z (Å) | Moved (Å) |
|---|---|---|---|
| Na43 | 2.59 | 0.31 1.75 −1.88 | 0.34 |
| Na52 | 2.62 | −1.56 −1.60 1.37 | 0.34 |
| Na44 | 2.63 | 0.31 −1.80 −1.90 | 0.38 |
| Na36 | 2.64 | −1.56 1.62 1.38 | 0.36 |
| Na37 | 2.79 | 1.85 1.68 1.23 | 0.42 |
| Na53 | 2.80 | 1.85 −1.70 1.23 | 0.44 |
| Na70 | 3.00 | −2.46 0.01 −1.70 | 0.57 |
| O7 | 3.71 | 2.97 −0.01 2.23 | 0.02 |
| O11 | 3.71 | −2.97 0.00 2.23 | 0.02 |
| Na45 | 3.82 | 0.99 −0.01 3.68 | 0.09 |
| Na50 | 4.16 | 3.94 0.01 −1.36 | 0.04 |
| Sb110 | 4.27 | −2.67 −3.09 −1.26 | 0.09 |
| Sb106 | 4.27 | −2.66 3.10 −1.26 | 0.09 |
| Sb100 | 4.41 | −0.22 0.00 −4.41 | 0.04 |

VASP's levels round the last filled one were these, in eV.

```
 k-point     1 :       0.1880    0.1870   -0.4580
  band No.  band energies     occupation
    359       1.4315      2.00000
    360       1.4418      2.00000
    361       1.4529      2.00000
    362       1.4714      2.00000
    363       1.5108      2.00000
    364       1.5430      2.00000
    365       2.6907      0.00000
    366       3.8138      0.00000
    367       3.8807      0.00000
    368       3.9593      0.00000
    369       4.0233      0.00000
    370       4.0345      0.00000
```

The mean potential at the atoms differs from the perfect cell's so that −0.006 eV is added to each, and the perfect cell's highest filled level, 1.520 eV, is taken away. The shares are from VASP's projections on the atoms.

| Band | Level (eV) | Filling | Atoms spanned | Largest shares |
|---|---|---|---|---|
| 364 | 0.02 | 1.00 | 16.1 | Sb109 14%, Sb111 10%, Sb107 9% |
| 365 | 1.16 | 0.00 | 21 | Sb106 7%, Sb98 7%, Sb110 7% |

VASP's potentials at the atoms were these, in eV.

```
       1 -74.7831       2 -74.6968       3 -74.7047       4 -74.7677       5 -74.7435
       6 -74.7175       7 -75.0798       8 -74.8830       9 -74.6890      10 -74.7677
      11 -75.0232      12 -74.8398      13 -74.6884      14 -74.7306      15 -74.7536
      16 -51.6897      17 -51.7071      18 -51.6461      19 -51.6330      20 -52.0648
      21 -52.0846      22 -52.0632      23 -52.1240      24 -52.1225      25 -52.5169
      26 -52.4925      27 -52.0741      28 -52.1440      29 -52.4353      30 -52.5867
      31 -52.0666      32 -51.6727      33 -51.6972      34 -51.6152      35 -51.6508
      36 -52.4690      37 -52.2885      38 -51.6125      39 -51.6541      40 -52.0925
      41 -52.1425      42 -52.2183      43 -52.9018      44 -52.9059      45 -52.4495
      46 -52.5208      47 -52.0702      48 -52.0741      49 -52.4347      50 -52.4667
      51 -52.2206      52 -52.4751      53 -52.2848      54 -51.6459      55 -51.6400
      56 -51.7029      57 -51.8051      58 -51.6760      59 -51.6392      60 -52.0392
      61 -52.1195      62 -52.2133      63 -52.2020      64 -52.2052      65 -52.5716
      66 -52.4933      67 -52.0242      68 -52.1594      69 -52.4350      70 -53.0042
      71 -52.2188      72 -51.6986      73 -51.8069      74 -51.6260      75 -51.5988
      76 -51.8339      77 -51.6852      78 -51.6200      79 -51.5930      80 -52.0386
      81 -52.1629      82 -52.0592      83 -52.2244      84 -52.2092      85 -52.4377
      86 -52.4877      87 -52.0441      88 -52.1142      89 -52.4066      90 -52.6485
      91 -52.0431      92 -51.8266      93 -51.6807      94 -51.6662      95 -51.6370
      96 -93.9079      97 -93.8695      98 -94.0661      99 -94.0209     100 -94.0735
     101 -93.8727     102 -94.0620     103 -94.0264     104 -93.9646     105 -93.8639
     106 -94.1398     107 -93.9006     108 -93.9352     109 -93.8411     110 -94.1460
     111 -93.9027
```

The point-charge model gives +0.502 eV for the images. Beyond 6.31 Å the 67 far atoms' potentials differ from the model's by +0.002 V, with a scatter of 0.035 V. So E_corr = 0.502 − (+2)(0.002) = +0.498 eV.

E_defect − E_perfect = −861.1547 − (−866.9223) = 5.768 eV.

With the second sampling of k the same atoms gave this.

```
   1 F= -.86114352E+03 E0= -.86114352E+03  d E =-.281890E-19
```

There the difference is −861.1435 − (−866.9048) = 5.761 eV. The error bar is √(0.006² + 0.071² + 0.001²), which is rounded to 0.07 eV.

Against the pure elements, with E_F = 0, E_f = 5.768 + (0.498) + (−5.676) + (+2)(1.344) = 3.28 ± 0.07 eV. It becomes 3.28 + (−3.41) = −0.14 eV when O-rich and 3.28 + (−4.32) = −1.04 eV when O-poor.

##### Charge +1

VASP printed this energy after each step of the relaxation, in eV, and then these last iterations.

```
   1 F= -.85801128E+03 E0= -.85801128E+03  d E =-.233906E-26  mag=     1.0000
   1 F= -.85871852E+03 E0= -.85871852E+03  d E =-.858719E+03  mag=     1.0000
   2 F= -.85882363E+03 E0= -.85882363E+03  d E =-.858824E+03  mag=     1.0000
   3 F= -.85884158E+03 E0= -.85884158E+03  d E =-.858842E+03  mag=     1.0000
   4 F= -.85885095E+03 E0= -.85885095E+03  d E =-.858851E+03  mag=     1.0000
   5 F= -.85885302E+03 E0= -.85885302E+03  d E =-.858853E+03  mag=     1.0000
   6 F= -.85885764E+03 E0= -.85885764E+03  d E =-.858858E+03  mag=     1.0000
   1 F= -.85885866E+03 E0= -.85885866E+03  d E =-.124349E-28  mag=     1.0000

       N       E                     dE             d eps       ncg     rms          rms(c)
...
DAV:   5    -0.858859008012E+03   -0.10994E-03   -0.19355E-02  1620   0.371E-01    0.218E-01
DAV:   6    -0.858858704858E+03    0.30315E-03   -0.16112E-02  1275   0.399E-01    0.150E-01
DAV:   7    -0.858858535509E+03    0.16935E-03   -0.23037E-03  1125   0.142E-01    0.140E-01
DAV:   8    -0.858858159027E+03    0.37648E-03   -0.37104E-03  1425   0.146E-01    0.807E-02
DAV:   9    -0.858858673379E+03   -0.51435E-03   -0.56312E-03  1140   0.109E-01    0.180E-01
DAV:  10    -0.858858658949E+03    0.14430E-04   -0.89272E-04  1170   0.756E-02
   1 F= -.85885866E+03 E0= -.85885866E+03  d E =-.124349E-28  mag=     1.0000

  free  energy   TOTEN  =      -858.85865895 eV
  energy  without entropy=     -858.85865895  energy(sigma->0) =     -858.85865895
```

It has 1 electron more than the nominal charges would give. It started from the perfect crystal's positions, slightly shaken. In 8 steps F fell by 0.85 eV, E0 ended at −858.8587 eV, and the largest force ended at 0.040 eV/Å. The cell's moment is 1.00 μB.

Its atoms are O 1 to 15, Na 16 to 95 and Sb 96 to 111. These are the relaxed atoms nearest to the defect, and any others that moved far or hold much spin, with the moments that VASP found in their spheres.

| Atom | From the defect (Å) | Offset x, y, z (Å) | Moved (Å) | Moment (μB) |
|---|---|---|---|---|
| Na43 | 2.47 | 0.35 1.66 −1.79 | 0.20 | 0.01 |
| Na36 | 2.47 | −1.47 1.51 1.29 | 0.19 | 0.01 |
| Na44 | 2.49 | 0.34 −1.69 −1.79 | 0.22 | 0.01 |
| Na52 | 2.50 | −1.48 −1.53 1.31 | 0.22 | 0.01 |
| Na53 | 2.64 | 1.77 −1.59 1.15 | 0.28 | 0.01 |
| Na37 | 2.67 | 1.80 1.60 1.15 | 0.30 | 0.01 |
| Na70 | 2.84 | −2.33 0.01 −1.63 | 0.41 | 0.01 |
| O11 | 3.73 | −2.98 0.00 2.24 | 0.03 | 0.01 |
| O7 | 3.73 | 2.99 −0.01 2.24 | 0.03 | 0.02 |
| Na45 | 3.75 | 0.97 0.03 3.63 | 0.02 | 0.00 |
| Na50 | 4.14 | 3.91 −0.02 −1.35 | 0.05 | 0.00 |
| Sb110 | 4.33 | −2.70 −3.12 −1.28 | 0.03 | 0.01 |
| Sb106 | 4.33 | −2.70 3.13 −1.28 | 0.04 | 0.01 |
| Sb100 | 4.44 | −0.22 0.00 −4.43 | 0.02 | 0.01 |

VASP's levels round the last filled one were these, in eV.

```
 spin component 1
 k-point     1 :       0.1880    0.1870   -0.4580
  band No.  band energies     occupation
    360       1.4169      1.00000
    361       1.4284      1.00000
    362       1.4432      1.00000
    363       1.4861      1.00000
    364       1.5121      1.00000
    365       2.1881      1.00000
    366       3.7776      0.00000
    367       3.8470      0.00000
    368       3.9313      0.00000
    369       3.9925      0.00000
    370       4.0101      0.00000
    371       4.0516      0.00000
 spin component 2
 k-point     1 :       0.1880    0.1870   -0.4580
  band No.  band energies     occupation
    359       1.4047      1.00000
    360       1.4251      1.00000
    361       1.4347      1.00000
    362       1.4501      1.00000
    363       1.4935      1.00000
    364       1.5199      1.00000
    365       3.2120      0.00000
    366       3.8153      0.00000
    367       3.8789      0.00000
    368       3.9592      0.00000
    369       4.0071      0.00000
    370       4.0159      0.00000
```

The mean potential at the atoms differs from the perfect cell's so that +0.011 eV is added to each, and the perfect cell's highest filled level, 1.520 eV, is taken away. The shares are from VASP's projections on the atoms.

| Spin | Band | Level (eV) | Filling | Atoms spanned | Largest shares |
|---|---|---|---|---|---|
| up | 365 | 0.68 | 1.00 | 20.7 | Sb106 8%, Sb110 7%, Sb98 7% |
| up | 366 | 2.27 | 0.00 | 55.3 | Sb100 4%, Sb98 4%, Sb102 3% |
| down | 364 | 0.01 | 1.00 | 19.1 | Sb109 10%, Sb111 8%, Sb107 7% |
| down | 365 | 1.70 | 0.00 | 25.4 | Sb98 6%, Na43 5%, Sb106 5% |

VASP's potentials at the atoms were these, in eV.

```
       1 -74.8226       2 -74.7788       3 -74.7516       4 -74.8052       5 -74.7587
       6 -74.7454       7 -74.9931       8 -74.8677       9 -74.7307      10 -74.7616
      11 -74.9437      12 -74.8552      13 -74.7631      14 -74.7967      15 -74.8056
      16 -51.7420      17 -51.7415      18 -51.6996      19 -51.6970      20 -52.1359
      21 -52.1302      22 -52.1278      23 -52.1429      24 -52.1663      25 -52.5153
      26 -52.5335      27 -52.1138      28 -52.1658      29 -52.5046      30 -52.5387
      31 -52.1215      32 -51.7074      33 -51.7264      34 -51.6808      35 -51.6982
      36 -52.3034      37 -52.1587      38 -51.6816      39 -51.7127      40 -52.1370
      41 -52.1653      42 -52.2017      43 -52.7241      44 -52.7288      45 -52.5067
      46 -52.5524      47 -52.1445      48 -52.1312      49 -52.5023      50 -52.5070
      51 -52.2018      52 -52.2967      53 -52.1624      54 -51.7067      55 -51.6883
      56 -51.7286      57 -51.8076      58 -51.7289      59 -51.7028      60 -52.1171
      61 -52.1460      62 -52.2048      63 -52.1762      64 -52.1838      65 -52.5567
      66 -52.5225      67 -52.1042      68 -52.1604      69 -52.4953      70 -52.9256
      71 -52.2128      72 -51.7322      73 -51.7774      74 -51.6792      75 -51.6632
      76 -51.7982      77 -51.7332      78 -51.6844      79 -51.6728      80 -52.1171
      81 -52.1799      82 -52.1302      83 -52.1797      84 -52.1793      85 -52.4910
      86 -52.5186      87 -52.1198      88 -52.1442      89 -52.4994      90 -52.5906
      91 -52.1157      92 -51.8111      93 -51.7217      94 -51.7083      95 -51.6978
      96 -93.9428      97 -93.9161      98 -94.0130      99 -94.0066     100 -94.0316
     101 -93.9295     102 -94.0174     103 -93.9995     104 -93.9630     105 -93.9253
     106 -94.0603     107 -93.9466     108 -93.9423     109 -93.9060     110 -94.0766
     111 -93.9498
```

The point-charge model gives +0.125 eV for the images. Beyond 6.31 Å the 67 far atoms' potentials differ from the model's by +0.001 V, with a scatter of 0.016 V. So E_corr = 0.125 − (+1)(0.001) = +0.124 eV.

E_defect − E_perfect = −858.8587 − (−866.9223) = 8.064 eV.

With the second sampling of k the same atoms gave this.

```
   1 F= -.85884709E+03 E0= -.85884709E+03  d E =-.708730E-16  mag=     1.0002
```

There the difference is −858.8471 − (−866.9048) = 8.058 eV. The error bar is √(0.006² + 0.016² + 0.001²), which is rounded to 0.02 eV.

Against the pure elements, with E_F = 0, E_f = 8.064 + (0.124) + (−5.676) + (+1)(1.344) = 3.86 ± 0.02 eV. It becomes 3.86 + (−3.41) = 0.44 eV when O-rich and 3.86 + (−4.32) = −0.46 eV when O-poor.

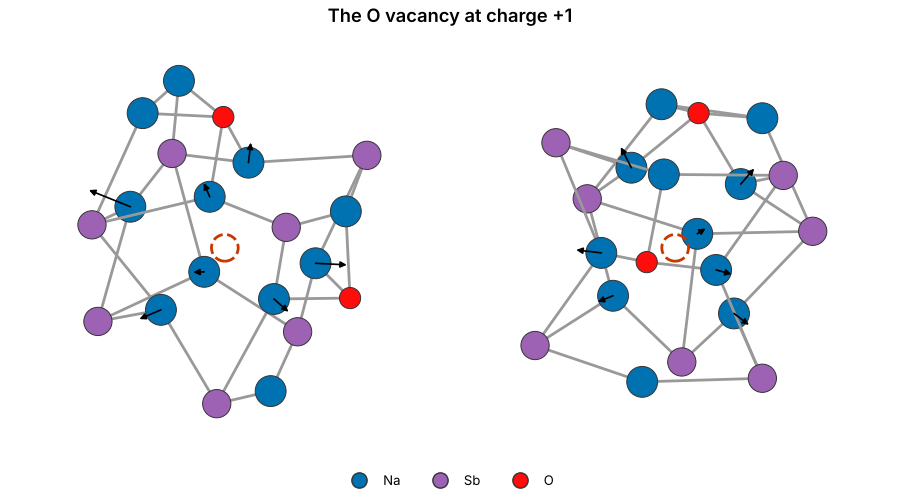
The relaxed atoms within 4.7 Å of the O vacancy at charge +1, in two views. The dashed ring is the site that was emptied. An arrow starts at an atom's new place and shows the move that brought it there, 3 times enlarged, where that is over 0.1 Å.

##### Charge 0

VASP printed this energy after each step of the relaxation, in eV, and then these last iterations.

```
   1 F= -.85564383E+03 E0= -.85564383E+03  d E =-.238905E-28
   1 F= -.85581395E+03 E0= -.85581395E+03  d E =-.855814E+03
   2 F= -.85583996E+03 E0= -.85583996E+03  d E =-.855840E+03
   3 F= -.85584852E+03 E0= -.85584852E+03  d E =-.855849E+03
   4 F= -.85585360E+03 E0= -.85585360E+03  d E =-.855854E+03
   5 F= -.85585532E+03 E0= -.85585532E+03  d E =-.855855E+03
   6 F= -.85585653E+03 E0= -.85585653E+03  d E =-.855857E+03
   7 F= -.85585736E+03 E0= -.85585736E+03  d E =-.855857E+03
   8 F= -.85585812E+03 E0= -.85585812E+03  d E =-.855858E+03
   1 F= -.85585877E+03 E0= -.85585877E+03  d E =-.394632E-21

       N       E                     dE             d eps       ncg     rms          rms(c)
...
DAV:   2    -0.855863434851E+03    0.74129E-02   -0.87705E-02   796   0.888E-01    0.401E-01
DAV:   3    -0.855858276111E+03    0.51587E-02   -0.12728E-02   904   0.344E-01    0.238E-01
DAV:   4    -0.855858574170E+03   -0.29806E-03   -0.23777E-02   720   0.354E-01    0.119E-01
DAV:   5    -0.855858745242E+03   -0.17107E-03   -0.68847E-03   744   0.213E-01    0.148E-01
DAV:   6    -0.855858638145E+03    0.10710E-03   -0.59397E-03   600   0.205E-01    0.778E-02
DAV:   7    -0.855858769068E+03   -0.13092E-03   -0.18336E-03   552   0.878E-02
   1 F= -.85585877E+03 E0= -.85585877E+03  d E =-.394632E-21

  free  energy   TOTEN  =      -855.85876907 eV
  energy  without entropy=     -855.85876907  energy(sigma->0) =     -855.85876907
```

It has 2 electrons more than the nominal charges would give. It started from PET-MAD's structure, slightly shaken. In 10 steps F fell by 0.21 eV, E0 ended at −855.8588 eV, and the largest force ended at 0.028 eV/Å. Its electrons are even in number, and this run had no unpaired spins.

Its atoms are O 1 to 15, Na 16 to 95 and Sb 96 to 111. These are the relaxed atoms nearest to the defect, and any others that moved far.

| Atom | From the defect (Å) | Offset x, y, z (Å) | Moved (Å) |
|---|---|---|---|
| Na43 | 2.36 | 0.35 1.58 −1.71 | 0.10 |
| Na36 | 2.37 | −1.41 1.45 1.23 | 0.08 |
| Na44 | 2.38 | 0.34 −1.62 −1.71 | 0.11 |
| Na52 | 2.38 | −1.41 −1.46 1.24 | 0.10 |
| Na53 | 2.59 | 1.76 −1.52 1.13 | 0.22 |
| Na37 | 2.61 | 1.76 1.55 1.13 | 0.24 |
| Na70 | 2.80 | −2.30 0.00 −1.59 | 0.37 |
| Na45 | 3.71 | 0.97 0.02 3.58 | 0.03 |
| O11 | 3.72 | −2.98 0.00 2.23 | 0.03 |
| O7 | 3.79 | 3.03 0.00 2.27 | 0.09 |
| Na50 | 4.06 | 3.84 0.00 −1.31 | 0.12 |
| Sb110 | 4.37 | −2.73 −3.16 −1.30 | 0.02 |
| Sb106 | 4.38 | −2.73 3.17 −1.31 | 0.02 |
| Sb100 | 4.48 | −0.23 0.00 −4.48 | 0.05 |

VASP's levels round the last filled one were these, in eV.

```
 k-point     1 :       0.1880    0.1870   -0.4580
  band No.  band energies     occupation
    360       1.4070      2.00000
    361       1.4137      2.00000
    362       1.4295      2.00000
    363       1.4716      2.00000
    364       1.4987      2.00000
    365       2.8015      2.00000
    366       3.7826      0.00000
    367       3.8538      0.00000
    368       3.9331      0.00000
    369       3.9727      0.00000
    370       3.9921      0.00000
    371       4.0827      0.00000
```

The mean potential at the atoms differs from the perfect cell's so that +0.021 eV is added to each, and the perfect cell's highest filled level, 1.520 eV, is taken away. The shares are from VASP's projections on the atoms.

| Band | Level (eV) | Filling | Atoms spanned | Largest shares |
|---|---|---|---|---|
| 365 | 1.30 | 1.00 | 22.1 | Na43 6%, Sb98 6%, Na44 6% |
| 366 | 2.28 | 0.00 | 57.8 | Sb100 4%, Sb97 3%, Sb109 3% |

E_defect − E_perfect = −855.8588 − (−866.9223) = 11.064 eV.

With the second sampling of k the same atoms gave this.

```
   1 F= -.85585018E+03 E0= -.85585018E+03  d E =-.282876E-23
```

There the difference is −855.8502 − (−866.9048) = 11.055 eV. The error bar is √(0.009² + 0.001²), which is rounded to 0.01 eV.

Against the pure elements, with E_F = 0, E_f = 11.064 + (−5.676) = 5.39 ± 0.01 eV. It becomes 5.39 + (−3.41) = 1.97 eV when O-rich and 5.39 + (−4.32) = 1.07 eV when O-poor.

##### Its transition levels

Its lowest states cross where E_F = (3.86 − (3.28))/1 = 0.58 eV, from +2 to +1.

#### The O interstitial, from void 2

##### Charge 0

VASP printed this energy after each step of the relaxation, in eV, and then these last iterations.

```
   1 F= -.87478860E+03 E0= -.87478860E+03  d E =-.246489E-30  mag=    -0.0005
   1 F= -.87485378E+03 E0= -.87485378E+03  d E =-.874854E+03  mag=    -0.0000
   2 F= -.87487493E+03 E0= -.87487493E+03  d E =-.874875E+03  mag=     0.0000
   3 F= -.87488337E+03 E0= -.87488337E+03  d E =-.874883E+03  mag=     0.0000
   4 F= -.87488958E+03 E0= -.87488958E+03  d E =-.874890E+03  mag=    -0.0000
   5 F= -.87489191E+03 E0= -.87489191E+03  d E =-.874892E+03  mag=     0.0000
   6 F= -.87489464E+03 E0= -.87489464E+03  d E =-.874895E+03  mag=     0.0000
   7 F= -.87489650E+03 E0= -.87489650E+03  d E =-.874897E+03  mag=    -0.0000
   8 F= -.87489848E+03 E0= -.87489848E+03  d E =-.874898E+03  mag=    -0.0000
   9 F= -.87490051E+03 E0= -.87490051E+03  d E =-.874901E+03  mag=    -0.0000
  10 F= -.87490195E+03 E0= -.87490195E+03  d E =-.874902E+03  mag=     0.0000
  11 F= -.87490304E+03 E0= -.87490304E+03  d E =-.874903E+03  mag=     0.0000
  12 F= -.87490433E+03 E0= -.87490433E+03  d E =-.874904E+03  mag=    -0.0000
  13 F= -.87490588E+03 E0= -.87490588E+03  d E =-.874906E+03  mag=    -0.0000
   1 F= -.87490696E+03 E0= -.87490696E+03  d E =-.267227E-12  mag=    -0.0000

       N       E                     dE             d eps       ncg     rms          rms(c)
DAV:   1    -0.874924508551E+03   -0.87492E+03   -0.32329E+00  1650   0.360E+00    0.878E-01
DAV:   2    -0.874915134050E+03    0.93745E-02   -0.12944E-01  1590   0.105E+00    0.568E-01
DAV:   3    -0.874906450608E+03    0.86834E-02   -0.25828E-02  2010   0.446E-01    0.233E-01
DAV:   4    -0.874907223271E+03   -0.77266E-03   -0.18875E-02  1680   0.269E-01    0.139E-01
DAV:   5    -0.874906988227E+03    0.23504E-03   -0.25971E-03  1650   0.131E-01    0.811E-02
DAV:   6    -0.874906961331E+03    0.26897E-04   -0.18235E-03  1170   0.114E-01
   1 F= -.87490696E+03 E0= -.87490696E+03  d E =-.267227E-12  mag=    -0.0000

  free  energy   TOTEN  =      -874.90696133 eV
  energy  without entropy=     -874.90696133  energy(sigma->0) =     -874.90696133
```

It has 2 holes more than the nominal charges would give. It started from PET-MAD's structure, slightly shaken. In 15 steps F fell by 0.12 eV, E0 ended at −874.9070 eV, and the largest force ended at 0.043 eV/Å. The cell's moment is 0.00 μB.

Its atoms are O 1 to 17, Na 18 to 97 and Sb 98 to 113. These are the relaxed atoms nearest to the defect, and any others that moved far or hold much spin, with the moments that VASP found in their spheres.

| Atom | From the defect (Å) | Offset x, y, z (Å) | Moved (Å) | Moment (μB) |
|---|---|---|---|---|
| O17 (the defect's) | 0.00 | 0.00 0.00 0.00 |  | 0.00 |
| Sb102 | 2.09 | −1.60 −0.01 −1.35 | 0.04 | 0.00 |
| Na43 | 2.24 | 1.20 1.62 −0.98 | 0.01 | 0.00 |
| Na30 | 2.25 | 1.21 −1.62 −0.98 | 0.02 | 0.00 |
| Na46 | 2.28 | −0.91 −1.48 1.48 | 0.14 | 0.00 |
| Na45 | 2.29 | −0.91 1.48 1.49 | 0.12 | 0.00 |
| Na52 | 2.45 | 2.00 −0.01 1.42 | 0.60 | 0.00 |
| O5 | 3.45 | −1.39 0.00 3.16 | 0.04 | 0.00 |
| Na72 | 3.83 | −3.39 0.00 1.78 | 0.05 | 0.00 |
| Na41 | 4.07 | 0.00 1.77 −3.66 | 0.07 | 0.00 |
| Na37 | 4.07 | 0.00 −1.78 −3.66 | 0.07 | 0.00 |
| Sb104 | 4.12 | 1.80 3.20 1.85 | 0.05 | 0.00 |
| Sb100 | 4.12 | 1.81 −3.21 1.85 | 0.06 | 0.00 |
| Na48 | 4.15 | −2.36 3.19 −1.20 | 0.06 | 0.00 |

These pairs are much closer than any of their kind in the perfect crystal: Sb–O at 2.09 Å.

VASP's levels round the last filled one were these, in eV. The second spin's were the same.

```
 spin component 1
 k-point     1 :       0.1880    0.1870   -0.4580
  band No.  band energies     occupation
    366       1.4397      1.00000
    367       1.4529      1.00000
    368       1.4711      1.00000
    369       1.4984      1.00000
    370       1.5303      1.00000
    371       1.5627      1.00000
    372       3.1656      0.00000
    373       3.8418      0.00000
    374       3.9416      0.00000
    375       4.0071      0.00000
    376       4.0312      0.00000
    377       4.0739      0.00000
```

The mean potential at the atoms differs from the perfect cell's so that −0.028 eV is added to each, and the perfect cell's highest filled level, 1.520 eV, is taken away. The shares are from VASP's projections on the atoms.

| Band | Level (eV) | Filling | Atoms spanned | Largest shares |
|---|---|---|---|---|
| 371 | 0.01 | 1.00 | 14.1 | Sb102 17%, Sb108 10%, O17 10% |
| 372 | 1.62 | 0.00 | 6.2 | O17 30%, Sb102 26%, Sb107 4% |

E_defect − E_perfect = −874.9070 − (−866.9223) = −7.985 eV.

With the second sampling of k the same atoms gave this.

```
   1 F= -.87488924E+03 E0= -.87488924E+03  d E =-.540154E-33  mag=    -0.0000
```

There the difference is −874.8892 − (−866.9048) = −7.984 eV. The error bar is √(0.000² + 0.002²), which is rounded to 0.01 eV.

Against the pure elements, with E_F = 0, E_f = −7.985 − (−5.676) = −2.31 ± 0.01 eV. It becomes −2.31 − (−3.41) = 1.10 eV when O-rich and −2.31 − (−4.32) = 2.01 eV when O-poor.

##### Charge −1

VASP printed this energy after each step of the relaxation, in eV, and then these last iterations.

```
   1 F= -.87133676E+03 E0= -.87133676E+03  d E =-.677359E-27  mag=     1.0000
   1 F= -.87175643E+03 E0= -.87175643E+03  d E =-.871756E+03  mag=     1.0000
   2 F= -.87189126E+03 E0= -.87189126E+03  d E =-.871891E+03  mag=     1.0000
   3 F= -.87194558E+03 E0= -.87194558E+03  d E =-.871946E+03  mag=     1.0000
   4 F= -.87197504E+03 E0= -.87197504E+03  d E =-.871975E+03  mag=     1.0000
   5 F= -.87198626E+03 E0= -.87198626E+03  d E =-.871986E+03  mag=     1.0000
   6 F= -.87199071E+03 E0= -.87199071E+03  d E =-.871991E+03  mag=     1.0000
   7 F= -.87199354E+03 E0= -.87199354E+03  d E =-.871994E+03  mag=     1.0000
   1 F= -.87199494E+03 E0= -.87199494E+03  d E =-.173771E-26  mag=     1.0000

       N       E                     dE             d eps       ncg     rms          rms(c)
...
DAV:   2    -0.872004691509E+03    0.57357E-02   -0.15422E-01  1590   0.112E+00    0.630E-01
DAV:   3    -0.871995469511E+03    0.92220E-02   -0.18566E-02  1995   0.454E-01    0.303E-01
DAV:   4    -0.871995536976E+03   -0.67466E-04   -0.31419E-02  1680   0.403E-01    0.204E-01
DAV:   5    -0.871995002716E+03    0.53426E-03   -0.71081E-03  1620   0.223E-01    0.137E-01
DAV:   6    -0.871995008922E+03   -0.62059E-05   -0.56726E-03  1170   0.207E-01    0.738E-02
DAV:   7    -0.871994937291E+03    0.71631E-04   -0.75445E-04  1155   0.658E-02
   1 F= -.87199494E+03 E0= -.87199494E+03  d E =-.173771E-26  mag=     1.0000

  free  energy   TOTEN  =      -871.99493729 eV
  energy  without entropy=     -871.99493729  energy(sigma->0) =     -871.99493729
```

It has 1 hole more than the nominal charges would give. It started from PET-MAD's structure, with the bonds round one or two ions bent to hold the extra charge, slightly shaken. In 9 steps F fell by 0.66 eV, E0 ended at −871.9949 eV, and the largest force ended at 0.024 eV/Å. The cell's moment is 1.00 μB.

Its atoms are O 1 to 17, Na 18 to 97 and Sb 98 to 113. These are the relaxed atoms nearest to the defect, and any others that moved far or hold much spin, with the moments that VASP found in their spheres.

| Atom | From the defect (Å) | Offset x, y, z (Å) | Moved (Å) | Moment (μB) |
|---|---|---|---|---|
| O17 (the defect's) | 0.00 | 0.00 0.00 0.00 |  | 0.24 |
| Na43 | 2.18 | 0.96 1.62 −1.10 | 0.01 | 0.00 |
| Na30 | 2.18 | 0.98 −1.61 −1.10 | 0.01 | 0.00 |
| Na46 | 2.21 | −1.05 −1.44 1.31 | 0.22 | 0.00 |
| Na45 | 2.22 | −1.06 1.44 1.31 | 0.20 | 0.00 |
| Na52 | 2.25 | 1.84 0.01 1.29 | 0.56 | 0.01 |
| Sb102 | 2.44 | −1.93 0.00 −1.50 | 0.11 | 0.12 |
| O5 | 3.44 | −1.61 −0.01 3.04 | 0.05 | 0.00 |
| Na72 | 3.88 | −3.54 −0.01 1.59 | 0.09 | 0.00 |
| Sb100 | 4.03 | 1.62 −3.24 1.75 | 0.11 | 0.01 |
| Sb104 | 4.03 | 1.62 3.24 1.75 | 0.11 | 0.01 |
| Na37 | 4.13 | −0.26 −1.75 −3.74 | 0.01 | 0.00 |
| Na41 | 4.14 | −0.26 1.75 −3.74 | 0.01 | 0.00 |
| Na39 | 4.25 | −0.01 1.41 4.01 | 0.01 | 0.00 |

These pairs are much closer than any of their kind in the perfect crystal: Sb–O at 2.44 Å.

VASP's levels round the last filled one were these, in eV.

```
 spin component 1
 k-point     1 :       0.1880    0.1870   -0.4580
  band No.  band energies     occupation
    367       1.4389      1.00000
    368       1.4562      1.00000
    369       1.4929      1.00000
    370       1.5503      1.00000
    371       1.5931      1.00000
    372       2.5614      1.00000
    373       3.8016      0.00000
    374       3.8995      0.00000
    375       3.9536      0.00000
    376       3.9824      0.00000
    377       4.0423      0.00000
    378       4.1642      0.00000
 spin component 2
 k-point     1 :       0.1880    0.1870   -0.4580
  band No.  band energies     occupation
    366       1.4223      1.00000
    367       1.4472      1.00000
    368       1.4724      1.00000
    369       1.4991      1.00000
    370       1.6397      1.00000
    371       1.6759      1.00000
    372       3.4245      0.00000
    373       3.8078      0.00000
    374       3.9159      0.00000
    375       3.9666      0.00000
    376       3.9883      0.00000
    377       4.0676      0.00000
```

The mean potential at the atoms differs from the perfect cell's so that −0.020 eV is added to each, and the perfect cell's highest filled level, 1.520 eV, is taken away. The shares are from VASP's projections on the atoms.

| Spin | Band | Level (eV) | Filling | Atoms spanned | Largest shares |
|---|---|---|---|---|---|
| up | 372 | 1.02 | 1.00 | 3.9 | O17 39%, Sb102 31%, Sb107 4% |
| up | 373 | 2.26 | 0.00 | 49.5 | Sb105 5%, Sb103 5%, Sb99 4% |
| down | 370 | 0.10 | 1.00 | 5.5 | Sb102 31%, O17 26%, Sb112 11% |
| down | 371 | 0.14 | 1.00 | 6 | O17 30%, Sb102 24%, Sb108 9% |
| down | 372 | 1.88 | 0.00 | 5.1 | O17 37%, Sb102 23%, Sb107 3% |

VASP's potentials at the atoms were these, in eV.

```
       1 -74.8351       2 -74.8856       3 -74.8622       4 -74.8391       5 -74.6625
       6 -74.8785       7 -74.8584       8 -74.8441       9 -74.7443      10 -74.8739
      11 -74.8207      12 -74.8213      13 -74.6842      14 -74.8838      15 -74.8383
      16 -74.8299      17 -74.9216      18 -51.7787      19 -51.7769      20 -51.8024
      21 -51.8081      22 -52.2591      23 -52.1892      24 -52.2305      25 -52.1659
      26 -52.1768      27 -52.6043      28 -52.5167      29 -52.2340      30 -51.4399
      31 -52.6349      32 -52.3377      33 -52.2255      34 -51.7817      35 -51.7522
      36 -51.8043      37 -51.7876      38 -51.7244      39 -51.7683      40 -51.8131
      41 -51.8031      42 -52.2284      43 -51.4475      44 -52.2222      45 -51.5538
      46 -51.5279      47 -52.6110      48 -52.5337      49 -52.2628      50 -52.1872
      51 -52.6359      52 -52.1414      53 -52.2120      54 -51.7256      55 -51.7661
      56 -51.7975      57 -51.7951      58 -51.7179      59 -51.7360      60 -51.7246
      61 -51.7999      62 -52.2482      63 -52.1224      64 -52.2070      65 -52.1355
      66 -52.1329      67 -52.5871      68 -52.5897      69 -52.2439      70 -52.1284
      71 -52.6191      72 -52.4608      73 -52.2160      74 -51.7052      75 -51.7276
      76 -51.7948      77 -51.7271      78 -51.6860      79 -51.6468      80 -51.8075
      81 -51.7396      82 -52.2334      83 -52.1305      84 -52.2142      85 -52.0424
      86 -52.0370      87 -52.5972      88 -52.5880      89 -52.2531      90 -52.1247
      91 -52.6169      92 -52.5674      93 -52.2156      94 -51.6756      95 -51.6595
      96 -51.7256      97 -51.7957      98 -93.9853      99 -94.0464     100 -93.8298
     101 -94.0373     102 -94.2301     103 -94.0492     104 -93.8305     105 -94.0341
     106 -93.9580     107 -94.0241     108 -93.9445     109 -94.0163     110 -93.8925
     111 -94.0270     112 -93.9407     113 -94.0100
```

The point-charge model gives +0.125 eV for the images. Beyond 6.31 Å the 65 far atoms' potentials differ from the model's by −0.020 V, with a scatter of 0.046 V. So E_corr = 0.125 − (−1)(−0.020) = +0.105 eV.

E_defect − E_perfect = −871.9949 − (−866.9223) = −5.073 eV.

With the second sampling of k the same atoms gave this.

```
   1 F= -.87197881E+03 E0= -.87197881E+03  d E =-.155512E-12  mag=     1.0000
```

There the difference is −871.9788 − (−866.9048) = −5.074 eV. The error bar is √(0.001² + 0.046² + 0.001²), which is rounded to 0.05 eV.

Against the pure elements, with E_F = 0, E_f = −5.073 + (0.105) − (−5.676) + (−1)(1.344) = −0.64 ± 0.05 eV. It becomes −0.64 − (−3.41) = 2.78 eV when O-rich and −0.64 − (−4.32) = 3.68 eV when O-poor.

##### Charge −2

VASP printed this energy after each step of the relaxation, in eV, and then these last iterations.

```
   1 F= -.86785252E+03 E0= -.86785251E+03  d E =-.155278E-05
   1 F= -.86821942E+03 E0= -.86821942E+03  d E =-.868219E+03
   2 F= -.86841380E+03 E0= -.86841380E+03  d E =-.868414E+03
   3 F= -.86858290E+03 E0= -.86858290E+03  d E =-.868583E+03
   4 F= -.86871578E+03 E0= -.86871578E+03  d E =-.868716E+03
   5 F= -.86884792E+03 E0= -.86884792E+03  d E =-.868848E+03
   6 F= -.86898462E+03 E0= -.86898462E+03  d E =-.868985E+03
   7 F= -.86904268E+03 E0= -.86904268E+03  d E =-.869043E+03
   8 F= -.86910136E+03 E0= -.86910136E+03  d E =-.869101E+03
   9 F= -.86912331E+03 E0= -.86912331E+03  d E =-.869123E+03
  10 F= -.86913758E+03 E0= -.86913758E+03  d E =-.869138E+03
  11 F= -.86914348E+03 E0= -.86914348E+03  d E =-.869143E+03
  12 F= -.86914543E+03 E0= -.86914543E+03  d E =-.869145E+03
  13 F= -.86914871E+03 E0= -.86914871E+03  d E =-.869149E+03
  14 F= -.86915025E+03 E0= -.86915025E+03  d E =-.869150E+03
  15 F= -.86915120E+03 E0= -.86915120E+03  d E =-.869151E+03
   1 F= -.86915140E+03 E0= -.86915140E+03  d E =-.132453E-37

       N       E                     dE             d eps       ncg     rms          rms(c)
...
DAV:   2    -0.869158444539E+03    0.59236E-02   -0.12196E-01   795   0.101E+00    0.524E-01
DAV:   3    -0.869151218888E+03    0.72257E-02   -0.15485E-02   975   0.426E-01    0.260E-01
DAV:   4    -0.869151699363E+03   -0.48047E-03   -0.27708E-02   825   0.388E-01    0.172E-01
DAV:   5    -0.869151571657E+03    0.12771E-03   -0.60671E-03   810   0.217E-01    0.161E-01
DAV:   6    -0.869151441615E+03    0.13004E-03   -0.61780E-03   645   0.246E-01    0.779E-02
DAV:   7    -0.869151400697E+03    0.40918E-04   -0.14661E-03   540   0.884E-02
   1 F= -.86915140E+03 E0= -.86915140E+03  d E =-.132453E-37

  free  energy   TOTEN  =      -869.15140070 eV
  energy  without entropy=     -869.15140070  energy(sigma->0) =     -869.15140070
```

At this charge every ion could keep its nominal one. It started from PET-MAD's structure, slightly shaken. In 17 steps F fell by 1.30 eV, E0 ended at −869.1514 eV, and the largest force ended at 0.045 eV/Å. Its electrons are even in number, and this run had no unpaired spins.

Its atoms are O 1 to 17, Na 18 to 97 and Sb 98 to 113. These are the relaxed atoms nearest to the defect, and any others that moved far.

| Atom | From the defect (Å) | Offset x, y, z (Å) | Moved (Å) |
|---|---|---|---|
| O17 (the defect's) | 0.00 | 0.00 0.00 0.00 |  |
| Na52 | 2.09 | 1.76 0.00 1.13 | 0.09 |
| Na30 | 2.13 | 0.47 −1.52 −1.42 | 0.13 |
| Na43 | 2.14 | 0.48 1.53 −1.41 | 0.12 |
| Na46 | 2.14 | −1.40 −1.37 0.87 | 0.40 |
| Na45 | 2.14 | −1.41 1.36 0.87 | 0.38 |
| Sb102 | 3.39 | −2.70 −0.01 −2.06 | 0.42 |
| O5 | 3.40 | −2.14 −0.01 2.64 | 0.04 |
| Sb104 | 3.77 | 1.16 3.31 1.39 | 0.20 |
| Sb100 | 3.79 | 1.16 −3.33 1.39 | 0.21 |
| Na55 | 3.82 | −0.49 −1.42 3.51 | 0.10 |
| Na39 | 3.82 | −0.50 1.40 3.52 | 0.08 |
| Na72 | 4.07 | −3.93 −0.02 1.06 | 0.26 |
| Sb110 | 4.17 | 3.72 0.00 −1.89 | 0.15 |

VASP's levels round the last filled one were these, in eV.

```
 k-point     1 :       0.1880    0.1870   -0.4580
  band No.  band energies     occupation
    367       1.5015      2.00000
    368       1.5328      2.00000
    369       1.5582      2.00000
    370       1.9349      2.00000
    371       2.2541      2.00000
    372       2.6006      2.00000
    373       3.7327      0.00000
    374       3.8458      0.00000
    375       3.9050      0.00000
    376       3.9229      0.00000
    377       4.0177      0.00000
    378       4.1502      0.00000
```

The mean potential at the atoms differs from the perfect cell's so that −0.013 eV is added to each, and the perfect cell's highest filled level, 1.520 eV, is taken away. The shares are from VASP's projections on the atoms.

| Band | Level (eV) | Filling | Atoms spanned | Largest shares |
|---|---|---|---|---|
| 370 | 0.40 | 1.00 | 1.8 | O17 74%, Sb110 8%, O5 4% |
| 371 | 0.72 | 1.00 | 2 | O17 69%, Sb104 10%, Sb100 10% |
| 372 | 1.07 | 1.00 | 2.2 | O17 64%, Sb102 19%, Na52 3% |
| 373 | 2.20 | 0.00 | 41.6 | Sb103 5%, Sb99 5%, Sb105 5% |

VASP's potentials at the atoms were these, in eV.

```
       1 -74.8811       2 -74.9345       3 -74.8696       4 -74.8997       5 -74.5725
       6 -74.9337       7 -74.8909       8 -74.9284       9 -74.7171      10 -74.9536
      11 -74.7436      12 -74.8851      13 -74.8133      14 -74.9652      15 -74.7540
      16 -74.9472      17 -73.0767      18 -51.8621      19 -51.8026      20 -51.8947
      21 -51.9219      22 -52.4004      23 -52.1542      24 -52.3168      25 -52.2091
      26 -52.2098      27 -52.6803      28 -52.5393      29 -52.3229      30 -51.0305
      31 -52.7232      32 -52.0808      33 -52.3170      34 -51.8660      35 -51.7845
      36 -51.8590      37 -51.7857      38 -51.6986      39 -51.8122      40 -51.8656
      41 -51.8254      42 -52.3258      43 -51.0222      44 -52.3410      45 -51.1316
      46 -51.1303      47 -52.6958      48 -52.5215      49 -52.3825      50 -52.1763
      51 -52.7173      52 -51.0519      53 -52.3410      54 -51.7080      55 -51.8183
      56 -51.8934      57 -51.8950      58 -51.7095      59 -51.7632      60 -51.5925
      61 -51.8872      62 -52.3419      63 -52.0260      64 -52.2728      65 -52.1358
      66 -52.1490      67 -52.6542      68 -52.5911      69 -52.3426      70 -52.0530
      71 -52.7351      72 -52.3038      73 -52.2803      74 -51.6929      75 -51.7636
      76 -51.8478      77 -51.6761      78 -51.8061      79 -51.8277      80 -51.8507
      81 -51.6681      82 -52.3264      83 -52.0588      84 -52.3302      85 -52.1670
      86 -52.1731      87 -52.7138      88 -52.5934      89 -52.3440      90 -52.0239
      91 -52.7399      92 -52.5917      93 -52.3394      94 -51.7998      95 -51.8348
      96 -51.5893      97 -51.8992      98 -94.0218      99 -94.1526     100 -93.6871
     101 -94.1311     102 -93.5064     103 -94.1343     104 -93.6739     105 -94.1188
     106 -93.9551     107 -94.0691     108 -93.9594     109 -94.1151     110 -93.8194
     111 -94.1184     112 -93.9685     113 -94.1085
```

The point-charge model gives +0.502 eV for the images. Beyond 6.31 Å the 66 far atoms' potentials differ from the model's by −0.003 V, with a scatter of 0.091 V. So E_corr = 0.502 − (−2)(−0.003) = +0.495 eV.

E_defect − E_perfect = −869.1514 − (−866.9223) = −2.229 eV.

With the second sampling of k the same atoms gave this.

```
   1 F= -.86913198E+03 E0= -.86913198E+03  d E =-.469060E-31
```

There the difference is −869.1320 − (−866.9048) = −2.227 eV. The error bar is √(0.002² + 0.181² + 0.001²), which is rounded to 0.18 eV.

Against the pure elements, with E_F = 0, E_f = −2.229 + (0.495) − (−5.676) + (−2)(1.344) = 1.25 ± 0.18 eV. It becomes 1.25 − (−3.41) = 4.67 eV when O-rich and 1.25 − (−4.32) = 5.57 eV when O-poor.

##### Its transition levels

Of these states, that at 0 is lowest for every Fermi level in the gap.

#### The O-on-Sb antisite, on site Sb1

##### Charge +1

VASP printed this energy after each step of the relaxation, in eV, and then these last iterations.

```
   1 F= -.84827466E+03 E0= -.84827466E+03  d E =-.786545E-20
   1 F= -.84847136E+03 E0= -.84847136E+03  d E =-.848471E+03
   2 F= -.84868028E+03 E0= -.84868028E+03  d E =-.848680E+03
   3 F= -.84884298E+03 E0= -.84884298E+03  d E =-.848843E+03
   4 F= -.84895678E+03 E0= -.84895678E+03  d E =-.848957E+03
   5 F= -.84910595E+03 E0= -.84910595E+03  d E =-.849106E+03
   6 F= -.84923722E+03 E0= -.84923722E+03  d E =-.849237E+03
   7 F= -.84931727E+03 E0= -.84931727E+03  d E =-.849317E+03
   8 F= -.84936020E+03 E0= -.84936020E+03  d E =-.849360E+03
   9 F= -.84938183E+03 E0= -.84938183E+03  d E =-.849382E+03
  10 F= -.84939948E+03 E0= -.84939948E+03  d E =-.849399E+03
  11 F= -.84941240E+03 E0= -.84941240E+03  d E =-.849412E+03
  12 F= -.84941898E+03 E0= -.84941898E+03  d E =-.849419E+03
  13 F= -.84942578E+03 E0= -.84942578E+03  d E =-.849426E+03
  14 F= -.84943055E+03 E0= -.84943055E+03  d E =-.849431E+03
  15 F= -.84943219E+03 E0= -.84943219E+03  d E =-.849432E+03
  16 F= -.84943437E+03 E0= -.84943437E+03  d E =-.849434E+03
   1 F= -.84943514E+03 E0= -.84943514E+03  d E =-.197746E-15

       N       E                     dE             d eps       ncg     rms          rms(c)
...
DAV:   2    -0.849444271211E+03    0.89127E-02   -0.17157E-01   792   0.121E+00    0.640E-01
DAV:   3    -0.849434264866E+03    0.10006E-01   -0.28137E-02  1000   0.513E-01    0.283E-01
DAV:   4    -0.849435523195E+03   -0.12583E-02   -0.32351E-02   784   0.349E-01    0.175E-01
DAV:   5    -0.849435234130E+03    0.28906E-03   -0.51777E-03   768   0.200E-01    0.129E-01
DAV:   6    -0.849435250880E+03   -0.16750E-04   -0.45512E-03   544   0.201E-01    0.732E-02
DAV:   7    -0.849435141410E+03    0.10947E-03   -0.63825E-04   512   0.551E-02
   1 F= -.84943514E+03 E0= -.84943514E+03  d E =-.197746E-15

  free  energy   TOTEN  =      -849.43514141 eV
  energy  without entropy=     -849.43514141  energy(sigma->0) =     -849.43514141
```

At this charge every ion could keep its nominal one. It started from the perfect crystal's positions, slightly shaken. In 18 steps F fell by 1.16 eV, E0 ended at −849.4351 eV, and the largest force ended at 0.046 eV/Å. Its electrons are even in number, and this run had no unpaired spins.

Its atoms are O 1 to 17, Na 18 to 97 and Sb 98 to 112. These are the relaxed atoms nearest to the defect, and any others that moved far.

| Atom | From the defect (Å) | Offset x, y, z (Å) | Moved (Å) |
|---|---|---|---|
| O9 (the defect's) | 0.00 | 0.00 0.00 0.00 | 1.20 |
| Na43 | 2.28 | 1.58 1.47 0.73 | 0.21 |
| Na30 | 2.28 | 1.58 −1.47 0.73 | 0.22 |
| Na41 | 2.36 | 0.45 1.55 −1.72 | 0.21 |
| Na37 | 2.37 | 0.44 −1.57 −1.72 | 0.22 |
| Na48 | 3.48 | −1.74 2.98 0.46 | 0.22 |
| Na28 | 3.52 | −1.78 −3.01 0.45 | 0.22 |
| Na45 | 3.67 | −0.52 1.52 3.30 | 0.02 |
| Na46 | 3.72 | −0.58 −1.58 3.32 | 0.07 |
| Na60 | 3.77 | −2.53 1.76 −2.18 | 0.16 |
| Na96 | 3.79 | −2.54 −1.78 −2.19 | 0.18 |
| O7 | 3.81 | 2.06 3.10 −0.80 | 0.05 |
| O3 | 3.82 | 2.06 −3.12 −0.80 | 0.06 |
| Na36 | 4.34 | 3.44 −1.75 −1.99 | 0.03 |
| Na90 | 4.95 | −4.53 −1.80 0.88 | 0.37 |
| Na72 | 4.98 | −3.12 0.01 3.88 | 0.41 |

VASP's levels round the last filled one were these, in eV.

```
 k-point     1 :       0.1880    0.1870   -0.4580
  band No.  band energies     occupation
    363       1.3092      2.00000
    364       1.3362      2.00000
    365       1.3448      2.00000
    366       1.3751      2.00000
    367       1.4106      2.00000
    368       1.4380      2.00000
    369       3.1310      0.00000
    370       3.6993      0.00000
    371       3.7295      0.00000
    372       3.8214      0.00000
    373       3.8924      0.00000
    374       3.9341      0.00000
```

The mean potential at the atoms differs from the perfect cell's so that +0.098 eV is added to each, and the perfect cell's highest filled level, 1.520 eV, is taken away. The shares are from VASP's projections on the atoms.

| Band | Level (eV) | Filling | Atoms spanned | Largest shares |
|---|---|---|---|---|
| 368 | 0.02 | 1.00 | 17.1 | Sb102 11%, Sb99 9%, Sb104 9% |
| 369 | 1.71 | 0.00 | 22.7 | O9 14%, Sb107 7%, Sb111 7% |

VASP's potentials at the atoms were these, in eV.

```
       1 -74.9325       2 -74.9370       3 -74.8407       4 -74.8939       5 -75.0362
       6 -74.9208       7 -74.8426       8 -74.8476       9 -74.9126      10 -74.9969
      11 -74.8755      12 -75.1124      13 -74.9789      14 -74.9663      15 -74.8776
      16 -75.1125      17 -74.9472      18 -51.8643      19 -51.8205      20 -51.8214
      21 -51.7247      22 -52.2550      23 -52.2153      24 -52.2286      25 -52.2583
      26 -52.2363      27 -52.5604      28 -53.1320      29 -52.2493      30 -51.8230
      31 -52.5678      32 -52.7434      33 -52.2352      34 -51.8620      35 -51.8301
      36 -51.7707      37 -51.5466      38 -51.8916      39 -51.8451      40 -51.7822
      41 -51.5206      42 -52.2323      43 -51.8161      44 -52.1698      45 -52.6095
      46 -52.6142      47 -52.5639      48 -53.1434      49 -52.2483      50 -52.2158
      51 -52.5601      52 -52.5656      53 -52.1721      54 -51.8910      55 -51.8431
      56 -51.8156      57 -51.7259      58 -51.8591      59 -51.9016      60 -51.9957
      61 -51.9208      62 -52.2044      63 -52.4026      64 -52.2739      65 -52.3423
      66 -52.3674      67 -52.6994      68 -52.5096      69 -52.2158      70 -52.2813
      71 -52.6063      72 -52.7563      73 -52.2475      74 -51.8405      75 -51.8688
      76 -51.9406      77 -51.8822      78 -51.8231      79 -51.9101      80 -51.9322
      81 -51.8800      82 -52.2193      83 -52.3060      84 -52.2192      85 -52.3267
      86 -52.3089      87 -52.6206      88 -52.4971      89 -52.2097      90 -52.3816
      91 -52.6060      92 -52.7341      93 -52.2160      94 -51.8559      95 -51.9146
      96 -51.9995      97 -51.9179      98 -94.0851      99 -93.9977     100 -94.1123
     101 -94.0004     102 -93.9597     103 -94.1112     104 -94.0000     105 -94.1185
     106 -94.1157     107 -94.2407     108 -94.0501     109 -93.9970     110 -94.0154
     111 -94.2546     112 -94.0421
```

The point-charge model gives +0.125 eV for the images. Beyond 6.31 Å the 59 far atoms' potentials differ from the model's by +0.137 V, with a scatter of 0.052 V. So E_corr = 0.125 − (+1)(0.137) = −0.011 eV.

E_defect − E_perfect = −849.4351 − (−866.9223) = 17.487 eV.

With the second sampling of k the same atoms gave this.

```
   1 F= -.84941422E+03 E0= -.84941422E+03  d E =-.783209E-31
```

There the difference is −849.4142 − (−866.9048) = 17.491 eV. The error bar is √(0.003² + 0.052² + 0.001²), which is rounded to 0.05 eV.

Against the pure elements, with E_F = 0, E_f = 17.487 + (−0.011) + (−25.543) − (−5.676) + (+1)(1.344) = −1.05 ± 0.05 eV. It becomes −1.05 + (−0.91) − (−3.41) = 1.46 eV when O-rich and −1.05 + (−2.26) − (−4.32) = 1.01 eV when O-poor.

##### Charge 0, from the atoms of charge −1

VASP printed this energy after each step of the relaxation, in eV, and then these last iterations.

```
   1 F= -.84666900E+03 E0= -.84666900E+03  d E =-.141039E-12  mag=     1.0000
   1 F= -.84681866E+03 E0= -.84681866E+03  d E =-.846819E+03  mag=     1.0000
   2 F= -.84684321E+03 E0= -.84684321E+03  d E =-.846843E+03  mag=     1.0000
   3 F= -.84685291E+03 E0= -.84685291E+03  d E =-.846853E+03  mag=     1.0000
   4 F= -.84685684E+03 E0= -.84685684E+03  d E =-.846857E+03  mag=     1.0000
   5 F= -.84685920E+03 E0= -.84685920E+03  d E =-.846859E+03  mag=     1.0000
   6 F= -.84685958E+03 E0= -.84685958E+03  d E =-.846860E+03  mag=     1.0000
   1 F= -.84686062E+03 E0= -.84686062E+03  d E =-.137859E-11  mag=     1.0000

       N       E                     dE             d eps       ncg     rms          rms(c)
...
DAV:   2    -0.846865677228E+03    0.39597E-02   -0.75706E-02  1635   0.719E-01    0.446E-01
DAV:   3    -0.846860881774E+03    0.47955E-02   -0.91736E-03  1890   0.269E-01    0.206E-01
DAV:   4    -0.846860710105E+03    0.17167E-03   -0.13486E-02  1515   0.256E-01    0.115E-01
DAV:   5    -0.846860656557E+03    0.53548E-04   -0.31043E-03  1500   0.141E-01    0.101E-01
DAV:   6    -0.846860591334E+03    0.65223E-04   -0.37268E-03  1200   0.165E-01    0.793E-02
DAV:   7    -0.846860620181E+03   -0.28847E-04   -0.92119E-04  1140   0.665E-02
   1 F= -.84686062E+03 E0= -.84686062E+03  d E =-.137859E-11  mag=     1.0000

  free  energy   TOTEN  =      -846.86062018 eV
  energy  without entropy=     -846.86062018  energy(sigma->0) =     -846.86062018
```

It has 1 electron more than the nominal charges would give. It started from an earlier relaxed structure of charge −1, whose atoms had ended in other places. In 8 steps F fell by 0.19 eV, E0 ended at −846.8606 eV, and the largest force ended at 0.017 eV/Å. The cell's moment is 1.00 μB.

Its atoms are O 1 to 17, Na 18 to 97 and Sb 98 to 112. These are the relaxed atoms nearest to the defect, and any others that moved far or hold much spin, with the moments that VASP found in their spheres.

| Atom | From the defect (Å) | Offset x, y, z (Å) | Moved (Å) | Moment (μB) |
|---|---|---|---|---|
| O9 (the defect's) | 0.00 | 0.00 0.00 0.00 | 1.52 | 0.07 |
| Na48 | 2.29 | −0.76 1.70 1.33 | 1.47 | 0.01 |
| Na28 | 2.31 | −0.76 −1.72 1.34 | 1.49 | 0.01 |
| Na37 | 2.33 | 1.48 −1.54 −0.92 | 0.26 | 0.00 |
| Na41 | 2.35 | 1.50 1.55 −0.93 | 0.24 | 0.00 |
| Na60 | 2.36 | −1.32 1.55 −1.20 | 0.31 | 0.00 |
| Na96 | 2.37 | −1.34 −1.54 −1.19 | 0.31 | 0.00 |
| Na43 | 3.64 | 2.72 1.59 1.83 | 0.05 | 0.01 |
| Na30 | 3.67 | 2.76 −1.58 1.83 | 0.05 | 0.01 |
| O2 | 3.73 | 0.25 −3.09 −2.08 | 0.13 | 0.00 |
| O6 | 3.74 | 0.25 3.09 −2.09 | 0.14 | 0.00 |
| O12 | 3.90 | −2.63 2.87 0.23 | 0.32 | 0.01 |
| O16 | 3.91 | −2.64 −2.87 0.23 | 0.32 | 0.00 |
| Na49 | 4.08 | −0.16 1.61 −3.75 | 0.13 | 0.00 |
| Na63 | 4.48 | −3.59 1.83 1.97 | 0.49 | 0.00 |
| Na90 | 4.51 | −3.60 −1.84 1.98 | 0.51 | 0.00 |
| Na72 | 5.27 | −2.01 0.00 4.87 | 0.35 | 0.00 |
| Na83 | 5.48 | −2.48 −4.52 1.84 | 0.71 | 0.00 |
| Na70 | 5.48 | −2.50 4.52 1.84 | 0.68 | 0.00 |

VASP's levels round the last filled one were these, in eV.

```
 spin component 1
 k-point     1 :       0.1880    0.1870   -0.4580
  band No.  band energies     occupation
    364       1.3210      1.00000
    365       1.3482      1.00000
    366       1.3757      1.00000
    367       1.4020      1.00000
    368       1.4375      1.00000
    369       2.1711      1.00000
    370       3.2620      0.00000
    371       3.6130      0.00000
    372       3.7319      0.00000
    373       3.7734      0.00000
    374       3.8937      0.00000
    375       3.9700      0.00000
 spin component 2
 k-point     1 :       0.1880    0.1870   -0.4580
  band No.  band energies     occupation
    363       1.3122      1.00000
    364       1.3247      1.00000
    365       1.3552      1.00000
    366       1.3811      1.00000
    367       1.4085      1.00000
    368       1.4417      1.00000
    369       2.9716      0.00000
    370       3.5494      0.00000
    371       3.7367      0.00000
    372       3.7635      0.00000
    373       3.8327      0.00000
    374       3.9043      0.00000
```

The mean potential at the atoms differs from the perfect cell's so that +0.097 eV is added to each, and the perfect cell's highest filled level, 1.520 eV, is taken away. The shares are from VASP's projections on the atoms.

| Spin | Band | Level (eV) | Filling | Atoms spanned | Largest shares |
|---|---|---|---|---|---|
| up | 369 | 0.75 | 1.00 | 11.4 | O9 23%, Sb107 8%, Sb100 7% |
| up | 370 | 1.84 | 0.00 | 25.7 | O9 9%, Sb107 7%, Sb111 6% |
| down | 368 | 0.02 | 1.00 | 12.5 | Sb98 17%, Sb110 16%, Sb112 7% |
| down | 369 | 1.55 | 0.00 | 19.9 | O9 15%, Sb107 7%, Sb111 6% |
| down | 370 | 2.13 | 0.00 | 33.3 | O9 7%, Sb107 5%, Sb111 5% |

E_defect − E_perfect = −846.8606 − (−866.9223) = 20.062 eV.

With the second sampling of k the same atoms gave this.

```
   1 F= -.84685598E+03 E0= -.84685598E+03  d E =-.332583E-21  mag=     1.0000
```

There the difference is −846.8560 − (−866.9048) = 20.049 eV. The error bar is √(0.013² + 0.001²), which is rounded to 0.01 eV.

Against the pure elements, with E_F = 0, E_f = 20.062 + (−25.543) − (−5.676) = 0.19 ± 0.01 eV. It becomes 0.19 + (−0.91) − (−3.41) = 2.70 eV when O-rich and 0.19 + (−2.26) − (−4.32) = 2.25 eV when O-poor.

##### Charge 0, another start, from the atoms of charge +1

VASP printed this energy after each step of the relaxation, in eV, and then these last iterations.

```
   1 F= -.84634371E+03 E0= -.84634371E+03  d E =-.107467E-18  mag=     1.0000
   1 F= -.84649884E+03 E0= -.84649884E+03  d E =-.846499E+03  mag=     1.0000
   2 F= -.84653411E+03 E0= -.84653411E+03  d E =-.846534E+03  mag=     1.0000
   3 F= -.84654804E+03 E0= -.84654804E+03  d E =-.846548E+03  mag=     1.0000
   4 F= -.84655507E+03 E0= -.84655507E+03  d E =-.846555E+03  mag=     1.0000
   5 F= -.84655880E+03 E0= -.84655880E+03  d E =-.846559E+03  mag=     1.0000
   6 F= -.84656144E+03 E0= -.84656144E+03  d E =-.846561E+03  mag=     1.0000
   7 F= -.84656370E+03 E0= -.84656370E+03  d E =-.846564E+03  mag=     1.0000
   8 F= -.84656541E+03 E0= -.84656541E+03  d E =-.846565E+03  mag=     1.0000
   9 F= -.84656685E+03 E0= -.84656685E+03  d E =-.846567E+03  mag=     1.0000
   1 F= -.84656799E+03 E0= -.84656799E+03  d E =-.658769E-28  mag=     1.0000
   1 F= -.84656834E+03 E0= -.84656834E+03  d E =-.498467E-28  mag=     1.0000

       N       E                     dE             d eps       ncg     rms          rms(c)
DAV:   1    -0.846594155789E+03   -0.84659E+03   -0.60072E+00  1710   0.463E+00    0.118E+00
DAV:   2    -0.846580955588E+03    0.13200E-01   -0.22561E-01  1605   0.129E+00    0.775E-01
DAV:   3    -0.846567372029E+03    0.13584E-01   -0.36265E-02  1905   0.544E-01    0.290E-01
DAV:   4    -0.846568481324E+03   -0.11093E-02   -0.29211E-02  1740   0.354E-01    0.161E-01
DAV:   5    -0.846568297109E+03    0.18422E-03   -0.58540E-03  1605   0.182E-01    0.101E-01
DAV:   6    -0.846568340417E+03   -0.43308E-04   -0.21738E-03  1170   0.129E-01
   1 F= -.84656834E+03 E0= -.84656834E+03  d E =-.498467E-28  mag=     1.0000

  free  energy   TOTEN  =      -846.56834042 eV
  energy  without entropy=     -846.56834042  energy(sigma->0) =     -846.56834042
```

It has 1 electron more than the nominal charges would give. It started from an earlier relaxed structure of charge +1, whose atoms had ended in other places. In 12 steps F fell by 0.22 eV, E0 ended at −846.5683 eV, and the largest force ended at 0.048 eV/Å. The cell's moment is 1.00 μB.

Its atoms are O 1 to 17, Na 18 to 97 and Sb 98 to 112. These are the relaxed atoms nearest to the defect, and any others that moved far or hold much spin, with the moments that VASP found in their spheres.

| Atom | From the defect (Å) | Offset x, y, z (Å) | Moved (Å) | Moment (μB) |
|---|---|---|---|---|
| O9 (the defect's) | 0.00 | 0.00 0.00 0.00 | 1.42 | 0.07 |
| Na43 | 2.25 | 1.44 1.49 0.87 | 0.22 | 0.00 |
| Na30 | 2.25 | 1.42 −1.50 0.88 | 0.23 | 0.00 |
| Na37 | 2.27 | 0.33 −1.58 −1.60 | 0.18 | 0.00 |
| Na41 | 2.28 | 0.34 1.58 −1.61 | 0.18 | 0.00 |
| Na48 | 3.57 | −1.93 2.92 0.70 | 0.24 | 0.01 |
| Na28 | 3.57 | −1.93 −2.93 0.68 | 0.26 | 0.01 |
| Na60 | 3.66 | −2.63 1.69 −1.89 | 0.08 | 0.00 |
| Na96 | 3.69 | −2.64 −1.73 −1.92 | 0.10 | 0.00 |
| O3 | 3.75 | 1.93 −3.15 −0.63 | 0.01 | 0.00 |
| O7 | 3.75 | 1.94 3.15 −0.63 | 0.01 | 0.00 |
| Na45 | 3.87 | −0.72 1.50 3.49 | 0.07 | 0.01 |
| Na46 | 3.92 | −0.74 −1.57 3.52 | 0.09 | 0.01 |
| Na36 | 4.13 | 3.29 −1.74 −1.79 | 0.04 | 0.00 |

VASP's levels round the last filled one were these, in eV.

```
 spin component 1
 k-point     1 :       0.1880    0.1870   -0.4580
  band No.  band energies     occupation
    364       1.2874      1.00000
    365       1.3166      1.00000
    366       1.3397      1.00000
    367       1.3812      1.00000
    368       1.4030      1.00000
    369       2.7056      1.00000
    370       3.5812      0.00000
    371       3.6649      0.00000
    372       3.7790      0.00000
    373       3.8525      0.00000
    374       3.8715      0.00000
    375       3.9348      0.00000
 spin component 2
 k-point     1 :       0.1880    0.1870   -0.4580
  band No.  band energies     occupation
    363       1.2800      1.00000
    364       1.3075      1.00000
    365       1.3231      1.00000
    366       1.3519      1.00000
    367       1.3912      1.00000
    368       1.4088      1.00000
    369       3.2956      0.00000
    370       3.6909      0.00000
    371       3.7896      0.00000
    372       3.8395      0.00000
    373       3.8818      0.00000
    374       3.9054      0.00000
```

The mean potential at the atoms differs from the perfect cell's so that +0.110 eV is added to each, and the perfect cell's highest filled level, 1.520 eV, is taken away. The shares are from VASP's projections on the atoms.

| Spin | Band | Level (eV) | Filling | Atoms spanned | Largest shares |
|---|---|---|---|---|---|
| up | 369 | 1.30 | 1.00 | 13.1 | O9 22%, Sb107 8%, Sb111 8% |
| up | 370 | 2.17 | 0.00 | 36 | Sb100 6%, O9 6%, Sb103 6% |
| down | 368 | 0.00 | 1.00 | 16 | Sb102 13%, Sb109 10%, Sb104 10% |
| down | 369 | 1.89 | 0.00 | 22.8 | O9 15%, Sb107 6%, Sb111 5% |

E_defect − E_perfect = −846.5683 − (−866.9223) = 20.354 eV.

With the second sampling of k the same atoms gave this.

```
   1 F= -.84655653E+03 E0= -.84655653E+03  d E =-.473971E-14  mag=     1.0000
```

There the difference is −846.5565 − (−866.9048) = 20.348 eV. The error bar is √(0.006² + 0.001²), which is rounded to 0.01 eV.

Against the pure elements, with E_F = 0, E_f = 20.354 + (−25.543) − (−5.676) = 0.49 ± 0.01 eV. It becomes 0.49 + (−0.91) − (−3.41) = 2.99 eV when O-rich and 0.49 + (−2.26) − (−4.32) = 2.54 eV when O-poor. The first start shown for this charge has a formation energy lower by 0.292 eV, and that one counts.

Another start ended at nearly the same energy.

```
1 F= -.84655644E+03 E0= -.84655644E+03  d E =-.128223E-27  mag=     1.0000
```

##### Charge −1

VASP printed this energy after each step of the relaxation, in eV, and then these last iterations.

```
   1 F= -.84179557E+03 E0= -.84179557E+03  d E =-.728128E-17
   1 F= -.84213163E+03 E0= -.84213163E+03  d E =-.842132E+03
   2 F= -.84228004E+03 E0= -.84228004E+03  d E =-.842280E+03
   3 F= -.84243847E+03 E0= -.84243847E+03  d E =-.842438E+03
   4 F= -.84264922E+03 E0= -.84264922E+03  d E =-.842649E+03
   5 F= -.84279593E+03 E0= -.84279593E+03  d E =-.842796E+03
   6 F= -.84297207E+03 E0= -.84297207E+03  d E =-.842972E+03
   7 F= -.84323795E+03 E0= -.84323795E+03  d E =-.843238E+03
   8 F= -.84339855E+03 E0= -.84339855E+03  d E =-.843399E+03
   9 F= -.84355372E+03 E0= -.84355372E+03  d E =-.843554E+03
  10 F= -.84367545E+03 E0= -.84367545E+03  d E =-.843675E+03
  11 F= -.84382498E+03 E0= -.84382498E+03  d E =-.843825E+03
  12 F= -.84396612E+03 E0= -.84396612E+03  d E =-.843966E+03
  13 F= -.84400505E+03 E0= -.84400505E+03  d E =-.844005E+03
  14 F= -.84405315E+03 E0= -.84405315E+03  d E =-.844053E+03
  15 F= -.84405048E+03 E0= -.84405048E+03  d E =-.844050E+03
  16 F= -.84406989E+03 E0= -.84406989E+03  d E =-.844070E+03
  17 F= -.84408252E+03 E0= -.84408252E+03  d E =-.844083E+03
  18 F= -.84408940E+03 E0= -.84408940E+03  d E =-.844089E+03
  19 F= -.84409186E+03 E0= -.84409186E+03  d E =-.844092E+03
  20 F= -.84409486E+03 E0= -.84409486E+03  d E =-.844095E+03
  21 F= -.84409682E+03 E0= -.84409682E+03  d E =-.844097E+03
  22 F= -.84409937E+03 E0= -.84409937E+03  d E =-.844099E+03
  23 F= -.84410036E+03 E0= -.84410036E+03  d E =-.844100E+03
   1 F= -.84410133E+03 E0= -.84410133E+03  d E =-.414906E-17

       N       E                     dE             d eps       ncg     rms          rms(c)
...
DAV:   3    -0.844102195755E+03    0.13075E-01   -0.21956E-02   900   0.482E-01    0.352E-01
DAV:   4    -0.844101184922E+03    0.10108E-02   -0.38151E-02   810   0.505E-01    0.165E-01
DAV:   5    -0.844101607526E+03   -0.42260E-03   -0.10815E-02   780   0.247E-01    0.179E-01
DAV:   6    -0.844101468278E+03    0.13925E-03   -0.51575E-03   600   0.223E-01    0.819E-02
DAV:   7    -0.844101372270E+03    0.96008E-04   -0.28236E-03   570   0.117E-01    0.829E-02
DAV:   8    -0.844101331317E+03    0.40953E-04   -0.90229E-04   615   0.748E-02
   1 F= -.84410133E+03 E0= -.84410133E+03  d E =-.414906E-17

  free  energy   TOTEN  =      -844.10133132 eV
  energy  without entropy=     -844.10133132  energy(sigma->0) =     -844.10133132
```

It has 2 electrons more than the nominal charges would give. It started from the perfect crystal's positions, slightly shaken. In 25 steps F fell by 2.31 eV, E0 ended at −844.1013 eV, and the largest force ended at 0.030 eV/Å. Its electrons are even in number, and this run had no unpaired spins.

Its atoms are O 1 to 17, Na 18 to 97 and Sb 98 to 112. These are the relaxed atoms nearest to the defect, and any others that moved far.

| Atom | From the defect (Å) | Offset x, y, z (Å) | Moved (Å) |
|---|---|---|---|
| O9 (the defect's) | 0.00 | 0.00 0.00 0.00 | 1.66 |
| Na48 | 2.27 | −0.72 1.59 1.45 | 1.56 |
| Na28 | 2.28 | −0.66 −1.58 1.49 | 1.63 |
| Na37 | 2.30 | 1.50 −1.55 −0.79 | 0.27 |
| Na96 | 2.31 | −1.32 −1.57 −1.05 | 0.31 |
| Na60 | 2.31 | −1.30 1.56 −1.11 | 0.33 |
| Na41 | 2.31 | 1.53 1.54 −0.79 | 0.24 |
| Na43 | 3.66 | 2.64 1.58 1.98 | 0.14 |
| O6 | 3.68 | 0.29 3.09 −1.97 | 0.15 |
| O2 | 3.69 | 0.28 −3.12 −1.95 | 0.14 |
| Na30 | 3.74 | 2.74 −1.60 1.99 | 0.07 |
| O12 | 3.89 | −2.61 2.86 0.35 | 0.31 |
| O16 | 3.93 | −2.62 −2.91 0.36 | 0.30 |
| Na49 | 3.94 | −0.12 1.59 −3.60 | 0.14 |
| Na63 | 4.47 | −3.51 1.78 2.12 | 0.43 |
| Na90 | 4.49 | −3.50 −1.83 2.13 | 0.44 |
| Na70 | 5.49 | −2.45 4.48 2.00 | 0.70 |
| Na83 | 5.51 | −2.44 −4.52 2.00 | 0.73 |

VASP's levels round the last filled one were these, in eV.

```
 k-point     1 :       0.1880    0.1870   -0.4580
  band No.  band energies     occupation
    364       1.2961      2.00000
    365       1.3412      2.00000
    366       1.3471      2.00000
    367       1.3859      2.00000
    368       1.4088      2.00000
    369       2.5465      2.00000
    370       3.3981      0.00000
    371       3.6868      0.00000
    372       3.7325      0.00000
    373       3.7963      0.00000
    374       3.8366      0.00000
    375       3.9746      0.00000
```

The mean potential at the atoms differs from the perfect cell's so that +0.106 eV is added to each, and the perfect cell's highest filled level, 1.520 eV, is taken away. The shares are from VASP's projections on the atoms.

| Band | Level (eV) | Filling | Atoms spanned | Largest shares |
|---|---|---|---|---|
| 369 | 1.13 | 1.00 | 13.1 | O9 21%, Sb107 7%, Sb111 6% |
| 370 | 1.98 | 0.00 | 28.9 | O9 8%, Na30 6%, Sb111 5% |

VASP's potentials at the atoms were these, in eV.

```
       1 -75.0027       2 -74.8158       3 -74.9313       4 -75.0196       5 -74.9092
       6 -74.8011       7 -74.9296       8 -74.9775       9 -74.5809      10 -74.9561
      11 -74.9635      12 -74.9792      13 -74.9521      14 -74.9445      15 -74.9652
      16 -74.9695      17 -75.0347      18 -51.9553      19 -51.9247      20 -51.9157
      21 -51.7946      22 -52.3556      23 -52.2460      24 -52.3801      25 -52.3055
      26 -52.2999      27 -52.7040      28 -52.2689      29 -52.2065      30 -52.4645
      31 -52.5860      32 -52.7632      33 -52.3762      34 -51.9651      35 -51.9429
      36 -51.8776      37 -51.4448      38 -51.8412      39 -51.8722      40 -51.8910
      41 -51.4215      42 -52.1907      43 -52.4687      44 -52.2758      45 -52.2446
      46 -52.2309      47 -52.7476      48 -52.2157      49 -52.3902      50 -52.2539
      51 -52.5914      52 -52.6195      53 -52.2558      54 -51.8271      55 -51.9170
      56 -51.9407      57 -51.8124      58 -51.8905      59 -51.8627      60 -51.4524
      61 -51.8876      62 -52.2902      63 -52.4248      64 -52.3352      65 -52.3609
      66 -52.3340      67 -52.6667      68 -52.6736      69 -52.2756      70 -52.2216
      71 -52.7084      72 -52.6316      73 -52.3410      74 -51.9057      75 -51.8588
      76 -51.8546      77 -51.9473      78 -51.9069      79 -51.8774      80 -51.8215
      81 -51.9498      82 -52.2755      83 -52.1920      84 -52.3743      85 -52.2263
      86 -52.2457      87 -52.7551      88 -52.6583      89 -52.2808      90 -52.3538
      91 -52.7081      92 -52.7802      93 -52.3627      94 -51.8965      95 -51.8922
      96 -51.4508      97 -51.8848      98 -93.9366      99 -94.0913     100 -94.0792
     101 -94.1328     102 -94.0432     103 -94.0924     104 -94.1363     105 -94.1622
     106 -94.0498     107 -94.1100     108 -94.1220     109 -94.0367     110 -94.0955
     111 -94.1087     112 -94.1037
```

The point-charge model gives +0.125 eV for the images. Beyond 6.31 Å the 62 far atoms' potentials differ from the model's by +0.096 V, with a scatter of 0.044 V. So E_corr = 0.125 − (−1)(0.096) = +0.221 eV.

E_defect − E_perfect = −844.1013 − (−866.9223) = 22.821 eV.

With the second sampling of k the same atoms gave this.

```
   1 F= -.84411225E+03 E0= -.84411225E+03  d E =-.141477E-28
```

There the difference is −844.1123 − (−866.9048) = 22.793 eV. The error bar is √(0.028² + 0.044² + 0.001²), which is rounded to 0.05 eV.

Against the pure elements, with E_F = 0, E_f = 22.821 + (0.221) + (−25.543) − (−5.676) + (−1)(1.344) = 1.83 ± 0.05 eV. It becomes 1.83 + (−0.91) − (−3.41) = 4.34 eV when O-rich and 1.83 + (−2.26) − (−4.32) = 3.89 eV when O-poor.

##### Charge −1, another start, from the atoms of charge 0

VASP printed this energy after each step of the relaxation, in eV, and then these last iterations.

```
   1 F= -.84324852E+03 E0= -.84324852E+03  d E =-.382324E-23
   1 F= -.84331803E+03 E0= -.84331803E+03  d E =-.843318E+03
   2 F= -.84333554E+03 E0= -.84333554E+03  d E =-.843336E+03
   3 F= -.84334172E+03 E0= -.84334172E+03  d E =-.843342E+03
   4 F= -.84334623E+03 E0= -.84334623E+03  d E =-.843346E+03
   5 F= -.84334900E+03 E0= -.84334900E+03  d E =-.843349E+03
   6 F= -.84335201E+03 E0= -.84335201E+03  d E =-.843352E+03
   7 F= -.84335465E+03 E0= -.84335465E+03  d E =-.843355E+03
   8 F= -.84335669E+03 E0= -.84335669E+03  d E =-.843357E+03
   9 F= -.84335855E+03 E0= -.84335855E+03  d E =-.843359E+03
  10 F= -.84336165E+03 E0= -.84336165E+03  d E =-.843362E+03
  11 F= -.84336685E+03 E0= -.84336685E+03  d E =-.843367E+03
  12 F= -.84336914E+03 E0= -.84336914E+03  d E =-.843369E+03
  13 F= -.84337222E+03 E0= -.84337222E+03  d E =-.843372E+03
  14 F= -.84337563E+03 E0= -.84337563E+03  d E =-.843376E+03
  15 F= -.84337710E+03 E0= -.84337710E+03  d E =-.843377E+03
  16 F= -.84338326E+03 E0= -.84338326E+03  d E =-.843383E+03
  17 F= -.84338935E+03 E0= -.84338935E+03  d E =-.843389E+03
  18 F= -.84341265E+03 E0= -.84341265E+03  d E =-.843413E+03
  19 F= -.84344123E+03 E0= -.84344123E+03  d E =-.843441E+03
  20 F= -.84343631E+03 E0= -.84343631E+03  d E =-.843436E+03
  21 F= -.84349392E+03 E0= -.84349392E+03  d E =-.843494E+03
  22 F= -.84354015E+03 E0= -.84354015E+03  d E =-.843540E+03
  23 F= -.84356353E+03 E0= -.84356353E+03  d E =-.843564E+03
  24 F= -.84358929E+03 E0= -.84358929E+03  d E =-.843589E+03
  25 F= -.84360814E+03 E0= -.84360814E+03  d E =-.843608E+03
  26 F= -.84362014E+03 E0= -.84362014E+03  d E =-.843620E+03
  27 F= -.84362730E+03 E0= -.84362730E+03  d E =-.843627E+03
  28 F= -.84363592E+03 E0= -.84363592E+03  d E =-.843636E+03
  29 F= -.84364596E+03 E0= -.84364596E+03  d E =-.843646E+03
  30 F= -.84365417E+03 E0= -.84365417E+03  d E =-.843654E+03
  31 F= -.84366036E+03 E0= -.84366036E+03  d E =-.843660E+03
  32 F= -.84366802E+03 E0= -.84366802E+03  d E =-.843668E+03
  33 F= -.84367616E+03 E0= -.84367616E+03  d E =-.843676E+03
  34 F= -.84368385E+03 E0= -.84368385E+03  d E =-.843684E+03
  35 F= -.84368874E+03 E0= -.84368874E+03  d E =-.843689E+03
  36 F= -.84369340E+03 E0= -.84369340E+03  d E =-.843693E+03
  37 F= -.84369588E+03 E0= -.84369588E+03  d E =-.843696E+03
  38 F= -.84369781E+03 E0= -.84369781E+03  d E =-.843698E+03
   1 F= -.84369918E+03 E0= -.84369918E+03  d E =-.197543E-14

       N       E                     dE             d eps       ncg     rms          rms(c)
...
DAV:   5    -0.843699793444E+03    0.21098E-03   -0.87467E-03   810   0.253E-01    0.201E-01
DAV:   6    -0.843699580841E+03    0.21260E-03   -0.90868E-03   615   0.289E-01    0.104E-01
DAV:   7    -0.843699604717E+03   -0.23876E-04   -0.31741E-03   570   0.112E-01    0.129E-01
DAV:   8    -0.843699356073E+03    0.24864E-03   -0.61485E-04   585   0.584E-02    0.119E-01
DAV:   9    -0.843699157714E+03    0.19836E-03   -0.30703E-03   600   0.111E-01    0.656E-02
DAV:  10    -0.843699184288E+03   -0.26574E-04   -0.58352E-04   555   0.432E-02
   1 F= -.84369918E+03 E0= -.84369918E+03  d E =-.197543E-14

  free  energy   TOTEN  =      -843.69918429 eV
  energy  without entropy=     -843.69918429  energy(sigma->0) =     -843.69918429
```

It has 2 electrons more than the nominal charges would give. It started from an earlier relaxed structure of charge 0, whose atoms had ended in other places. In 40 steps F fell by 0.45 eV, E0 ended at −843.6992 eV, and the largest force ended at 0.044 eV/Å. Its electrons are even in number, and this run had no unpaired spins.

Its atoms are O 1 to 17, Na 18 to 97 and Sb 98 to 112. These are the relaxed atoms nearest to the defect, and any others that moved far.

| Atom | From the defect (Å) | Offset x, y, z (Å) | Moved (Å) |
|---|---|---|---|
| O9 (the defect's) | 0.00 | 0.00 0.00 0.00 | 1.69 |
| Na37 | 2.23 | 0.99 −1.61 −1.18 | 0.45 |
| Na41 | 2.24 | 1.01 1.58 −1.22 | 0.51 |
| Na43 | 2.36 | 1.21 1.49 1.37 | 0.99 |
| Na96 | 2.41 | −1.74 −1.50 −0.73 | 0.52 |
| Na30 | 2.41 | 1.40 −1.39 1.38 | 0.85 |
| Na60 | 2.43 | −1.72 1.56 −0.70 | 0.54 |
| O2 | 3.79 | −0.43 −3.14 −2.09 | 0.13 |
| O6 | 3.79 | −0.44 3.14 −2.09 | 0.13 |
| Na28 | 3.80 | −1.49 −3.03 1.75 | 0.19 |
| O7 | 3.91 | 2.41 3.08 0.16 | 0.13 |
| O3 | 3.92 | 2.44 −3.06 0.15 | 0.10 |
| Na48 | 4.00 | −1.57 3.23 1.77 | 0.19 |
| Na22 | 4.11 | −0.97 −1.64 −3.65 | 0.09 |
| Sb102 | 4.26 | 2.46 0.00 −3.48 | 0.32 |
| Na88 | 5.30 | 4.09 2.88 1.76 | 0.48 |
| Na52 | 5.32 | 3.23 0.05 4.22 | 0.37 |
| Na68 | 5.36 | 4.16 −2.88 1.74 | 0.41 |

VASP's levels round the last filled one were these, in eV.

```
 k-point     1 :       0.1880    0.1870   -0.4580
  band No.  band energies     occupation
    364       1.3022      2.00000
    365       1.3095      2.00000
    366       1.3276      2.00000
    367       1.3645      2.00000
    368       1.3900      2.00000
    369       2.7581      2.00000
    370       3.5297      0.00000
    371       3.6142      0.00000
    372       3.6926      0.00000
    373       3.8248      0.00000
    374       3.8413      0.00000
    375       3.9482      0.00000
```

The mean potential at the atoms differs from the perfect cell's so that +0.109 eV is added to each, and the perfect cell's highest filled level, 1.520 eV, is taken away. The shares are from VASP's projections on the atoms.

| Band | Level (eV) | Filling | Atoms spanned | Largest shares |
|---|---|---|---|---|
| 369 | 1.35 | 1.00 | 14.1 | O9 22%, Sb107 6%, Sb111 6% |
| 370 | 2.12 | 0.00 | 31.5 | Sb105 7%, Sb100 5%, Na63 5% |

VASP's potentials at the atoms were these, in eV.

```
       1 -75.0168       2 -74.8232       3 -74.8675       4 -74.9993       5 -74.9434
       6 -74.8221       7 -74.8686       8 -74.9324       9 -74.4117      10 -74.9665
      11 -74.9330      12 -75.0366      13 -74.9816      14 -74.9181      15 -74.9209
      16 -75.0284      17 -74.9949      18 -51.9350      19 -51.9259      20 -51.8847
      21 -51.7398      22 -52.2283      23 -52.3247      24 -52.3844      25 -52.3480
      26 -52.3458      27 -52.7143      28 -52.7840      29 -52.2601      30 -52.1181
      31 -52.6978      32 -52.6955      33 -52.3701      34 -51.9537      35 -51.9451
      36 -51.9464      37 -51.1965      38 -51.9024      39 -51.8741      40 -51.9882
      41 -51.2478      42 -52.2708      43 -52.0179      44 -52.2339      45 -52.2385
      46 -52.2430      47 -52.6578      48 -52.7303      49 -52.2213      50 -52.3437
      51 -52.7095      52 -52.7626      53 -52.1947      54 -51.8843      55 -51.8974
      56 -51.8719      57 -51.7108      58 -51.9199      59 -51.8762      60 -51.7849
      61 -51.8840      62 -52.2060      63 -52.3570      64 -52.3566      65 -52.3394
      66 -52.3395      67 -52.7005      68 -52.4040      69 -52.2962      70 -52.4085
      71 -52.7276      72 -52.6944      73 -52.3868      74 -51.8782      75 -51.9144
      76 -51.8428      77 -52.0092      78 -51.8484      79 -51.8516      80 -51.8081
      81 -51.9725      82 -52.2571      83 -52.3918      84 -52.3309      85 -52.2553
      86 -52.2407      87 -52.7763      88 -52.3488      89 -52.1803      90 -52.3388
      91 -52.7314      92 -52.7274      93 -52.3343      94 -51.8169      95 -51.8511
      96 -51.7772      97 -51.8862      98 -94.1351      99 -94.1029     100 -94.0804
     101 -94.1395     102 -93.9796     103 -94.0878     104 -94.1429     105 -94.0835
     106 -94.0807     107 -94.1260     108 -94.1223     109 -94.0290     110 -94.1215
     111 -94.1430     112 -94.0949
```

The point-charge model gives +0.125 eV for the images. Beyond 6.31 Å the 61 far atoms' potentials differ from the model's by +0.096 V, with a scatter of 0.053 V. So E_corr = 0.125 − (−1)(0.096) = +0.222 eV.

E_defect − E_perfect = −843.6992 − (−866.9223) = 23.223 eV.

With the second sampling of k the same atoms gave this.

```
   1 F= -.84371449E+03 E0= -.84371449E+03  d E =-.428555E-29
```

There the difference is −843.7145 − (−866.9048) = 23.190 eV. The error bar is √(0.033² + 0.053² + 0.001²), which is rounded to 0.06 eV.

Against the pure elements, with E_F = 0, E_f = 23.223 + (0.222) + (−25.543) − (−5.676) + (−1)(1.344) = 2.23 ± 0.06 eV. It becomes 2.23 + (−0.91) − (−3.41) = 4.74 eV when O-rich and 2.23 + (−2.26) − (−4.32) = 4.29 eV when O-poor. The first start shown for this charge has a formation energy lower by 0.403 eV, and that one counts.

##### Its transition levels

Its lowest states cross where E_F = (0.19 − (−1.05))/1 = 1.24 eV, from +1 to 0.

### Self-trapping

A carrier can trap itself in the perfect crystal, if the ions' relaxation pays for its confinement. To test that, it's added to the perfect supercell and started on one ion of the kind that makes up its band's edge, which needn't be the best site.

#### An added hole

VASP printed this energy after each step of the relaxation, in eV, and then these last iterations.

```
   1 F= -.86814028E+03 E0= -.86813986E+03  d E =-.849413E-03  mag=     0.9998
   1 F= -.86837196E+03 E0= -.86836925E+03  d E =-.868372E+03  mag=     1.0000
   2 F= -.86842242E+03 E0= -.86842031E+03  d E =-.868422E+03  mag=     0.9952
   3 F= -.86843720E+03 E0= -.86843495E+03  d E =-.868437E+03  mag=     0.9965
   4 F= -.86844075E+03 E0= -.86843832E+03  d E =-.868441E+03  mag=     0.9957
   5 F= -.86844454E+03 E0= -.86844229E+03  d E =-.868445E+03  mag=     0.9955
   1 F= -.86844532E+03 E0= -.86844314E+03  d E =-.434912E-02  mag=     0.9956

       N       E                     dE             d eps       ncg     rms          rms(c)
...
DAV:   3    -0.868444924130E+03    0.12869E-01   -0.32688E-02  1995   0.566E-01    0.346E-01
DAV:   4    -0.868445893405E+03   -0.96928E-03   -0.40810E-02  1680   0.473E-01    0.200E-01
DAV:   5    -0.868445467024E+03    0.42638E-03   -0.79046E-03  1650   0.285E-01    0.154E-01
DAV:   6    -0.868445739412E+03   -0.27239E-03   -0.10682E-02  1170   0.294E-01    0.128E-01
DAV:   7    -0.868445499603E+03    0.23981E-03   -0.93684E-04  1185   0.794E-02    0.109E-01
DAV:   8    -0.868445316669E+03    0.18293E-03   -0.21667E-03  1230   0.996E-02
   1 F= -.86844532E+03 E0= -.86844314E+03  d E =-.434912E-02  mag=     0.9956

  free  energy   TOTEN  =      -868.44531667 eV
  energy  without entropy=     -868.44096755  energy(sigma->0) =     -868.44314211
```

It started from the perfect crystal's positions, with the bonds round one or two ions bent to hold the extra charge, slightly shaken. In 7 steps F fell by 0.30 eV, E0 ended at −868.4431 eV, and the largest force ended at 0.024 eV/Å. The cell's moment is 1.00 μB.

Its atoms are O 1 to 16, Na 17 to 96 and Sb 97 to 112. None ended more than 0.06 Å from its place in the perfect crystal.

VASP's levels round the last filled one were these, in eV.

```
 spin component 1
 k-point     1 :       0.1880    0.1870   -0.4580
  band No.  band energies     occupation
    363       1.3796      1.00000
    364       1.3866      1.00000
    365       1.3885      1.00000
    366       1.4198      1.00000
    367       1.4551      0.99999
    368       1.4762      0.99776
    369       3.8133      0.00000
    370       3.8979      0.00000
    371       3.9931      0.00000
    372       4.0246      0.00000
    373       4.0270      0.00000
    374       4.0307      0.00000
 spin component 2
 k-point     1 :       0.1880    0.1870   -0.4580
  band No.  band energies     occupation
    362       1.3927      1.00000
    363       1.4118      1.00000
    364       1.4376      1.00000
    365       1.4444      1.00000
    366       1.4510      1.00000
    367       1.4965      0.92000
    368       1.5360      0.08224
    369       3.8202      0.00000
    370       3.9115      0.00000
    371       3.9982      0.00000
    372       4.0267      0.00000
    373       4.0332      0.00000
```

The mean potential at the atoms differs from the perfect cell's so that −0.010 eV is added to each, and the perfect cell's highest filled level, 1.520 eV, is taken away. The shares are from VASP's projections on the atoms.

| Spin | Band | Level (eV) | Filling | Atoms spanned | Largest shares |
|---|---|---|---|---|---|
| up | 368 | −0.05 | 1.00 | 20.9 | Sb97 6%, Sb111 6%, Sb101 6% |
| up | 369 | 2.28 | 0.00 | 58.9 | Sb97 3%, Sb98 3%, Sb99 3% |
| down | 367 | −0.03 | 0.92 | 20 | Sb97 7%, Sb107 7%, Sb111 7% |
| down | 368 | 0.01 | 0.08 | 20.2 | Sb100 6%, Sb112 6%, Sb110 6% |

The orbital that holds the hole, or part of it, spans 20.2 atoms and lies near the valence band's edge, so the hole has gone to the band. It didn't trap itself from this one start, though another start might find a trapped state.

#### An added electron

VASP printed this energy after each step of the relaxation, in eV, and then these last iterations.

```
   1 F= -.86301571E+03 E0= -.86301542E+03  d E =-.578265E-03  mag=     0.9850
   1 F= -.86310574E+03 E0= -.86310548E+03  d E =-.863106E+03  mag=     0.9868
   2 F= -.86313673E+03 E0= -.86313647E+03  d E =-.863137E+03  mag=     0.9870
   3 F= -.86314767E+03 E0= -.86314741E+03  d E =-.863148E+03  mag=     0.9872
   4 F= -.86315319E+03 E0= -.86315293E+03  d E =-.863153E+03  mag=     0.9869
   5 F= -.86315495E+03 E0= -.86315468E+03  d E =-.863155E+03  mag=     0.9868
   1 F= -.86315545E+03 E0= -.86315518E+03  d E =-.537026E-03  mag=     0.9864

       N       E                     dE             d eps       ncg     rms          rms(c)
...
DAV:   2    -0.863166688006E+03    0.77383E-02   -0.14586E-01  1695   0.107E+00    0.564E-01
DAV:   3    -0.863156729132E+03    0.99589E-02   -0.16426E-02  1785   0.423E-01    0.305E-01
DAV:   4    -0.863155092850E+03    0.16363E-02   -0.35987E-02  1470   0.546E-01    0.158E-01
DAV:   5    -0.863155659335E+03   -0.56649E-03   -0.11251E-02  1575   0.238E-01    0.177E-01
DAV:   6    -0.863155395067E+03    0.26427E-03   -0.37128E-03  1185   0.164E-01    0.768E-02
DAV:   7    -0.863155451953E+03   -0.56886E-04   -0.19793E-03  1155   0.102E-01
   1 F= -.86315545E+03 E0= -.86315518E+03  d E =-.537026E-03  mag=     0.9864

  free  energy   TOTEN  =      -863.15545195 eV
  energy  without entropy=     -863.15491493  energy(sigma->0) =     -863.15518344
```

It started from the perfect crystal's positions, with the bonds round one or two ions bent to hold the extra charge, slightly shaken. In 7 steps F fell by 0.14 eV, E0 ended at −863.1552 eV, and the largest force ended at 0.018 eV/Å. The cell's moment is 0.99 μB.

Its atoms are O 1 to 16, Na 17 to 96 and Sb 97 to 112. None ended more than 0.05 Å from its place in the perfect crystal.

VASP's levels round the last filled one were these, in eV.

```
 spin component 1
 k-point     1 :       0.1880    0.1870   -0.4580
  band No.  band energies     occupation
    364       1.4101      1.00000
    365       1.4211      1.00000
    366       1.4307      1.00000
    367       1.4782      1.00000
    368       1.5081      1.00000
    369       3.7491      0.99321
    370       3.8449      0.00001
    371       3.9224      0.00000
    372       3.9487      0.00000
    373       3.9601      0.00000
    374       3.9621      0.00000
    375       4.1941      0.00000
 spin component 2
 k-point     1 :       0.1880    0.1870   -0.4580
  band No.  band energies     occupation
    363       1.4037      1.00000
    364       1.4164      1.00000
    365       1.4274      1.00000
    366       1.4433      1.00000
    367       1.4921      1.00000
    368       1.5128      1.00000
    369       3.8189      0.00678
    370       3.9002      0.00000
    371       3.9929      0.00000
    372       4.0163      0.00000
    373       4.0317      0.00000
    374       4.0457      0.00000
```

The mean potential at the atoms differs from the perfect cell's so that +0.006 eV is added to each, and the perfect cell's highest filled level, 1.520 eV, is taken away. The shares are from VASP's projections on the atoms.

| Spin | Band | Level (eV) | Filling | Atoms spanned | Largest shares |
|---|---|---|---|---|---|
| up | 369 | 2.23 | 0.99 | 53.5 | Sb97 3%, Sb99 3%, Sb103 3% |
| up | 370 | 2.33 | 0.00 | 59.2 | Sb98 3%, Sb100 3%, Sb104 3% |
| down | 368 | 0.00 | 1.00 | 20.3 | Sb110 6%, Sb112 6%, Sb98 6% |
| down | 369 | 2.30 | 0.01 | 56.1 | Sb98 4%, Sb100 4%, Sb104 4% |

The orbital that holds the electron, or part of it, spans 53.5 atoms and lies near the conduction band's edge, so the electron has gone to the band. It didn't trap itself from this one start, though another start might find a trapped state.

### All the formation energies

| Defect | Charge | O-rich (eV) | O-poor (eV) | Error bar (eV) |
|---|---|---|---|---|
| Na vacancy | −1 | 1.42 | 1.87 | 0.04 |
| Na interstitial | +1 | 0.09 | −0.36 | 0.04 |
| Na interstitial | 0 | 2.24 | 1.79 | 0.02 |
| Sb vacancy | +2 | 0.61 | −0.74 | 0.05 |
| Sb vacancy | +1 | 1.31 | −0.05 | 0.02 |
| Sb vacancy | 0 | 3.08 | 1.73 | 0.03 |
| Sb interstitial | +1 | 2.27 | 3.63 | 0.04 |
| Sb interstitial | 0 | 2.88 | 4.23 | 0.02 |
| Sb interstitial | −1 | 4.08 | 5.44 | 0.05 |
| Sb interstitial | −2 | 6.71 | 8.07 | 0.15 |
| Sb-on-O antisite | +1 | 2.48 | 2.93 | 0.05 |
| Sb-on-O antisite | 0 | 3.01 | 3.46 | 0.02 |
| Sb-on-O antisite | −1 | 4.09 | 4.54 | 0.08 |
| O vacancy | +2 | −0.14 | −1.04 | 0.07 |
| O vacancy | +1 | 0.44 | −0.46 | 0.02 |
| O vacancy | 0 | 1.97 | 1.07 | 0.01 |
| O interstitial | 0 | 1.10 | 2.01 | 0.01 |
| O interstitial | −1 | 2.78 | 3.68 | 0.05 |
| O interstitial | −2 | 4.67 | 5.57 | 0.18 |
| O-on-Sb antisite | +1 | 1.46 | 1.01 | 0.05 |
| O-on-Sb antisite | 0 | 2.70 | 2.25 | 0.01 |
| O-on-Sb antisite | −1 | 4.34 | 3.89 | 0.05 |

These are for a Fermi level at the valence band's top, and each grows by its charge times the Fermi level.

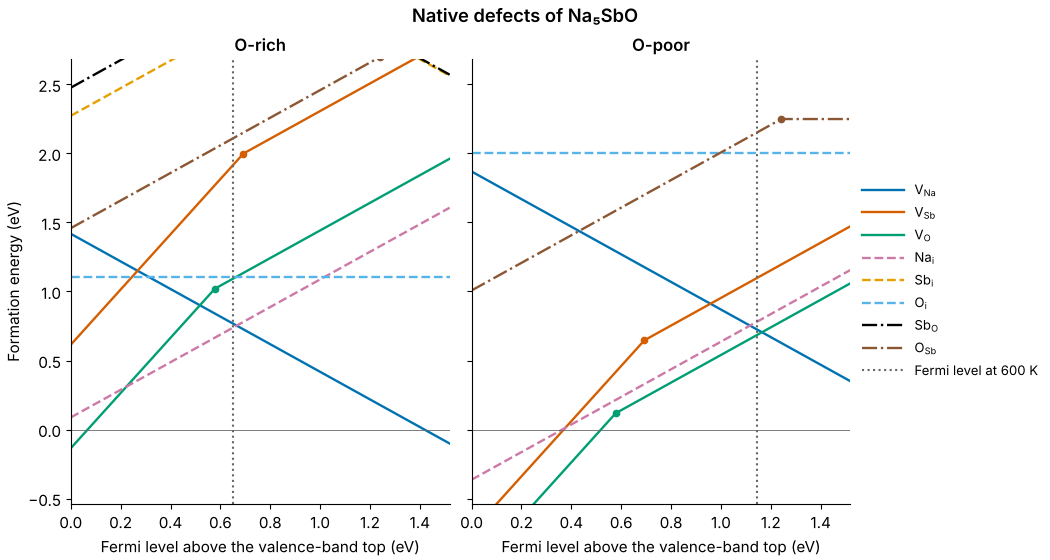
Each defect's formation energy against the Fermi level, in the lowest of the charge states that gave an energy, under O-rich and O-poor conditions. A line's slope is the charge, and a dot is a transition level. Vacancies (V) are solid, interstitials (i) dashed and antisites dash-dotted. The dotted line is the Fermi level at which the undoped crystal is neutral at 600 K. Lines above 2.7 eV or below −0.5 eV are cut off.

| Defect | Transition levels (eV above the valence band's top) |
|---|---|
| Na vacancy | −1 throughout, of the charges tried |
| Na interstitial | +1 throughout, of the charges tried |
| Sb vacancy | (+2/+1) at 0.69 ± 0.05 |
| Sb interstitial | (+1/0) at 0.61 ± 0.03; (0/−1) at 1.20 ± 0.05 |
| Sb-on-O antisite | (+1/0) at 0.53 ± 0.05; (0/−1) at 1.08 ± 0.07 |
| O vacancy | (+2/+1) at 0.58 ± 0.07 |
| O interstitial | 0 throughout, of the charges tried |
| O-on-Sb antisite | (+1/0) at 1.24 ± 0.05 |

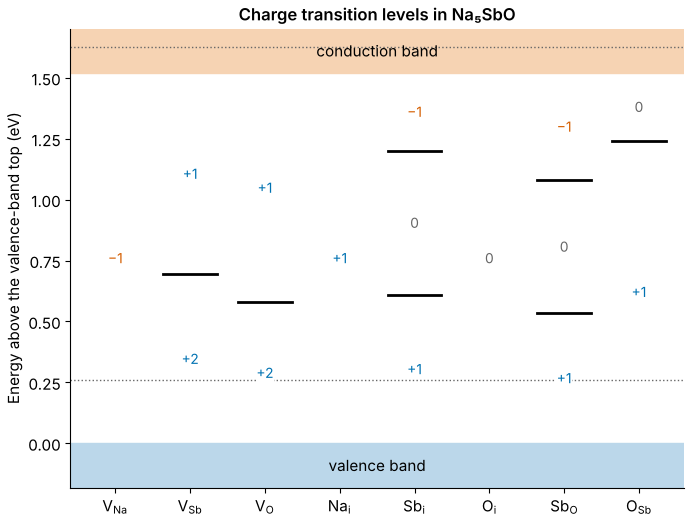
Each defect's transition levels in the gap, as black bars, with the charge that it takes for a Fermi level between them. Only some charges were tried, so a level can be missing, most of all for a dear defect. A defect without a bar keeps one of those charges across the gap, and a range too narrow for a label has none. The band edges are HSE06's, and the dotted lines are those of r²SCAN+rVV10.

### Disorder that keeps the composition

A set of defects that changes neither the composition nor the charge has an energy that depends on no chemical potential or band edge. Its members are far apart, and take the cheapest of their calculated charges that cancel, one for each kind. Where a charge gave no energy, that can force unlikely ones, and the sum is only an upper bound. In its error bar their changes with k add with their signs.

| Set | Defects | Their E_f against the pure elements (eV) | Sum (eV) | For each defect (eV) |
|---|---|---|---|---|
| Na Frenkel pair | Na vacancy at −1, Na interstitial at +1 | (1.86) + (−0.36) | 1.51 ± 0.06 | 0.75 |
| O Frenkel pair | O vacancy at 0, O interstitial at 0 | (5.39) + (−2.31) | 3.08 ± 0.01 | 1.54 |
| Sb Frenkel pair | Sb vacancy at +1, Sb interstitial at −1 | (2.21) + (3.18) | 5.39 ± 0.06 | 2.69 |
| Sb–O exchange | Sb-on-O antisite at −1, O-on-Sb antisite at +1 | (6.60) + (−1.05) | 5.55 ± 0.10 | 2.77 |

### A larger supercell

The error bars leave out the supercell's size, so the leading defects were relaxed again in 224 atoms, a cell with edges of 17.31, 17.31 and 18.10 Å. Only the directions in which it grew are tested. Each started from the smaller cell's displacements, with the k-point (0.230, −0.230, −0.125).

VASP's last iterations for it, and its energy in eV, were these.

```
       N       E                     dE             d eps       ncg     rms          rms(c)
...
DAV:   9    -0.173374925267E+04   -0.20992E-01   -0.38722E-01  1395   0.923E-01    0.988E-01
DAV:  10    -0.173372384546E+04    0.25407E-01   -0.99087E-02  1710   0.796E-01    0.532E-01
DAV:  11    -0.173373164435E+04   -0.77989E-02   -0.19097E-01  1230   0.436E-01    0.438E-01
DAV:  12    -0.173372774007E+04    0.39043E-02   -0.16374E-02  1125   0.278E-01    0.347E-01
DAV:  13    -0.173372728608E+04    0.45400E-03   -0.36811E-02  1035   0.186E-01    0.101E-01
DAV:  14    -0.173372742318E+04   -0.13711E-03   -0.38300E-03  1050   0.918E-02
   1 F= -.17337274E+04 E0= -.17337274E+04  d E =-.103271E-13

  free  energy   TOTEN  =     -1733.72742318 eV
  energy  without entropy=    -1733.72742318  energy(sigma->0) =    -1733.72742318
```

It printed this electrostatic potential at each atom, as an electron's energy in eV. Its atoms are O 1 to 32, Na 33 to 192 and Sb 193 to 224.

```
       1 -74.8146       2 -74.8169       3 -74.8138       4 -74.8199       5 -74.8139
       6 -74.8138       7 -74.8085       8 -74.8207       9 -74.8250      10 -74.8110
      11 -74.8249      12 -74.8064      13 -74.8048      14 -74.8158      15 -74.8088
      16 -74.8182      17 -74.8219      18 -74.8111      19 -74.8206      20 -74.8047
      21 -74.8066      22 -74.8163      23 -74.8056      24 -74.8165      25 -74.8241
      26 -74.8079      27 -74.8246      28 -74.8143      29 -74.8221      30 -74.8059
      31 -74.8222      32 -74.8154      33 -51.7377      34 -51.7403      35 -51.7374
      36 -51.7412      37 -52.1593      38 -52.1937      39 -52.1582      40 -52.1936
      41 -52.1524      42 -52.5599      43 -52.5582      44 -52.1896      45 -52.1528
      46 -52.5596      47 -52.5589      48 -52.1897      49 -51.7658      50 -51.7581
      51 -51.7654      52 -51.7588      53 -51.7383      54 -51.7406      55 -51.7376
      56 -51.7410      57 -52.1588      58 -52.1947      59 -52.1585      60 -52.1940
      61 -52.1524      62 -52.5596      63 -52.5593      64 -52.1906      65 -52.1529
      66 -52.5605      67 -52.5584      68 -52.1891      69 -51.7654      70 -51.7579
      71 -51.7666      72 -51.7593      73 -51.7359      74 -51.7405      75 -51.7358
      76 -51.7411      77 -52.1558      78 -52.1941      79 -52.1566      80 -52.1939
      81 -52.1509      82 -52.5596      83 -52.5569      84 -52.1906      85 -52.1511
      86 -52.5595      87 -52.5560      88 -52.1911      89 -51.7574      90 -51.7644
      91 -51.7568      92 -51.7642      93 -51.7384      94 -51.7417      95 -51.7380
      96 -51.7412      97 -52.1589      98 -52.1941      99 -52.1584     100 -52.1954
     101 -52.1529     102 -52.5604     103 -52.5593     104 -52.1898     105 -52.1534
     106 -52.5600     107 -52.5597     108 -52.1902     109 -51.7669     110 -51.7584
     111 -51.7660     112 -51.7600     113 -51.7357     114 -51.7393     115 -51.7368
     116 -51.7384     117 -52.1577     118 -52.1945     119 -52.1580     120 -52.1936
     121 -52.1512     122 -52.5599     123 -52.5569     124 -52.1902     125 -52.1513
     126 -52.5589     127 -52.5577     128 -52.1923     129 -51.7583     130 -51.7652
     131 -51.7581     132 -51.7642     133 -51.7379     134 -51.7414     135 -51.7384
     136 -51.7406     137 -52.1581     138 -52.1953     139 -52.1592     140 -52.1946
     141 -52.1524     142 -52.5600     143 -52.5594     144 -52.1898     145 -52.1531
     146 -52.5603     147 -52.5595     148 -52.1893     149 -51.7659     150 -51.7593
     151 -51.7670     152 -51.7585     153 -51.7356     154 -51.7392     155 -51.7363
     156 -51.7405     157 -52.1560     158 -52.1937     159 -52.1563     160 -52.1936
     161 -52.1506     162 -52.5595     163 -52.5566     164 -52.1909     165 -52.1507
     166 -52.5595     167 -52.5567     168 -52.1903     169 -51.7570     170 -51.7640
     171 -51.7575     172 -51.7643     173 -51.7357     174 -51.7385     175 -51.7358
     176 -51.7396     177 -52.1576     178 -52.1937     179 -52.1567     180 -52.1940
     181 -52.1517     182 -52.5588     183 -52.5580     184 -52.1910     185 -52.1511
     186 -52.5599     187 -52.5567     188 -52.1900     189 -51.7576     190 -51.7644
     191 -51.7576     192 -51.7649     193 -93.9758     194 -93.9742     195 -93.9755
     196 -93.9742     197 -93.9757     198 -93.9742     199 -93.9756     200 -93.9744
     201 -93.9744     202 -93.9736     203 -93.9744     204 -93.9734     205 -93.9758
     206 -93.9742     207 -93.9757     208 -93.9745     209 -93.9744     210 -93.9735
     211 -93.9744     212 -93.9735     213 -93.9757     214 -93.9745     215 -93.9756
     216 -93.9743     217 -93.9745     218 -93.9736     219 -93.9743     220 -93.9733
     221 -93.9746     222 -93.9736     223 -93.9742     224 -93.9734
```

#### The Na vacancy at −1

VASP's energies, step by step, were these.

```
   1 F= -.17272326E+04 E0= -.17272326E+04  d E =-.306183E-23
   1 F= -.17273364E+04 E0= -.17273364E+04  d E =-.172734E+04
   2 F= -.17273739E+04 E0= -.17273739E+04  d E =-.172737E+04
   3 F= -.17273880E+04 E0= -.17273880E+04  d E =-.172739E+04
   4 F= -.17273973E+04 E0= -.17273973E+04  d E =-.172740E+04
   5 F= -.17274010E+04 E0= -.17274010E+04  d E =-.172740E+04
   6 F= -.17274053E+04 E0= -.17274053E+04  d E =-.172741E+04
   7 F= -.17274066E+04 E0= -.17274066E+04  d E =-.172741E+04
   8 F= -.17274082E+04 E0= -.17274082E+04  d E =-.172741E+04
   9 F= -.17274079E+04 E0= -.17274079E+04  d E =-.172741E+04
  10 F= -.17274092E+04 E0= -.17274092E+04  d E =-.172741E+04
   1 F= -.17274100E+04 E0= -.17274100E+04  d E =-.817709E-27

  free  energy   TOTEN  =     -1727.40999436 eV
  energy  without entropy=    -1727.40999436  energy(sigma->0) =    -1727.40999436
```

Its potentials at the atoms were these. Its atoms are O 1 to 32, Na 33 to 191 and Sb 192 to 223.

```
       1 -74.8762       2 -74.8224       3 -74.8706       4 -74.8783       5 -74.8545
       6 -74.8383       7 -74.8419       8 -74.8269       9 -74.8788      10 -74.8830
      11 -74.8808      12 -74.8370      13 -74.8777      14 -74.8118      15 -74.8365
      16 -74.8908      17 -74.8593      18 -74.8159      19 -74.8392      20 -74.8460
      21 -74.8464      22 -74.8266      23 -74.7205      24 -74.8475      25 -74.8825
      26 -74.8200      27 -74.8602      28 -74.8794      29 -74.8613      30 -74.5649
      31 -74.7930      32 -74.8731      33 -51.7887      34 -51.8061      35 -51.8141
      36 -51.8017      37 -52.2091      38 -52.2560      39 -52.2152      40 -52.2547
      41 -52.2199      42 -52.6073      43 -52.5301      44 -52.2181      45 -52.2343
      46 -52.5276      47 -52.6446      48 -52.2635      49 -51.8196      50 -51.8300
      51 -51.8294      52 -51.8169      53 -51.8067      54 -51.8180      55 -51.7270
      56 -51.7349      57 -52.1930      58 -52.2002      59 -52.1878      60 -52.2015
      61 -52.2118      62 -52.5612      63 -52.5976      64 -52.2085      65 -52.2166
      66 -52.4780      67 -52.6273      68 -52.1500      69 -51.7940      70 -51.7757
      71 -51.7940      72 -51.8154      73 -51.8108      74 -51.8151      75 -51.7945
      76 -51.8142      77 -52.2250      78 -52.2582      79 -52.1490      80 -52.2479
      81 -52.2316      82 -52.5476      83 -52.6282      84 -52.2458      85 -52.2272
      86 -52.6141      87 -52.6009      88 -52.1932      89 -51.8196      90 -51.8344
      91 -51.8054      92 -51.8274      93 -51.7795      94 -51.7992      95 -51.7906
      96 -51.7989      97 -52.1757      98 -52.2340      99 -52.2121     100 -52.2433
     101 -52.2415     102 -52.6324     103 -52.5750     104 -52.2016     105 -52.1976
     106 -52.4885     107 -52.5943     108 -52.2516     109 -51.8198     110 -51.8145
     111 -51.7369     112 -51.7429     113 -51.7398     114 -51.7641     115 -51.7868
     116 -51.7700     117 -52.1818     118 -52.2311     119 -52.1508     120 -52.2510
     121 -52.2241     122 -52.5796     123 -52.6041     124 -52.1631     125 -52.1914
     126 -52.5542     127 -52.6282     128 -52.2313     129 -51.8081     130 -51.8384
     131 -51.7713     132 -51.7750     133 -51.8009     134 -51.7752     135 -51.5255
     136 -51.7070     137 -52.1957     138 -52.1280     139 -52.2226     140 -52.2106
     141 -52.2187     142 -52.6055     143 -52.6182     144 -52.1926     145 -52.1241
     146 -52.6121     147 -52.5979     148 -52.1508     149 -51.7511     150 -51.7695
     151 -51.4999     152 -51.7124     153 -51.8113     154 -51.8137     155 -51.7513
     156 -51.7527     157 -52.1418     158 -52.2267     159 -52.2333     160 -52.2556
     161 -52.1945     162 -52.5995     163 -52.6016     164 -52.2137     165 -52.2106
     166 -52.5664     167 -52.6092     168 -52.2287     169 -51.8311     170 -51.7764
     171 -51.8089     172 -51.7975     173 -51.7845     174 -51.7765     175 -51.8169
     176 -51.6370     177 -52.1701     178 -52.2323     179 -52.2234     180 -52.1928
     181 -52.6090     182 -52.4387     183 -52.1584     184 -52.1565     185 -52.1402
     186 -52.6288     187 -52.2305     188 -51.7846     189 -51.8041     190 -51.8346
     191 -51.6694     192 -94.0225     193 -94.0263     194 -94.0497     195 -94.0130
     196 -93.9615     197 -93.8715     198 -94.0203     199 -93.9920     200 -94.0454
     201 -94.0173     202 -94.0335     203 -94.0155     204 -94.0370     205 -94.0225
     206 -94.0319     207 -93.9954     208 -94.0207     209 -94.0108     210 -94.0162
     211 -93.9008     212 -94.0029     213 -93.9378     214 -93.9474     215 -94.0024
     216 -94.0086     217 -93.9324     218 -94.0368     219 -94.0370     220 -93.9546
     221 -93.8651     222 -93.9997     223 -93.9906
```

The difference from the perfect cell is −1727.4100 − (−1733.7274) = 6.317 eV, and E_corr = 0.101 − (−1)(0.017) = +0.119 eV. So the formation energy changes by (6.436) − (6.490) = −0.05 eV.

#### The Na interstitial at +1

VASP's energies, step by step, were these.

```
   1 F= -.17387635E+04 E0= -.17387635E+04  d E =-.832446E-28
   1 F= -.17388571E+04 E0= -.17388571E+04  d E =-.173886E+04
   2 F= -.17388912E+04 E0= -.17388912E+04  d E =-.173889E+04
   3 F= -.17389062E+04 E0= -.17389062E+04  d E =-.173891E+04
   4 F= -.17389199E+04 E0= -.17389199E+04  d E =-.173892E+04
   5 F= -.17389248E+04 E0= -.17389248E+04  d E =-.173892E+04
   6 F= -.17389300E+04 E0= -.17389300E+04  d E =-.173893E+04
   7 F= -.17389326E+04 E0= -.17389326E+04  d E =-.173893E+04
   8 F= -.17389349E+04 E0= -.17389349E+04  d E =-.173893E+04
   9 F= -.17389369E+04 E0= -.17389369E+04  d E =-.173894E+04
   1 F= -.17389385E+04 E0= -.17389385E+04  d E =-.324253E-37

  free  energy   TOTEN  =     -1738.93845059 eV
  energy  without entropy=    -1738.93845059  energy(sigma->0) =    -1738.93845059
```

Its potentials at the atoms were these. Its atoms are O 1 to 32, Na 33 to 193 and Sb 194 to 225.

```
       1 -74.9273       2 -74.7597       3 -74.7595       4 -74.7689       5 -74.8143
       6 -74.7589       7 -74.7509       8 -74.7954       9 -74.7687      10 -74.7633
      11 -74.7434      12 -74.7522      13 -74.8072      14 -74.8060      15 -74.8011
      16 -74.7900      17 -74.8225      18 -74.7596      19 -74.7962      20 -74.7807
      21 -74.7481      22 -74.7369      23 -74.7810      24 -74.8413      25 -74.7853
      26 -74.7473      27 -74.7270      28 -74.7795      29 -75.1854      30 -74.8051
      31 -74.8059      32 -74.8481      33 -51.8266      34 -51.7219      35 -51.6768
      36 -51.6857      37 -52.1321      38 -52.1316      39 -52.0974      40 -52.3714
      41 -52.3615      42 -52.4888      43 -52.5791      44 -52.1504      45 -52.1242
      46 -52.4895      47 -52.4893      48 -52.1214      49 -51.8243      50 -51.7193
      51 -51.7112      52 -51.7163      53 -51.6864      54 -51.6902      55 -51.6895
      56 -51.6737      57 -52.1056      58 -52.1001      59 -52.1415      60 -52.1393
      61 -52.2257      62 -52.5252      63 -52.5289      64 -52.1168      65 -52.1042
      66 -52.4635      67 -52.6104      68 -52.1423      69 -51.7363      70 -51.7520
      71 -51.6877      72 -51.6875      73 -51.6956      74 -51.6773      75 -51.6622
      76 -51.6646      77 -52.1194      78 -52.1195      79 -52.0976      80 -52.1377
      81 -52.1103      82 -52.4811      83 -52.5210      84 -52.1383      85 -52.0852
      86 -52.4847      87 -52.5213      88 -52.1129      89 -51.7199      90 -51.6752
      91 -51.6904      92 -51.6811      93 -51.7225      94 -51.7252      95 -51.6874
      96 -51.6878      97 -52.1442      98 -52.2117      99 -52.1160     100 -52.2081
     101 -52.1440     102 -52.5074     103 -52.5663     104 -52.1540     105 -52.1175
     106 -52.5296     107 -52.6208     108 -52.1179     109 -51.7002     110 -51.6957
     111 -51.7272     112 -51.7919     113 -51.6994     114 -51.7150     115 -51.7385
     116 -51.7224     117 -52.1176     118 -52.1768     119 -52.1279     120 -52.1170
     121 -52.2161     122 -52.5008     123 -52.5077     124 -52.1388     125 -52.1390
     126 -52.4999     127 -52.5194     128 -52.1263     129 -51.7808     130 -51.7034
     131 -51.7775     132 -51.6972     133 -51.6890     134 -51.6909     135 -51.7629
     136 -51.6826     137 -52.0988     138 -52.1453     139 -52.1485     140 -52.0847
     141 -52.0698     142 -52.5284     143 -52.5057     144 -52.1057     145 -52.1496
     146 -52.4967     147 -52.7928     148 -52.1606     149 -51.6941     150 -51.6971
     151 -51.7280     152 -51.7103     153 -51.7386     154 -51.7067     155 -51.6730
     156 -51.6842     157 -52.1089     158 -52.1242     159 -52.0996     160 -52.1980
     161 -52.1030     162 -52.4880     163 -52.5697     164 -52.1322     165 -52.1175
     166 -52.4936     167 -52.5093     168 -52.1206     169 -51.7065     170 -51.6847
     171 -51.6915     172 -51.6933     173 -51.9514     174 -51.8738     175 -51.7274
     176 -51.7671     177 -52.1232     178 -52.1413     179 -52.1503     180 -52.6186
     181 -52.5861     182 -52.5340     183 -52.5783     184 -52.1354     185 -52.1935
     186 -52.5376     187 -52.5901     188 -52.1631     189 -51.9440     190 -51.8916
     191 -51.7102     192 -51.7103     193 -52.9521     194 -93.9946     195 -93.9137
     196 -93.9548     197 -93.9474     198 -93.9468     199 -93.9215     200 -93.9157
     201 -93.9075     202 -93.9159     203 -93.9003     204 -93.9184     205 -93.9082
     206 -93.9502     207 -93.9132     208 -94.1003     209 -93.9545     210 -93.9558
     211 -93.9399     212 -93.9735     213 -93.9157     214 -93.9107     215 -93.9356
     216 -93.9766     217 -93.9027     218 -93.9448     219 -93.9094     220 -93.9444
     221 -93.9308     222 -94.0671     223 -93.9415     224 -94.1054     225 -93.9640
```

The difference from the perfect cell is −1738.9385 − (−1733.7274) = −5.211 eV, and E_corr = 0.101 − (+1)(−0.022) = +0.123 eV. So the formation energy changes by (−5.088) − (−4.985) = −0.10 eV.

#### The O vacancy at +1

VASP's energies, step by step, were these.

```
   1 F= -.17256905E+04 E0= -.17256905E+04  d E =-.281649E-14  mag=     1.0000

  free  energy   TOTEN  =     -1725.69048384 eV
  energy  without entropy=    -1725.69048384  energy(sigma->0) =    -1725.69048384
```

Its potentials at the atoms were these. Its atoms are O 1 to 31, Na 32 to 191 and Sb 192 to 223.

```
       1 -74.8090       2 -74.8002       3 -74.7776       4 -74.7696       5 -74.7959
       6 -74.7726       7 -74.7787       8 -74.7776       9 -74.7654      10 -74.7605
      11 -74.7601      12 -74.7897      13 -74.8056      14 -74.8069      15 -74.7875
      16 -74.7913      17 -74.7815      18 -74.7802      19 -74.8101      20 -74.7824
      21 -74.8389      22 -74.7695      23 -74.8135      24 -74.9327      25 -74.7935
      26 -74.7766      27 -74.7622      28 -74.7846      29 -74.8001      30 -74.8012
      31 -74.9736      32 -51.8364      33 -51.7211      34 -51.7023      35 -51.7186
      36 -52.1673      37 -52.1562      38 -52.1387      39 -52.1648      40 -52.1295
      41 -52.4838      42 -52.5741      43 -52.1760      44 -52.1456      45 -52.5479
      46 -52.4991      47 -52.1534      48 -51.8406      49 -51.7367      50 -51.7166
      51 -51.7282      52 -51.7338      53 -51.7342      54 -51.7151      55 -51.7057
      56 -52.1351      57 -52.1727      58 -52.1376      59 -52.1523      60 -52.1823
      61 -52.5341      62 -52.5139      63 -52.1369      64 -52.1457      65 -52.5286
      66 -52.5414      67 -52.1531      68 -51.7472      69 -51.7320      70 -51.7396
      71 -51.7138      72 -51.7107      73 -51.7032      74 -51.6999      75 -51.6903
      76 -52.1402      77 -52.1584      78 -52.1421      79 -52.1555      80 -52.1158
      81 -52.5018      82 -52.5179      83 -52.1393      84 -52.1284      85 -52.5189
      86 -52.5502      87 -52.1427      88 -51.7091      89 -51.7290      90 -51.7186
      91 -51.7135      92 -51.7458      93 -51.7445      94 -51.7157      95 -51.7267
      96 -52.1649      97 -52.1659      98 -52.1373      99 -52.1789     100 -52.1532
     101 -52.5223     102 -52.5719     103 -52.1696     104 -52.2022     105 -52.5544
     106 -52.5415     107 -52.1724     108 -51.7297     109 -51.7403     110 -51.7247
     111 -51.7339     112 -51.6999     113 -51.7377     114 -51.7403     115 -51.7085
     116 -52.1396     117 -52.2224     118 -52.1325     119 -52.2029     120 -52.1435
     121 -52.5174     122 -52.5096     123 -52.1712     124 -52.1692     125 -52.5452
     126 -52.5562     127 -52.1556     128 -51.7454     129 -51.7201     130 -51.7567
     131 -51.7464     132 -51.7389     133 -51.8183     134 -51.7469     135 -51.7452
     136 -52.1339     137 -52.1764     138 -52.2565     139 -52.1947     140 -52.1948
     141 -52.6074     142 -52.5210     143 -52.1457     144 -52.2217     145 -52.5088
     146 -52.9837     147 -52.2384     148 -51.7528     149 -51.8219     150 -51.7462
     151 -51.7017     152 -51.7229     153 -51.7083     154 -51.6990     155 -51.7058
     156 -52.1281     157 -52.1447     158 -52.1421     159 -52.1668     160 -52.1939
     161 -52.5315     162 -52.5571     163 -52.1560     164 -52.1357     165 -52.5121
     166 -52.5716     167 -52.1469     168 -51.7333     169 -51.7575     170 -51.7188
     171 -51.7071     172 -52.3347     173 -52.1974     174 -51.7074     175 -51.7484
     176 -52.1472     177 -52.2166     178 -52.2439     179 -52.7530     180 -52.7519
     181 -52.5442     182 -52.5612     183 -52.1663     184 -52.1578     185 -52.5428
     186 -52.5342     187 -52.2331     188 -52.3451     189 -52.1925     190 -51.7416
     191 -51.7270     192 -93.9571     193 -93.9456     194 -93.9395     195 -93.9572
     196 -93.9607     197 -93.9589     198 -93.9502     199 -93.9372     200 -93.9339
     201 -93.9371     202 -93.9541     203 -93.9298     204 -93.9630     205 -93.9408
     206 -94.0362     207 -94.0341     208 -93.9664     209 -93.9678     210 -94.0962
     211 -93.9588     212 -93.9772     213 -93.9559     214 -94.0973     215 -93.9542
     216 -93.9626     217 -93.9334     218 -93.9388     219 -93.9596     220 -94.0640
     221 -93.9477     222 -94.0382     223 -94.0375
```

The difference from the perfect cell is −1725.6905 − (−1733.7274) = 8.037 eV, and E_corr = 0.101 − (+1)(0.002) = +0.099 eV. So the formation energy changes by (8.136) − (8.188) = −0.05 eV.

The tables and diagrams keep the smaller cell's energies, so that all the defects are treated alike.

### Equilibrium

A charge state's concentration is its sites per cm³ times exp(−E_f/kT), held below the number of sites, which a defect's charges share, and the Fermi level is where all charges cancel. Different defects don't compete for a site. Only the chosen site and its equivalents are counted. The entropy of vibrations and of spins is left out, as are clusters of defects. Free carriers follow Boltzmann's statistics in one parabolic valley, whose mass comes from the curvatures along x, y and z at the band's very edge. Those are taken from the calculation that relaxed the crystal. In a band this undercounts the states, and so the carriers, if there are several valleys, other bands near the edge, or a heavy direction between the axes. For holes the inverse masses along x, y and z are 0.357, −0.063 and 4.011, so the mass is (1² × 2.80 × 15.87 × 0.25)^(1/3) = 2.23, where the first factor is the edge's degeneracy. For electrons the inverse masses along x, y and z are 6.604, 5.449 and 5.533, so the mass is (1² × 0.15 × 0.18 × 0.18)^(1/3) = 0.17, where the first factor is the edge's degeneracy. A band then offers 2(2πmkT/h²)^(3/2) states, which at 600 K is 2.4×10²⁰ cm⁻³ for holes and 5.0×10¹⁸ cm⁻³ for electrons. The temperatures are chosen to show the trend, and aren't a recipe for growth. The crystal may not survive the higher ones.

#### O-rich

|  | 450 K | 600 K | 750 K | 900 K | E_f at 600 K (eV) |
|---|---|---|---|---|---|
| Fermi level (eV) | 0.66 | 0.65 | 0.65 | 0.65 |  |
| Na vacancy at −1 (cm⁻³) | 3.9×10¹³ | 4.9×10¹⁵ | 9.1×10¹⁶ | 6.4×10¹⁷ | 0.77 |
| Na interstitial at +1 (cm⁻³) | 3.2×10¹³ | 4.1×10¹⁵ | 7.6×10¹⁶ | 5.3×10¹⁷ | 0.74 |
| O vacancy at +1 (cm⁻³) | 3.4×10⁹ | 4.3×10¹² | 3.1×10¹⁴ | 5.4×10¹⁵ | 1.09 |
| O interstitial at 0 (cm⁻³) | 2.9×10⁹ | 3.5×10¹² | 2.5×10¹⁴ | 4.4×10¹⁵ | 1.10 |
| O vacancy at +2 (cm⁻³) | 4.6×10⁸ | 1.0×10¹² | 1.1×10¹⁴ | 2.3×10¹⁵ | 1.17 |
| Sb vacancy at +2 (cm⁻³) | 1.8×10⁰ | 5.2×10⁵ | 9.6×10⁸ | 1.4×10¹¹ | 1.92 |
| Sb vacancy at +1 (cm⁻³) | under 1 | 2.4×10⁵ | 4.9×10⁸ | 7.8×10¹⁰ | 1.96 |
| O vacancy at 0 (cm⁻³) | under 1 | 1.8×10⁵ | 3.7×10⁸ | 5.9×10¹⁰ | 1.97 |
| O-on-Sb antisite at +1 (cm⁻³) | under 1 | 1.3×10⁴ | 4.6×10⁷ | 1.1×10¹⁰ | 2.11 |
| O interstitial at −1 (cm⁻³) | under 1 | 9.4×10³ | 3.3×10⁷ | 7.8×10⁹ | 2.13 |
| Na interstitial at 0 (cm⁻³) | under 1 | 1.1×10³ | 6.3×10⁶ | 2.0×10⁹ | 2.24 |
| O-on-Sb antisite at 0 (cm⁻³) | under 1 | under 1 | 4.8×10³ | 5.1×10⁶ | 2.70 |
| Free holes (cm⁻³) | 7.0×10¹² | 7.9×10¹⁴ | 1.4×10¹⁶ | 1.0×10¹⁷ |  |
| Free electrons (cm⁻³) | 6.9×10⁸ | 2.6×10¹¹ | 9.9×10¹² | 1.2×10¹⁴ |  |
| Fermi level after cooling to 300 K (eV) | 0.42 | 0.30 | 0.22 | 0.17 |  |
| Free holes after cooling (cm⁻³) | 7.0×10¹² | 7.9×10¹⁴ | 1.4×10¹⁶ | 9.9×10¹⁶ |  |
| Free electrons after cooling (cm⁻³) | under 1 | under 1 | under 1 | under 1 |  |

For example, the Na vacancy at −1 has 1.3×10²² sites per cm³, and at 600 K it costs 0.766 eV, where kT is 0.0517 eV. That gives 4.9×10¹⁵ cm⁻³.

The neutrality was solved again 300 times, with each formation energy drawn independently from its error bar. The middle 68% of those put the Fermi level at 600 K at 0.63 to 0.68 eV and the Na vacancy at −1 at 3.0×10¹⁵ to 8.0×10¹⁵ cm⁻³, and after cooling gave 4.4×10¹⁴ to 1.2×10¹⁵ free holes and under 1 free electrons per cm³.

#### O-poor

|  | 450 K | 600 K | 750 K | 900 K | E_f at 600 K (eV) |
|---|---|---|---|---|---|
| Fermi level (eV) | 1.13 | 1.14 | 1.15 | 1.15 |  |
| O vacancy at +1 (cm⁻³) | 2.0×10¹⁴ | 1.2×10¹⁶ | 1.7×10¹⁷ | 9.8×10¹⁷ | 0.68 |
| Na vacancy at −1 (cm⁻³) | 7.3×10¹³ | 1.1×10¹⁶ | 1.8×10¹⁷ | 1.2×10¹⁸ | 0.73 |
| Na interstitial at +1 (cm⁻³) | 1.7×10¹³ | 1.9×10¹⁵ | 3.8×10¹⁶ | 2.8×10¹⁷ | 0.78 |
| O vacancy at 0 (cm⁻³) | 6.7×10⁹ | 6.7×10¹² | 4.2×10¹⁴ | 6.7×10¹⁵ | 1.07 |
| Sb vacancy at +1 (cm⁻³) | 4.8×10⁹ | 4.1×10¹² | 2.8×10¹⁴ | 4.7×10¹⁵ | 1.10 |
| O vacancy at +2 (cm⁻³) | 1.3×10⁸ | 2.2×10¹¹ | 2.6×10¹³ | 6.5×10¹⁴ | 1.25 |
| Sb vacancy at +2 (cm⁻³) | 5.8×10⁴ | 6.8×10⁸ | 2.5×10¹¹ | 1.4×10¹³ | 1.55 |
| Sb vacancy at 0 (cm⁻³) | 3.0×10² | 2.1×10⁷ | 1.6×10¹⁰ | 1.4×10¹² | 1.73 |
| Na interstitial at 0 (cm⁻³) | 6.8×10¹ | 6.8×10⁶ | 6.8×10⁹ | 6.8×10¹¹ | 1.79 |
| O interstitial at 0 (cm⁻³) | under 1 | 9.3×10⁴ | 2.2×10⁸ | 3.9×10¹⁰ | 2.01 |
| O-on-Sb antisite at +1 (cm⁻³) | under 1 | 5.8×10³ | 2.3×10⁷ | 5.9×10⁹ | 2.15 |
| O-on-Sb antisite at 0 (cm⁻³) | under 1 | 8.6×10² | 5.2×10⁶ | 1.7×10⁹ | 2.25 |
| O interstitial at −1 (cm⁻³) | under 1 | 3.3×10⁰ | 6.3×10⁴ | 4.3×10⁷ | 2.54 |
| O-on-Sb antisite at −1 (cm⁻³) | under 1 | under 1 | 2.6×10³ | 3.0×10⁶ | 2.74 |
| Free holes (cm⁻³) | 3.3×10⁷ | 5.9×10¹⁰ | 6.7×10¹² | 1.7×10¹⁴ |  |
| Free electrons (cm⁻³) | 1.5×10¹⁴ | 3.5×10¹⁵ | 2.1×10¹⁶ | 7.4×10¹⁶ |  |
| Fermi level after cooling to 300 K (eV) | 1.28 | 1.36 | 1.40 | 1.43 |  |
| Free holes after cooling (cm⁻³) | under 1 | under 1 | under 1 | under 1 |  |
| Free electrons after cooling (cm⁻³) | 1.5×10¹⁴ | 3.5×10¹⁵ | 2.1×10¹⁶ | 6.0×10¹⁶ |  |

For example, the O vacancy at +1 has 6.7×10²¹ sites per cm³, and at 600 K it costs 0.683 eV, where kT is 0.0517 eV. That gives 1.2×10¹⁶ cm⁻³.

The neutrality was solved again 300 times, with each formation energy drawn independently from its error bar. The middle 68% of those put the Fermi level at 600 K at 1.13 to 1.16 eV and the O vacancy at +1 at 8.1×10¹⁵ to 1.7×10¹⁶ cm⁻³, and after cooling gave under 1 free holes and 2.6×10¹⁵ to 5.0×10¹⁵ free electrons per cm³.

In cooling, each kind of defect keeps the number that it had when hot, and only its charge changes.

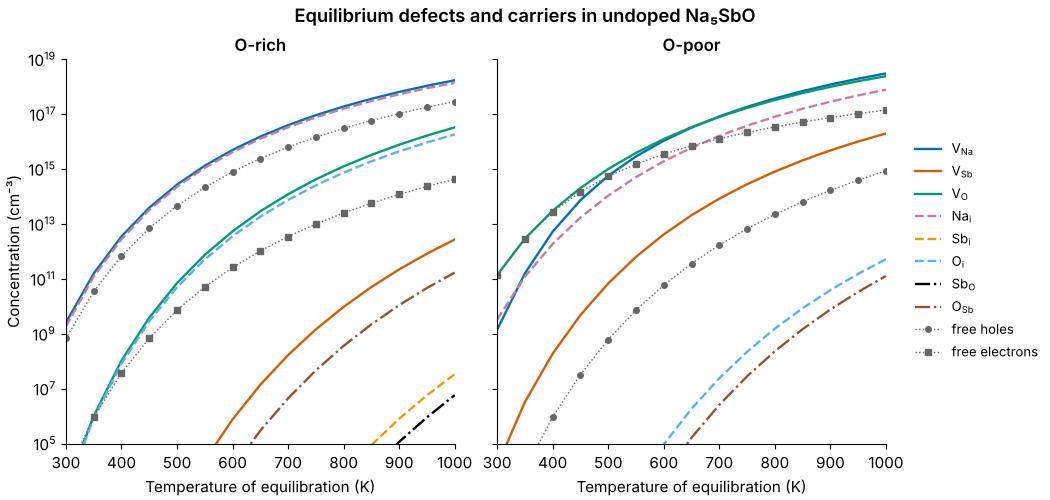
The concentrations of defects, summed over their charge states, and of carriers, if the crystal reaches equilibrium at each temperature. The formation energies and chemical potentials are those at 0 K. Two defects that compensate each other have nearly the same curve, so one can hide the other. What stays below the axis is left out.

#### With the masses of the whole bands

The calculation of the carriers' transport fitted the whole of its own r²SCAN bands, and gave density-of-states masses at 300 K of 3.34 for holes and 0.18 for electrons. Such masses change with the temperature, but held at those values they make 2(2πmkT/h²)^(3/2) at 600 K 4.3×10²⁰ and 5.4×10¹⁸ cm⁻³. Solving the neutrality again with them shows how much the masses matter.

| Condition | Fermi level at 600 K (eV) | Free holes (cm⁻³) | Free electrons (cm⁻³) | Holes after cooling (cm⁻³) | Electrons after cooling (cm⁻³) |
|---|---|---|---|---|---|
| O-rich | 0.66 | 1.4×10¹⁵ | 3.0×10¹¹ | 1.4×10¹⁵ | under 1 |
| O-poor | 1.14 | 1.1×10¹¹ | 3.7×10¹⁵ | under 1 | 3.7×10¹⁵ |

Everything else here keeps the masses at the edges.

### Limits on doping

Doping moves the Fermi level towards a band, which makes the defects of opposite sign cheaper, and it stops where one of them costs nothing. Each limit is taken at the point of the chemical potentials' region that favours it most, which a linear programme finds, and which can lie between corners. For p-type doping that is Δμ = −0.44 eV for Na, −0.91 eV for Sb and −3.41 eV for O. For n-type doping that is Δμ = 0.01 eV for Na, −2.26 eV for Sb and −4.32 eV for O. Even under the best conditions for p-type doping, the O vacancy at +2 costs nothing once the Fermi level falls to 0.07 eV, which is 0.07 eV short of the valence band. No native acceptor forbids n-type doping under the best conditions: the first, the Na vacancy at −1, would cost nothing only with the Fermi level 0.35 eV inside the band. This says nothing of whether a suitable dopant exists.

### Limits

The supercell has 112 atoms. In 224 atoms the energy changed by −0.05 eV for the Na vacancy at −1, −0.10 eV for the Na interstitial at +1 and −0.05 eV for the O vacancy at +1. Each kind was calculated on one site, from one start for each charge, except for the few that were started again, where the lowest corrected formation energy counts. Clusters and impurities are left out, so the commonest defect is only that among defects of single atoms. The error bars cover the k-points, the charge correction and the unfinished relaxation, and leave out the cell's size, the functional and any lower minimum that no start found. The two functionals put the valence and conduction edges 0.26 and 0.11 eV apart. A level's distance from an edge depends on the functional by at least that much, and by more for any that gives a wider gap than HSE06. A level outside the semilocal gap is in the gap only by that shift, and may really be shallow. Charges beyond those listed weren't tried. Semilocal DFT tends to bind holes too weakly.

